# Simulated properties of Fe5Pd4O2F14, polymorph S2

The nominal charges in Fe5Pd4O2F14 are Fe +2, Pd +2, O -2 and F -1. A structure search gave the polymorphs and their orderings their names. “The learned potential” is the interatomic potential of that search. PET-MAD and PET-OMat are open learned potentials, and are named wherever they're used. Our DFT code, like VASP, is a plane-wave DFT code. These logs supplement a report on the compound, whose other calculations supply the inputs that aren't derived here.

S2, an ordered state, as relaxed in r²SCAN+rVV10 with no U, in fractional coordinates:
P1; a 5.371, b 5.399, c 26.671, α 89.0, β 85.5, γ 62.1
Fe 0.872 0.957 0.386
Fe 0.569 0.576 0.100
Fe 0.371 0.958 0.886
Fe 0.068 0.576 0.600
Fe 0.525 0.622 0.316
Fe 0.720 0.266 0.743
Fe 0.024 0.623 0.816
Fe 0.916 0.910 0.171
Fe 0.221 0.266 0.243
Fe 0.415 0.910 0.670
Pd 0.471 0.767 0.993
Pd 0.469 0.267 0.493
Pd 0.971 0.267 0.993
Pd 0.969 0.767 0.493
Pd 0.970 0.767 0.993
Pd 0.969 0.267 0.493
Pd 0.469 0.767 0.493
Pd 0.470 0.267 0.993
O 0.776 0.596 0.041
O 0.663 0.938 0.445
O 0.274 0.596 0.541
O 0.165 0.938 0.946
F 0.146 0.515 0.185
F 0.671 0.990 0.706
F 0.646 0.515 0.685
F 0.279 0.703 0.851
F 0.269 0.543 0.280
F 0.661 0.831 0.135
F 0.253 0.298 0.647
F 0.765 0.703 0.878
F 0.811 0.478 0.260
F 0.630 0.055 0.226
F 0.780 0.701 0.351
F 0.754 0.298 0.147
F 0.675 0.831 0.608
F 0.473 0.223 0.919
F 0.266 0.702 0.378
F 0.129 0.055 0.726
F 0.172 0.989 0.206
F 0.794 0.018 0.801
F 0.311 0.478 0.760
F 0.972 0.223 0.419
F 0.769 0.543 0.780
F 0.295 0.018 0.301
F 0.687 0.234 0.339
F 0.468 0.310 0.067
F 0.186 0.235 0.839
F 0.161 0.830 0.635
F 0.966 0.311 0.567
F 0.176 0.830 0.108
Fe has 5 or 6 O/F at 1.88–1.99 Å; Pd has 2 O/F at 2.00–2.05 Å.
By those neighbours, the Fe polyhedra share corners with one another and form sheets; the Pd polyhedra share corners with one another and form isolated groups and sheets. All the bonds between cations and anions together form a three-dimensional network.

A calculation below may use another cell or other axes, or relax the structure again.

## Magnetism of Fe5Pd4O2F14, polymorph S2

These runs look for the magnetic ground state. They fix a Hubbard U, try several fillings of the open shells, and go on to compare spin orders where there are any to compare.

Starting structure, polymorph S2, as r²SCAN+rVV10 relaxed it
atoms  volume (Å³ an atom)
50     13.622

Our DFT code, linear response in r²SCAN+U, polymorph S2, in a first state, with U in = Fe 4.0 eV, Pd 4.0 eV, cell repeated 1×1×1
Crystal: 50 atoms, lattice volume = 681.079 Å³
Fe (atom 32 and its equivalents): n₀ = 5.6490, χ₀ = -0.2361 eV⁻¹, χ = -0.1102 eV⁻¹, U = 4.794 eV
Fe (atom 33 and its equivalents): n₀ = 5.6488, χ₀ = -0.2359 eV⁻¹, χ = -0.1102 eV⁻¹, U = 4.793 eV
Fe (atom 34 and its equivalents): n₀ = 5.6488, χ₀ = -0.2358 eV⁻¹, χ = -0.1101 eV⁻¹, U = 4.793 eV
Fe (atom 35 and its equivalents): n₀ = 5.6488, χ₀ = -0.2359 eV⁻¹, χ = -0.1101 eV⁻¹, U = 4.792 eV
Fe (atom 36 and its equivalents): n₀ = 5.5567, χ₀ = -0.3409 eV⁻¹, χ = -0.1145 eV⁻¹, U = 5.671 eV
Fe (atom 37 and its equivalents): n₀ = 5.6234, χ₀ = -0.4216 eV⁻¹, χ = -0.1228 eV⁻¹, U = 5.736 eV
Fe (atom 38 and its equivalents): n₀ = 5.5572, χ₀ = -0.3463 eV⁻¹, χ = -0.1147 eV⁻¹, U = 5.695 eV
Fe (atom 39 and its equivalents): n₀ = 5.5577, χ₀ = -0.3461 eV⁻¹, χ = -0.1148 eV⁻¹, U = 5.689 eV
Fe (atom 40 and its equivalents): n₀ = 5.6246, χ₀ = -0.4195 eV⁻¹, χ = -0.1226 eV⁻¹, U = 5.736 eV
Fe (atom 41 and its equivalents): n₀ = 5.5583, χ₀ = -0.3512 eV⁻¹, χ = -0.1150 eV⁻¹, U = 5.713 eV
Pd (atom 42 and its equivalents): n₀ = 9.2440, χ₀ = -0.1978 eV⁻¹, χ = -0.1093 eV⁻¹, U = 4.012 eV
Pd (atom 43 and its equivalents): n₀ = 9.1889, χ₀ = -0.1955 eV⁻¹, χ = -0.1104 eV⁻¹, U = 3.869 eV
Pd (atom 44 and its equivalents): n₀ = 9.1893, χ₀ = -0.1956 eV⁻¹, χ = -0.1104 eV⁻¹, U = 3.869 eV
Pd (atom 45 and its equivalents): n₀ = 9.2442, χ₀ = -0.1977 eV⁻¹, χ = -0.1093 eV⁻¹, U = 4.014 eV
Pd (atom 46 and its equivalents): n₀ = 9.2454, χ₀ = -0.2059 eV⁻¹, χ = -0.1137 eV⁻¹, U = 3.874 eV
Pd (atom 47 and its equivalents): n₀ = 9.0753, χ₀ = -0.1792 eV⁻¹, χ = -0.1098 eV⁻¹, U = 3.474 eV
Pd (atom 48 and its equivalents): n₀ = 9.2455, χ₀ = -0.2060 eV⁻¹, χ = -0.1137 eV⁻¹, U = 3.872 eV
Pd (atom 49 and its equivalents): n₀ = 9.0753, χ₀ = -0.1792 eV⁻¹, χ = -0.1098 eV⁻¹, U = 3.474 eV

Our DFT code, linear response in r²SCAN+U, polymorph S2, in the lowest state of the search below, with U in = Fe 5.34 eV, Pd 3.81 eV, cell repeated 1×1×1
Crystal: 50 atoms, lattice volume = 681.079 Å³
The response gave no U.



Occupation-matrix control in r²SCAN+U, polymorph S2, Fe with 6 electrons: 9 of 9 starts converged (the shell has 5 high-spin fillings), and the lowest 9 are listed
start                         above lowest (eV an ion)  gap (eV)  moments (μB)
↑ z2 xz yz x2-y2 xy, ↓ xz     0.0000                    0.00      O |m| 0.12 to 0.12 F |m| 0.06 to 0.13 Fe |m| 3.97 to 4.17 Pd |m| 0.02 to 0.37
↑ z2 xz yz x2-y2 xy, ↓ xy     0.0006                    0.00      O |m| 0.12 to 0.12 F |m| 0.06 to 0.13 Fe |m| 3.97 to 4.17 Pd |m| 0.02 to 0.37
↑ z2 xz yz x2-y2 xy, ↓ z2     0.0006                    0.00      O |m| 0.12 to 0.12 F |m| 0.06 to 0.13 Fe |m| 3.97 to 4.17 Pd |m| 0.02 to 0.37
↑ z2 xz yz x2-y2 xy, ↓ yz     0.0085                    0.00      O |m| 0.12 to 0.13 F |m| 0.06 to 0.13 Fe |m| 3.97 to 4.17 Pd |m| 0.02 to 0.37
↑ z2 xz yz x2-y2 xy, ↓ x2-y2  0.0157                    0.00      O |m| 0.13 to 0.13 F |m| 0.07 to 0.13 Fe |m| 4.00 to 4.17 Pd |m| 0.13 to 0.30
↑ xz yz x2-y2 xy, ↓ yz xy     0.7588                    0.00      O |m| 0.10 to 0.11 F |m| 0.03 to 0.11 Fe |m| 0.29 to 4.16 Pd |m| 0.01 to 0.34
↑ z2 xz yz xy, ↓ yz xy        0.7648                    0.00      O |m| 0.10 to 0.11 F |m| 0.03 to 0.11 Fe |m| 0.30 to 4.17 Pd |m| 0.00 to 0.33
↑ xz yz xy, ↓ xz yz xy        1.9988                    0.00      Fe |m| 0.03 to 0.96 Pd |m| 0.01 to 0.16
↑ z2 yz xy, ↓ z2 yz xy        2.0196                    0.00      Fe |m| 0.11 to 0.92 Pd |m| 0.01 to 0.15

Occupation-matrix control in r²SCAN+U, polymorph S2, Pd with 8 electrons on six of the cell's eight Pd ions, over which the whole cell's energy is shared, while the others start as they last ended: 12 of 12 starts converged (the shell has 10 high-spin fillings), and the lowest 10 are listed
start                               above lowest (eV an ion)  gap (eV)  moments (μB)
↑ z2 xz yz x2-y2 xy, ↓ xz yz xy     0.0000                    0.00      O |m| 0.12 to 0.12 F |m| 0.06 to 0.13 Fe |m| 3.97 to 4.17 Pd |m| 0.02 to 0.37
↑ z2 xz yz x2-y2 xy, ↓ xz x2-y2 xy  0.0125                    0.00      O |m| 0.12 to 0.13 F |m| 0.06 to 0.13 Fe |m| 3.98 to 4.17 Pd |m| 0.01 to 0.37
↑ z2 xz yz x2-y2 xy, ↓ xz yz x2-y2  0.0245                    0.00      O |m| 0.13 to 0.13 F |m| 0.07 to 0.13 Fe |m| 4.00 to 4.17 Pd |m| 0.13 to 0.30
↑ z2 xz yz x2-y2 xy, ↓ yz x2-y2 xy  0.0245                    0.00      O |m| 0.13 to 0.13 F |m| 0.07 to 0.13 Fe |m| 4.00 to 4.17 Pd |m| 0.13 to 0.30
↑ z2 xz yz x2-y2 xy, ↓ z2 xz xy     0.0246                    0.00      O |m| 0.13 to 0.13 F |m| 0.07 to 0.13 Fe |m| 4.00 to 4.17 Pd |m| 0.13 to 0.30
↑ z2 xz yz x2-y2 xy, ↓ z2 xz x2-y2  0.0256                    0.00      O |m| 0.13 to 0.13 F |m| 0.07 to 0.13 Fe |m| 4.00 to 4.17 Pd |m| 0.13 to 0.30
↑ z2 xz yz x2-y2 xy, ↓ z2 xz yz     0.0263                    0.00      O |m| 0.13 to 0.13 F |m| 0.07 to 0.13 Fe |m| 4.00 to 4.17 Pd |m| 0.13 to 0.30
↑ z2 xz yz x2-y2 xy, ↓ z2 yz x2-y2  0.0263                    0.00      O |m| 0.13 to 0.13 F |m| 0.07 to 0.13 Fe |m| 4.00 to 4.17 Pd |m| 0.13 to 0.30
↑ z2 xz yz x2-y2 xy, ↓ z2 x2-y2 xy  0.0263                    0.00      O |m| 0.13 to 0.13 F |m| 0.07 to 0.13 Fe |m| 4.00 to 4.17 Pd |m| 0.13 to 0.30
↑ z2 xz yz x2-y2 xy, ↓ z2 yz xy     0.0264                    0.00      O |m| 0.13 to 0.13 F |m| 0.07 to 0.13 Fe |m| 4.00 to 4.17 Pd |m| 0.13 to 0.30

Occupation-matrix control in r²SCAN+U, polymorph S2, Pd with 9 electrons on two of the cell's eight Pd ions, over which the whole cell's energy is shared, while the others start as they last ended: 5 of 5 starts converged (the shell has 5 high-spin fillings), and the lowest 5 are listed
start                                  above lowest (eV an ion)  gap (eV)  moments (μB)
↑ z2 xz yz x2-y2 xy, ↓ z2 xz yz x2-y2  0.0000                    0.00      O |m| 0.12 to 0.12 F |m| 0.06 to 0.13 Fe |m| 3.97 to 4.17 Pd |m| 0.02 to 0.37
↑ z2 xz yz x2-y2 xy, ↓ z2 xz yz xy     0.0000                    0.00      O |m| 0.12 to 0.12 F |m| 0.06 to 0.13 Fe |m| 3.97 to 4.17 Pd |m| 0.02 to 0.37
↑ z2 xz yz x2-y2 xy, ↓ z2 xz x2-y2 xy  0.0736                    0.00      O |m| 0.13 to 0.13 F |m| 0.07 to 0.13 Fe |m| 4.00 to 4.17 Pd |m| 0.13 to 0.30
↑ z2 xz yz x2-y2 xy, ↓ xz yz x2-y2 xy  0.0788                    0.00      O |m| 0.13 to 0.13 F |m| 0.07 to 0.13 Fe |m| 4.00 to 4.17 Pd |m| 0.13 to 0.30
↑ z2 xz yz x2-y2 xy, ↓ z2 yz x2-y2 xy  0.0792                    0.00      O |m| 0.13 to 0.13 F |m| 0.07 to 0.13 Fe |m| 4.00 to 4.17 Pd |m| 0.13 to 0.30

U-ramping in r²SCAN+U, polymorph S2
share of U  E (eV)         gap (eV)
0           -125697.44948  0.0
0.1         -125694.63111  0.0
0.2         -125691.86897  0.0
0.4         -125686.5212   0.0
0.6         -125681.40075  0.0
0.8         -125676.50468  0.0
1           -125671.86915  0.0

The routes to the ground state at that U, polymorph S2. Each is named for its start, which the run is free to leave. The fillings tried have the nominal charge's count of electrons, or one within an electron of it. Where none of them beat the state that the search began with, an element's lowest filling is that state's
route                          E (eV)         gap (eV)  moments (μB)
lowest of all                  -125672.34045  0.0       O +0.13,+0.11,-0.13,-0.11 Fe |m| 3.95 to 4.15 Pd +0.17,-0.22,+0.22,-0.17,-0.21,+0.28,+0.21,-0.28
each element's lowest filling  -125671.71823  0.0       O +0.13,+0.13,+0.13,+0.13 F |m| 0.07 to 0.13 Fe |m| 4.00 to 4.17 Pd -0.13,-0.19,-0.19,-0.13,+0.22,+0.30,+0.22,+0.30
Our code's search              -125672.34045  0.0       O +0.13,+0.11,-0.13,-0.11 Fe |m| 3.95 to 4.15 Pd +0.17,-0.22,+0.22,-0.17,-0.21,+0.28,+0.21,-0.28
U-ramping                      -125671.86915  0.0       O +0.12,+0.12,+0.12,+0.12 F |m| 0.06 to 0.13 Fe |m| 3.97 to 4.17 Pd -0.05,-0.03,-0.03,-0.05,-0.37,+0.25,-0.37,+0.25

Unlike fillings after relaxation of the cell and atoms in r²SCAN+U+D4, polymorph S2. The spin orders are calculated on filling 1
state      atoms  volume (Å³ an atom)  space group  E (eV)         gap (eV)  moments (μB)
filling 1  50     14.264               P-1          -125675.91503  0.0       O +0.11,+0.14,+0.14,+0.11 F |m| 0.08 to 0.13 Fe |m| 4.00 to 4.20 Pd -0.14,-0.32,+0.33,-0.02,-0.23,+0.68,+0.13,-0.59
filling 2  50     13.778               P1           -125668.84052  0.0       O +0.10,+0.07,+0.07,+0.10 F |m| 0.02 to 0.12 Fe |m| 0.02 to 4.10 Pd +0.01,-0.13,+0.02,-0.13,-0.07,+0.07,-0.01,+0.10

The same in HSE06+D4, polymorph S2
state      E (eV)         gap (eV)  moments (μB)
filling 1  -125504.87267  0.0       O +0.16,+0.16,+0.16,+0.16 F |m| 0.09 to 0.16 Fe |m| 3.95 to 4.16 Pd -0.02,+0.00,+0.06,+0.12,-0.09,+0.62,+0.12,-0.50
filling 2  -125497.69182  0.0       O +0.13,+0.09,+0.08,+0.12 F |m| 0.03 to 0.15 Fe |m| 0.05 to 4.05 Pd +0.02,-0.05,+0.02,-0.04,+0.02,-0.00,-0.02,+0.02

The primitive cell to which the supercells and wavevectors below refer, and its spins, polymorph S2
a =   5.4274   0.0171   0.0071  (Å; length 5.427)
b =   2.5623   4.7792   0.0083  (Å; length 5.423)
c =   2.1012  -0.5082  27.5451  (Å; length 27.630)
element  fractional position   moment (μB)
Fe       0.8560 0.9588 0.3883  +4.02
Fe       0.5785 0.5709 0.0977  +4.00
Fe       0.3628 0.9631 0.8884  +4.00
Fe       0.0843 0.5753 0.5979  +4.02
Fe       0.5230 0.6122 0.3169  +4.18
Fe       0.7236 0.2698 0.7432  +4.20
Fe       0.0300 0.6177 0.8171  +4.18
Fe       0.9108 0.9163 0.1690  +4.18
Fe       0.2172 0.2642 0.2429  +4.20
Fe       0.4177 0.9218 0.6693  +4.18
Pd       0.4695 0.2675 0.4930  -0.32
Pd       0.9712 0.2665 0.9931  +0.33
Pd       0.9696 0.2675 0.4931  +0.69
Pd       0.4712 0.2666 0.9930  -0.59
smaller moments, which no order below turns over: Pd -0.14, Pd -0.23, Pd +0.14

The order that is called the lowest from here on, polymorph S2
uuuududduddddd in 100/010/001

Orders of polymorph S2 that are left out of that ranking and of the fit
supercell    spins                         above parallel (meV a primitive cell)  why
100/010/001  uuuuuddddududu                -236.304                               A shell's filling changed, in it or in its cell's parallel start.
100/011/002  duuduuddddududdduudduuuududu  -245.886                               A shell's filling changed, in it or in its cell's parallel start.
100/011/002  duuudddududdduududuuududuuuu  -28.264                                A shell's filling changed, in it or in its cell's parallel start.
101/011/002  udduuuuduuduudduuduuuudduddu  -364.297                               A shell's filling changed, in it or in its cell's parallel start.
101/011/002  ududududddududdudududuuuduuu  -579.475                               A shell's filling changed, in it or in its cell's parallel start.
101/011/002  uuuuduuuddduduuddduddduudddd  -454.108                               A shell's filling changed, in it or in its cell's parallel start.
200/010/001  udddudddudududduuudduuuududd  -436.425                               A shell's filling changed, in it or in its cell's parallel start.
200/010/001  uuudddduduuduuddddduuuuddddd  -528.915                               A shell's filling changed, in it or in its cell's parallel start.

The lowest order after its own relaxation in r²SCAN+U+D4, polymorph S2
state         atoms  volume (Å³ an atom)  space group  E (eV)        gap (eV)  moments (μB)
lowest order  50     14.398               P-1          -125676.7256  0.0       O +0.11,+0.11,+0.11,+0.11 Fe |m| 3.99 to 4.16 Pd -0.15,+0.32,+0.32,-0.15,-0.23,-0.60,-0.23,-0.60
runs in which some moments turned over or changed size, to under a third, and which so ended in another state than they started in: this one



Our DFT code, the lowest of the runs with spin–orbit coupling, polymorph S2. Fully relativistic potentials give this energy a zero of its own
Magnetization: |M| = 8.4383 μB,  M = (+0.5656, -7.3559, +4.0959) μB
E sigma→0 (E₀):  -125601.392755 eV
--- Hubbard shell moments (per corrected site; Tr N in electrons; μ in μ_B) ---
  shell 0 (Fe): Tr N=5.6025  μ_S=(+0.2988, -3.7571, +2.1161)  μ_L=(+0.0043, -0.0120, +0.0055)  μ=(+0.3031, -3.7692, +2.1216)
  shell 1 (Fe): Tr N=5.6025  μ_S=(+0.2988, -3.7572, +2.1161)  μ_L=(+0.0043, -0.0120, +0.0055)  μ=(+0.3031, -3.7692, +2.1216)
  shell 2 (Fe): Tr N=5.6025  μ_S=(+0.2988, -3.7572, +2.1161)  μ_L=(+0.0043, -0.0120, +0.0055)  μ=(+0.3031, -3.7692, +2.1216)
  shell 3 (Fe): Tr N=5.6025  μ_S=(+0.2988, -3.7571, +2.1161)  μ_L=(+0.0043, -0.0120, +0.0055)  μ=(+0.3031, -3.7692, +2.1216)
  shell 4 (Fe): Tr N=5.4961  μ_S=(-0.3055, +3.8431, -2.1641)  μ_L=(-0.0005, +0.0065, -0.0039)  μ=(-0.3060, +3.8496, -2.1680)
  (the other shells' lines are left out)

On the structure relaxed in HSE06+D4, polymorph S2 (50 atoms, P-1, 14.414 Å³ an atom). The gaps are between the points of a coarse k-mesh, and so are upper limits
method and order          E (eV)         gap (eV)  net moment (μB)  moments (μB)
HSE06+D4, lowest order    -125506.27139  0.0       8.44             O +0.15,+0.15,+0.15,+0.15 Fe |m| 3.92 to 4.11 Pd -0.02,+0.05,+0.05,-0.02,-0.06,-0.51,-0.06,-0.51
HSE06+D4, parallel spins  -125499.12906  0.0       38.66            O +0.16,+0.13,+0.14,+0.16 F |m| 0.05 to 0.16 Fe |m| 0.92 to 4.13 Pd +0.12,-0.10,+0.01,-0.13,+0.13,+0.41,+0.08,+0.57
runs in which some moments turned over or changed size, to under a third, and which so ended in another state than they started in: that relaxation; the second row
runs in which an ion fell to a lower spin than it had in that relaxation, so that their energies don't compare spin orders: the second row

The lowest order's own cell after that relaxation, and its moments over 0.3 μB, polymorph S2. Some moments turned over or were lost in that relaxation, so this is no longer the lowest order
a =   5.4036  -0.0206   0.0417  (Å; length 5.404)
b =   2.5179   4.7848   0.0102  (Å; length 5.407)
c =   2.2725  -0.6086  27.8363  (Å; length 27.936)
element  fractional position   moment (μB)
Fe       0.8448 0.9755 0.3911  +3.92
Fe       0.5959 0.5586 0.0951  +3.92
Fe       0.3449 0.9754 0.8911  +3.92
Fe       0.0959 0.5585 0.5951  +3.92
Fe       0.5208 0.6220 0.3186  -4.09
Fe       0.7204 0.2670 0.7431  +4.11
Fe       0.0208 0.6220 0.8186  -4.09
Fe       0.9200 0.9121 0.1675  -4.09
Fe       0.2204 0.2670 0.2431  +4.11
Fe       0.4200 0.9120 0.6675  -4.09
Pd       0.9704 0.2670 0.4931  -0.51
Pd       0.4704 0.2670 0.9931  -0.51

Our DFT code, HSE06+D4, polymorph S2: the lowest order once more, with slower mixing, since none of the final hybrid runs ended in it. It is on the structure that r²SCAN+U+D4 relaxed, at 500 eV and on a 3×3×1 k-mesh
Crystal: 50 atoms, lattice volume = 719.882 Å³
Magnetization: 8.4444 μB (266.2222 up, 257.7778 down)
Absolute magnetization: 48.8542 μB (∫|ρ↑−ρ↓|, with the PAW one-centre terms)
E sigma→0 (E₀):  -125505.917703 eV
gap on that mesh (eV): 0.000
element  moment in r²SCAN+U (μB)  in HSE06 (μB)
Fe       +3.99                    +3.92
Fe       +3.99                    +3.93
Fe       +3.99                    +3.93
Fe       +3.99                    +3.93
Fe       -4.14                    -4.10
Fe       +4.16                    +4.12
Fe       -4.14                    -4.10
Fe       -4.14                    -4.10
Fe       +4.16                    +4.12
Fe       -4.14                    -4.10
Pd       +0.32                    +0.14
Pd       +0.32                    +0.14
Pd       -0.60                    -0.44
Pd       -0.60                    -0.44
the r²SCAN+U+D4 relaxation, whose moments this run starts from, had already left that order, so this isn't a run of the lowest order itself

### Limits

An order is the lowest only among the collinear ones that were tried, and on the one state of the open shells that they started from. Any temperature is for classical spins with fitted couplings. For an open f shell that isn't half filled, those leave out the shell's large anisotropy, and the temperature is no prediction.

## Thermal expansion and heat capacity of polymorph S2

The phonons here are calculated in the learned interatomic potential that was used for the structure search.

A harmonic crystal doesn't expand. A real one does because its frequencies change with strain, so that straining it can lower the phonons' free energy at the cost of some elastic energy. Two routes are taken. The first expands to first order about the static structure, which gives every direction. The second finds the least of the free energy over several volumes, which also gives the bulk modulus against temperature, but it keeps the static shape of the cell at each volume. Neither includes the change of frequency that the phonons' own amplitudes bring.

### Polymorph S2

The structure (P-1, 50 atoms) was taken from DFT and relaxed again in the learned potential, since phonons need a structure at rest in the forces that are used. Its volume went from 13.622 to 14.238 Å³ per atom, a change of 4.5%, and the furthest that an atom moved within the cell was 0.252 Å. The conventional cell is then a = 5.387, b = 5.392 and c = 27.717 Å, with α = 89.4°, β = 85.3° and γ = 62.6°.

The force constants come from moving each of the 25 atoms of the primitive cell by ±0.02 Å along three axes, in a supercell of 3100 atoms whose shortest repeat is 36.8 Å. On a mesh of 12×12×4 wave vectors, which avoids Γ, the frequencies reach 19.95 THz and average 8.50 THz. The lowest is 0.29 THz, so none is imaginary.

The mesh's modes are spread as follows, per atom of the crystal. Each mode is divided among the elements by their shares of its kinetic energy.

| Frequency (THz) | All | O | F | Fe | Pd |
| --- | --- | --- | --- | --- | --- |
| 0.00 to 0.67 | 0.0032 | 0.0001 | 0.0008 | 0.0008 | 0.0014 |
| 0.67 to 1.33 | 0.0267 | 0.0011 | 0.0068 | 0.0056 | 0.0132 |
| 1.33 to 2.00 | 0.0917 | 0.0032 | 0.0337 | 0.0215 | 0.0333 |
| 2.00 to 2.66 | 0.1408 | 0.0031 | 0.0699 | 0.0309 | 0.0370 |
| 2.66 to 3.33 | 0.1742 | 0.0020 | 0.0950 | 0.0293 | 0.0479 |
| 3.33 to 3.99 | 0.2197 | 0.0031 | 0.1033 | 0.0263 | 0.0870 |
| 3.99 to 4.66 | 0.1631 | 0.0022 | 0.0951 | 0.0234 | 0.0423 |
| 4.66 to 5.32 | 0.1817 | 0.0018 | 0.1091 | 0.0274 | 0.0433 |
| 5.32 to 5.99 | 0.1921 | 0.0016 | 0.1212 | 0.0387 | 0.0306 |
| 5.99 to 6.65 | 0.2103 | 0.0018 | 0.1325 | 0.0427 | 0.0333 |
| 6.65 to 7.32 | 0.1804 | 0.0015 | 0.1117 | 0.0283 | 0.0390 |
| 7.32 to 7.98 | 0.1314 | 0.0011 | 0.0830 | 0.0230 | 0.0243 |
| 7.98 to 8.65 | 0.1132 | 0.0010 | 0.0738 | 0.0258 | 0.0125 |
| 8.65 to 9.31 | 0.0757 | 0.0006 | 0.0414 | 0.0289 | 0.0048 |
| 9.31 to 9.98 | 0.0435 | 0.0004 | 0.0206 | 0.0214 | 0.0011 |
| 9.98 to 10.64 | 0.0843 | 0.0006 | 0.0368 | 0.0458 | 0.0011 |
| 10.64 to 11.31 | 0.0753 | 0.0004 | 0.0274 | 0.0465 | 0.0010 |
| 11.31 to 11.97 | 0.0732 | 0.0004 | 0.0208 | 0.0514 | 0.0007 |
| 11.97 to 12.64 | 0.0197 | 0.0001 | 0.0052 | 0.0144 | 0.0001 |
| 12.64 to 13.30 | 0.0518 | 0.0017 | 0.0468 | 0.0031 | 0.0002 |
| 13.30 to 13.97 | 0.1099 | 0.0468 | 0.0538 | 0.0079 | 0.0013 |
| 13.97 to 14.63 | 0.1144 | 0.0306 | 0.0699 | 0.0099 | 0.0040 |
| 14.63 to 15.30 | 0.1376 | 0.0506 | 0.0643 | 0.0084 | 0.0143 |
| 15.30 to 15.96 | 0.1506 | 0.0134 | 0.1155 | 0.0178 | 0.0040 |
| 15.96 to 16.63 | 0.0357 | 0.0015 | 0.0294 | 0.0044 | 0.0004 |
| 17.29 to 17.96 | 0.0221 | 0.0005 | 0.0186 | 0.0030 | 0.0000 |
| 17.96 to 18.62 | 0.0453 | 0.0012 | 0.0394 | 0.0046 | 0.0000 |
| 18.62 to 19.29 | 0.0910 | 0.0322 | 0.0514 | 0.0069 | 0.0005 |
| 19.29 to 19.95 | 0.0417 | 0.0356 | 0.0027 | 0.0020 | 0.0014 |

#### Heat capacity and entropy

With x = hν/kT, a mode adds k·x²eˣ/(eˣ − 1)² to the heat capacity, k[x/(eˣ − 1) − ln(1 − e⁻ˣ)] to the entropy, and hν/2 + kT ln(1 − e⁻ˣ) to the free energy. These are averaged over the mesh, and given per atom. The mean square frequency is 97.76 THz², which corresponds to a Debye temperature of (h/k)·√(5⟨ν²⟩/3) = 613 K.

| T (K) | Free energy (meV) | Energy (meV) | Entropy (k) | Cv (k) | Cv (J/(g K)) |
| --- | --- | --- | --- | --- | --- |
| 0 | 52.74 | 52.74 | 0.0000 | 0.0000 | 0.0000 |
| 30 | 52.69 | 52.89 | 0.0768 | 0.1969 | 0.0408 |
| 40 | 52.59 | 53.12 | 0.1541 | 0.3514 | 0.0728 |
| 50 | 52.42 | 53.50 | 0.2503 | 0.5176 | 0.1073 |
| 75 | 51.58 | 55.05 | 0.5374 | 0.9173 | 0.1901 |
| 100 | 50.09 | 57.40 | 0.8492 | 1.2555 | 0.2602 |
| 125 | 47.92 | 60.42 | 1.1603 | 1.5349 | 0.3181 |
| 150 | 45.09 | 63.98 | 1.4613 | 1.7658 | 0.3660 |
| 200 | 37.57 | 72.39 | 2.0200 | 2.1124 | 0.4378 |
| 250 | 27.78 | 82.02 | 2.5182 | 2.3459 | 0.4862 |
| 300 | 15.95 | 92.50 | 2.9608 | 2.5046 | 0.5191 |
| 350 | 2.33 | 103.54 | 3.3557 | 2.6149 | 0.5420 |
| 400 | −12.91 | 114.98 | 3.7102 | 2.6935 | 0.5583 |
| 450 | −29.59 | 126.72 | 4.0310 | 2.7511 | 0.5702 |
| 500 | −47.60 | 138.67 | 4.3232 | 2.7943 | 0.5792 |
| 600 | −87.13 | 163.03 | 4.8383 | 2.8533 | 0.5914 |
| 700 | −130.78 | 187.78 | 5.2812 | 2.8904 | 0.5991 |
| 800 | −178.00 | 212.81 | 5.6688 | 2.9152 | 0.6042 |
| 900 | −228.36 | 238.01 | 6.0133 | 2.9325 | 0.6078 |
| 1000 | −281.53 | 263.33 | 6.3229 | 2.9450 | 0.6104 |

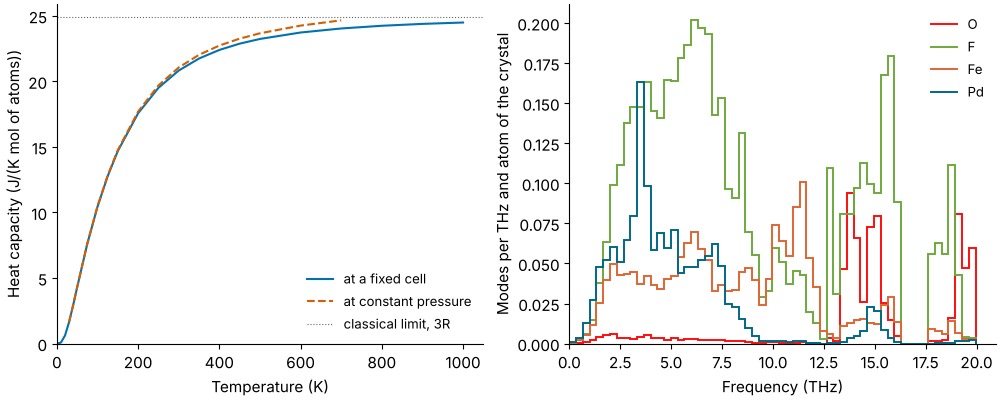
The lattice's heat capacity in S2 (left), and the density of the phonons from which it comes, divided among the elements by their shares of each mode's kinetic energy (right). The curve at constant pressure ends before the strain from warming passes 1.7% in the mean or 3% in one direction.

#### Stiffness

The cell was strained by ±0.6% in each of the six Voigt directions, with shears as engineering strains, and its atoms were relaxed each time. x, y and z are the Cartesian axes in which the conventional cell's unit vectors are a = (1.000, −0.005, 0.004), b = (0.465, 0.885, −0.004), c = (0.078, −0.026, 0.997). Stresses are in GPa, and positive in tension.

| Strain | xx | yy | zz | yz | xz | xy | Energy (meV/atom) | Largest shift (Å) |
| --- | --- | --- | --- | --- | --- | --- | --- | --- |
| +xx | 0.564 | 0.194 | 0.042 | 0.039 | −0.026 | 0.030 | 0.152 | 0.027 |
| −xx | −0.585 | −0.203 | −0.045 | −0.038 | 0.024 | −0.027 | 0.156 | 0.026 |
| +yy | 0.191 | 0.491 | 0.036 | −0.022 | −0.071 | 0.060 | 0.133 | 0.032 |
| −yy | −0.205 | −0.508 | −0.040 | 0.023 | 0.072 | −0.062 | 0.136 | 0.031 |
| +zz | 0.042 | 0.036 | 0.247 | 0.050 | 0.003 | 0.023 | 0.067 | 0.028 |
| −zz | −0.043 | −0.039 | −0.245 | −0.049 | −0.004 | −0.022 | 0.065 | 0.027 |
| +yz | 0.038 | −0.022 | 0.050 | 0.207 | 0.060 | 0.020 | 0.057 | 0.013 |
| −yz | −0.037 | 0.023 | −0.048 | −0.207 | −0.061 | −0.019 | 0.057 | 0.013 |
| +xz | −0.024 | −0.072 | 0.002 | 0.061 | 0.182 | 0.069 | 0.050 | 0.025 |
| −xz | 0.027 | 0.071 | −0.005 | −0.060 | −0.186 | −0.067 | 0.051 | 0.024 |
| +xy | 0.029 | 0.060 | 0.022 | 0.019 | 0.068 | 0.180 | 0.049 | 0.012 |
| −xy | −0.028 | −0.063 | −0.024 | −0.019 | −0.067 | −0.180 | 0.049 | 0.013 |

Each column of the stiffness is the difference between two such stresses over 0.012. So C₁₁ = (0.564 − (−0.585))/0.012 = 95.8 GPa. Making the matrix symmetric and giving it the relaxed structure's symmetry changes no entry by more than 0.1 GPa.

| C (GPa) | xx | yy | zz | yz | xz | xy |
| --- | --- | --- | --- | --- | --- | --- |
| xx | 95.8 | 33.1 | 7.2 | 6.3 | −4.2 | 4.7 |
| yy | 33.1 | 83.2 | 6.3 | −3.8 | −11.9 | 10.2 |
| zz | 7.2 | 6.3 | 40.9 | 8.2 | 0.6 | 3.8 |
| yz | 6.3 | −3.8 | 8.2 | 34.5 | 10.1 | 3.2 |
| xz | −4.2 | −11.9 | 0.6 | 10.1 | 30.7 | 11.3 |
| xy | 4.7 | 10.2 | 3.8 | 3.2 | 11.3 | 30.0 |

Its least eigenvalue is 14.3 GPa, so it resists every strain. Its inverse is the compliance S, and one over the sum of S's upper left nine entries is the static bulk modulus under even pressure, 24.5 GPa.

#### Grüneisen parameters

The force constants were calculated again in each of the twelve strained cells. A mode with eigenvector e and angular frequency ω then has γᵢ = −⟨e|∂D/∂εᵢ|e⟩/(2ω²) = −∂ln ω/∂εᵢ, where D is the dynamical matrix, and its volume parameter is the mean of γ along x, y and z. The optical modes at Γ are these. Modes within 0.005 THz share their mean. No separate long-range electric term is added to the phonons, so the splitting of longitudinal from transverse optical modes is missing at Γ and rough near it.

| Mode | THz | Mostly | γ xx | γ yy | γ zz | γ volume |
| --- | --- | --- | --- | --- | --- | --- |
| 4 | 1.07 | Pd 44% | 1.55 | 0.12 | 0.44 | 0.71 |
| 5 | 1.52 | Pd 49% | −0.56 | −0.34 | −0.82 | −0.58 |
| 6 | 1.97 | F 78% | 2.68 | 2.39 | 5.61 | 3.56 |
| 7 | 2.05 | F 53% | 0.35 | 0.26 | 0.10 | 0.24 |
| 8 | 2.08 | F 76% | 1.60 | 3.76 | 5.05 | 3.47 |
| 9 | 2.55 | F 74% | 1.18 | 0.92 | 2.37 | 1.49 |
| 10 | 2.56 | F 82% | 1.18 | 0.92 | 2.37 | 1.49 |
| 11 | 2.92 | F 76% | −0.17 | 1.50 | 1.95 | 1.09 |
| 12 | 2.99 | F 80% | 1.02 | 0.39 | 2.27 | 1.22 |
| 13 | 3.27 | F 79% | 2.17 | 4.01 | 3.54 | 3.24 |
| 14 | 3.36 | Pd 52% | 0.17 | 2.03 | −0.30 | 0.63 |
| 15 | 3.49 | Pd 77% | 0.84 | 1.66 | 0.16 | 0.89 |
| 16 | 3.61 | Pd 90% | 1.05 | 0.52 | 0.04 | 0.54 |
| 17 | 3.71 | Pd 54% | 1.22 | 1.76 | 1.15 | 1.38 |
| 18 | 3.75 | F 97% | 0.81 | 1.42 | 1.92 | 1.38 |
| 19 | 3.98 | Pd 67% | −0.24 | 0.28 | −0.23 | −0.06 |
| 20 | 4.46 | Pd 71% | 2.08 | 0.86 | 0.15 | 1.03 |
| 21 | 4.58 | F 92% | 0.21 | −0.08 | 2.35 | 0.83 |
| 22 | 4.88 | F 79% | −0.17 | 0.32 | 0.48 | 0.21 |
| 23 | 5.02 | F 59% | −0.02 | 0.54 | 1.32 | 0.61 |
| 24 | 5.09 | F 78% | 1.56 | 2.46 | 2.49 | 2.17 |
| 25 | 5.18 | Pd 52% | 0.71 | 1.07 | 0.81 | 0.86 |
| 26 | 5.34 | F 77% | −0.21 | 0.03 | 0.85 | 0.22 |
| 27 | 5.69 | F 57% | 0.66 | −0.20 | 0.21 | 0.22 |
| 28 | 5.81 | F 75% | 1.12 | 1.04 | 0.83 | 1.00 |
| 29 | 5.86 | F 70% | 0.21 | 0.80 | 0.43 | 0.48 |
| 30 | 6.06 | F 60% | 0.14 | 0.17 | 0.53 | 0.28 |
| 31 | 6.24 | F 65% | 0.27 | 0.23 | 0.83 | 0.44 |
| 32 | 6.31 | F 51% | 0.18 | 0.05 | −0.13 | 0.03 |
| 33 | 6.48 | F 50% | 0.29 | 0.48 | 0.34 | 0.37 |
| 34 | 6.80 | F 68% | 0.10 | 0.17 | −0.05 | 0.07 |
| 35 | 6.91 | F 70% | 0.70 | 0.20 | 0.54 | 0.48 |
| 36 | 6.96 | F 81% | 0.87 | −0.14 | 0.02 | 0.25 |
| 37 | 7.17 | F 61% | 0.01 | 0.49 | 0.48 | 0.33 |
| 38 | 7.46 | Pd 82% | 2.47 | 2.12 | 0.14 | 1.58 |
| 39 | 7.55 | F 50% | 0.72 | 0.12 | 0.12 | 0.32 |
| 40 | 7.68 | Pd 83% | 2.13 | 2.15 | 0.18 | 1.49 |
| 41 | 7.75 | F 94% | −0.11 | 0.45 | 0.58 | 0.31 |
| 42 | 8.13 | F 51% | 1.81 | 1.45 | 1.05 | 1.44 |
| 43 | 8.52 | F 94% | 1.09 | 0.59 | 1.10 | 0.92 |
| 44 | 8.55 | F 47% | 1.82 | 0.84 | 0.78 | 1.14 |
| 45 | 8.64 | F 80% | 1.18 | 1.53 | 1.19 | 1.30 |
| 46 | 8.66 | F 51% | 1.52 | 1.49 | 1.40 | 1.47 |
| 47 | 8.92 | F 68% | 0.62 | 1.10 | 1.23 | 0.98 |
| 48 | 9.37 | Fe 44% | 0.61 | 1.23 | 0.20 | 0.68 |
| 49 | 9.43 | Fe 66% | 0.27 | 1.45 | 0.51 | 0.74 |
| 50 | 10.17 | F 52% | 1.31 | 0.41 | 1.13 | 0.95 |
| 51 | 10.35 | Fe 61% | 0.47 | 0.41 | 0.64 | 0.51 |
| 52 | 10.38 | Fe 57% | 1.23 | 0.52 | 0.72 | 0.82 |
| 53 | 10.54 | Fe 65% | 1.02 | 0.93 | 0.24 | 0.73 |
| 54 | 11.07 | Fe 84% | 0.93 | 0.98 | 1.02 | 0.98 |
| 55 | 11.27 | Fe 57% | 0.87 | 0.03 | 0.67 | 0.52 |
| 56 | 12.83 | F 91% | 0.15 | −0.88 | 0.67 | −0.02 |
| 57 | 13.24 | F 63% | 0.08 | 0.05 | 0.01 | 0.05 |
| 58 | 13.32 | O 84% | −0.53 | −0.57 | 0.27 | −0.28 |
| 59 | 13.49 | O 72% | −0.52 | 0.21 | 0.13 | −0.06 |
| 60 | 13.80 | F 81% | 0.62 | 0.49 | 0.27 | 0.46 |
| 61 | 13.95 | F 84% | 0.31 | 0.35 | 0.02 | 0.23 |
| 62 | 14.50 | F 84% | 0.10 | 0.36 | −0.25 | 0.07 |
| 63 | 14.84 | F 83% | 0.48 | 0.12 | 0.19 | 0.26 |
| 64 | 14.95 | F 85% | 0.36 | 0.04 | 0.29 | 0.23 |
| 65 | 15.12 | O 77% | −0.43 | −0.39 | 0.32 | −0.17 |
| 66 | 15.34 | F 58% | 0.12 | −0.05 | 0.34 | 0.14 |
| 67 | 15.69 | F 47% | 0.03 | −0.07 | 0.09 | 0.02 |
| 68 | 15.82 | F 82% | 0.50 | 0.12 | −0.02 | 0.20 |
| 69 | 15.89 | F 66% | 0.46 | 0.00 | 0.11 | 0.19 |
| 70 | 16.06 | F 82% | 0.52 | 0.44 | 0.03 | 0.33 |
| 71 | 17.67 | F 75% | 0.38 | 0.42 | −0.39 | 0.14 |
| 72 | 18.81 | F 90% | 0.25 | 0.16 | −0.40 | 0.01 |
| 73 | 18.90 | O 60% | 0.18 | 0.29 | 0.06 | 0.18 |
| 74 | 19.13 | F 80% | 0.11 | 0.11 | −0.20 | 0.00 |
| 75 | 19.96 | O 88% | 0.23 | 0.38 | 0.28 | 0.30 |

Over the whole mesh, with the branches numbered by frequency at each wave vector:

| Branch | Range (THz) | Mean γ | Its standard deviation | Heat capacity at 300 K (k) | Mostly |
| --- | --- | --- | --- | --- | --- |
| 1 | 0.29 to 2.01 | −0.18 | 0.86 | 0.996 | Pd 47% |
| 2 | 0.32 to 2.20 | 0.17 | 0.66 | 0.994 | Pd 49% |
| 3 | 0.50 to 2.35 | 0.24 | 0.68 | 0.992 | F 38% |
| 4 | 0.92 to 2.50 | 0.47 | 0.61 | 0.991 | F 42% |
| 5 | 1.34 to 2.72 | 0.49 | 0.63 | 0.989 | F 48% |
| 6 | 1.65 to 2.87 | 0.64 | 0.75 | 0.987 | F 49% |
| 7 | 1.97 to 2.99 | 0.86 | 0.75 | 0.985 | F 54% |
| 8 | 2.08 to 3.19 | 1.10 | 0.84 | 0.983 | F 57% |
| 9 | 2.41 to 3.36 | 0.90 | 0.60 | 0.982 | F 58% |
| 10 | 2.61 to 3.43 | 0.99 | 0.68 | 0.980 | F 55% |
| 11 | 2.90 to 3.56 | 0.79 | 0.50 | 0.978 | F 54% |
| 12 | 3.03 to 3.64 | 0.73 | 0.40 | 0.976 | F 47% |
| 13 | 3.22 to 3.78 | 0.72 | 0.49 | 0.974 | F 45% |
| 14 | 3.36 to 3.89 | 0.69 | 0.40 | 0.972 | F 46% |
| 15 | 3.45 to 4.01 | 0.71 | 0.38 | 0.971 | F 49% |
| 16 | 3.59 to 4.16 | 0.75 | 0.33 | 0.969 | F 52% |
| 17 | 3.65 to 4.31 | 0.74 | 0.41 | 0.967 | F 55% |
| 18 | 3.80 to 4.38 | 0.62 | 0.31 | 0.964 | F 62% |
| 19 | 3.95 to 4.68 | 0.67 | 0.33 | 0.961 | F 60% |
| 20 | 4.27 to 4.72 | 0.65 | 0.29 | 0.958 | F 52% |
| 21 | 4.46 to 4.90 | 0.67 | 0.29 | 0.955 | F 60% |
| 22 | 4.60 to 5.00 | 0.64 | 0.36 | 0.952 | F 64% |
| 23 | 4.77 to 5.22 | 0.66 | 0.40 | 0.949 | F 62% |
| 24 | 4.91 to 5.39 | 0.77 | 0.38 | 0.946 | F 53% |
| 25 | 5.07 to 5.47 | 0.78 | 0.34 | 0.944 | F 63% |
| 26 | 5.21 to 5.63 | 0.59 | 0.34 | 0.940 | F 64% |
| 27 | 5.36 to 5.70 | 0.50 | 0.38 | 0.937 | F 64% |
| 28 | 5.52 to 5.86 | 0.47 | 0.38 | 0.934 | F 63% |
| 29 | 5.65 to 6.00 | 0.54 | 0.30 | 0.931 | F 64% |
| 30 | 5.73 to 6.22 | 0.56 | 0.28 | 0.928 | F 59% |
| 31 | 5.87 to 6.32 | 0.60 | 0.28 | 0.925 | F 64% |
| 32 | 5.98 to 6.39 | 0.59 | 0.30 | 0.922 | F 61% |
| 33 | 6.11 to 6.63 | 0.66 | 0.24 | 0.919 | F 62% |
| 34 | 6.24 to 6.82 | 0.60 | 0.31 | 0.915 | F 62% |
| 35 | 6.37 to 6.88 | 0.63 | 0.24 | 0.913 | F 64% |
| 36 | 6.49 to 7.04 | 0.63 | 0.26 | 0.910 | F 65% |
| 37 | 6.59 to 7.17 | 0.62 | 0.29 | 0.906 | F 64% |
| 38 | 6.64 to 7.46 | 0.89 | 0.32 | 0.902 | F 53% |
| 39 | 6.77 to 7.60 | 0.93 | 0.28 | 0.898 | F 52% |
| 40 | 6.96 to 7.75 | 0.75 | 0.21 | 0.894 | F 72% |
| 41 | 7.06 to 7.91 | 0.89 | 0.20 | 0.890 | F 68% |
| 42 | 7.20 to 8.21 | 1.00 | 0.19 | 0.885 | F 67% |
| 43 | 7.45 to 8.50 | 1.01 | 0.14 | 0.878 | F 57% |
| 44 | 7.76 to 8.59 | 1.00 | 0.14 | 0.871 | F 64% |
| 45 | 8.06 to 8.68 | 1.14 | 0.16 | 0.862 | F 73% |
| 46 | 8.23 to 8.82 | 1.14 | 0.21 | 0.857 | F 63% |
| 47 | 8.55 to 9.33 | 1.11 | 0.18 | 0.847 | F 52% |
| 48 | 8.84 to 9.77 | 0.89 | 0.15 | 0.835 | F 57% |
| 49 | 9.47 to 10.26 | 0.86 | 0.13 | 0.815 | Fe 56% |
| 50 | 9.79 to 10.63 | 0.86 | 0.13 | 0.803 | Fe 53% |
| 51 | 10.10 to 10.92 | 0.83 | 0.17 | 0.794 | Fe 53% |
| 52 | 10.45 to 11.45 | 0.65 | 0.09 | 0.778 | Fe 62% |
| 53 | 10.59 to 11.70 | 0.72 | 0.11 | 0.768 | Fe 65% |
| 54 | 11.06 to 11.92 | 0.78 | 0.12 | 0.759 | Fe 73% |
| 55 | 11.12 to 12.50 | 0.77 | 0.13 | 0.746 | Fe 71% |
| 56 | 12.75 to 12.97 | −0.05 | 0.03 | 0.712 | F 92% |
| 57 | 13.14 to 13.65 | 0.19 | 0.09 | 0.691 | F 84% |
| 58 | 13.32 to 14.00 | −0.13 | 0.21 | 0.679 | O 65% |
| 59 | 13.45 to 14.13 | −0.01 | 0.15 | 0.675 | O 49% |
| 60 | 13.63 to 14.33 | 0.08 | 0.17 | 0.669 | F 47% |
| 61 | 13.97 to 14.61 | 0.21 | 0.15 | 0.659 | F 68% |
| 62 | 14.29 to 14.75 | 0.21 | 0.11 | 0.649 | F 76% |
| 63 | 14.54 to 14.98 | 0.08 | 0.17 | 0.641 | F 49% |
| 64 | 14.60 to 15.10 | 0.01 | 0.14 | 0.635 | O 46% |
| 65 | 14.90 to 15.30 | 0.08 | 0.08 | 0.628 | O 43% |
| 66 | 15.05 to 15.52 | 0.15 | 0.07 | 0.620 | F 71% |
| 67 | 15.35 to 15.69 | 0.14 | 0.08 | 0.613 | F 71% |
| 68 | 15.51 to 15.83 | 0.23 | 0.10 | 0.607 | F 80% |
| 69 | 15.61 to 16.02 | 0.22 | 0.06 | 0.600 | F 81% |
| 70 | 15.87 to 16.11 | 0.25 | 0.06 | 0.595 | F 83% |
| 71 | 17.69 to 18.18 | 0.00 | 0.07 | 0.525 | F 85% |
| 72 | 18.05 to 18.79 | 0.02 | 0.03 | 0.503 | F 86% |
| 73 | 18.45 to 19.04 | 0.02 | 0.05 | 0.494 | F 77% |
| 74 | 19.05 to 19.33 | 0.21 | 0.08 | 0.481 | O 68% |
| 75 | 19.41 to 19.95 | 0.29 | 0.01 | 0.465 | O 86% |

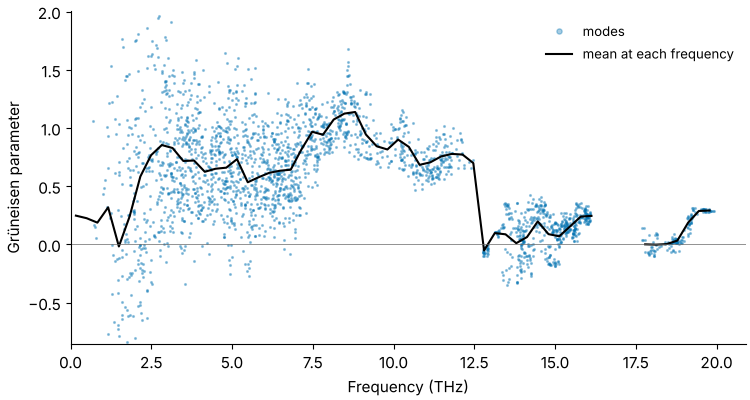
The volume Grüneisen parameters of 2,500 modes of S2 picked at random from the mesh, of which 33 lie outside the plot. A positive one softens as the crystal swells. Modes with a negative one hold 9.2% of the heat capacity at 300 K.

#### Expansion to first order

Warming at a fixed cell builds up a thermal pressure, positive in compression, whose slope with temperature is Σ c·γᵢ/V over the modes, where c is a mode's heat capacity. Letting the cell yield turns that into α = S·Σ c·γ/V. At 300 K, Cv = 2.5046 k per atom and V = 14.238 Å³ per atom, so Cv/V = 2.4287 MPa/K.

| Direction | γ, weighted by heat capacity | Thermal pressure's slope (MPa/K) | α (10⁻⁶/K) |
| --- | --- | --- | --- |
| xx | 0.635 | 1.542 | 10.34 |
| yy | 0.675 | 1.639 | 20.42 |
| zz | 0.474 | 1.151 | 27.48 |
| yz | 0.008 | 0.020 | −11.73 |
| xz | 0.089 | 0.217 | 29.43 |
| xy | −0.055 | −0.134 | −26.34 |

The first three add up to a volume coefficient of 58.2×10⁻⁶/K, and the shears are engineering strains. The tensor's principal values are −2.0, 17.6, 42.6×10⁻⁶/K. Zero-point motion alone swells the static cell by 0.94% in volume. The heat capacity at constant pressure adds T·V·α·C·α, which is 0.0281 k per atom at 300 K.

| T (K) | γ = αBV/Cv | α along a (10⁻⁶/K) | along b | along c | α volume | Volume over the static one (%) | Cp (J/(K mol of atoms)) |
| --- | --- | --- | --- | --- | --- | --- | --- |
| 30 | 0.665 | 0.51 | 0.07 | 2.18 | 5.19 | 0.940 | 1.637 |
| 40 | 0.698 | 1.08 | 0.34 | 4.37 | 9.72 | 0.947 | 2.923 |
| 50 | 0.705 | 1.79 | 0.75 | 6.70 | 14.47 | 0.959 | 4.307 |
| 75 | 0.703 | 3.71 | 2.01 | 12.35 | 25.56 | 1.010 | 7.641 |
| 100 | 0.693 | 5.42 | 3.23 | 17.09 | 34.51 | 1.085 | 10.470 |
| 125 | 0.678 | 6.77 | 4.24 | 20.73 | 41.24 | 1.180 | 12.815 |
| 150 | 0.660 | 7.81 | 5.05 | 23.43 | 46.18 | 1.290 | 14.760 |
| 200 | 0.627 | 9.21 | 6.19 | 26.88 | 52.49 | 1.538 | 17.693 |
| 250 | 0.603 | 10.05 | 6.91 | 28.83 | 56.08 | 1.811 | 19.687 |
| 300 | 0.587 | 10.58 | 7.39 | 30.00 | 58.24 | 2.097 | 21.058 |
| 350 | 0.575 | 10.94 | 7.72 | 30.75 | 59.64 | 2.392 | 22.025 |
| 400 | 0.567 | 11.19 | 7.95 | 31.25 | 60.58 | 2.692 | 22.729 |
| 450 | 0.561 | 11.36 | 8.12 | 31.60 | 61.25 | 2.997 | 23.257 |
| 500 | 0.557 | 11.49 | 8.24 | 31.86 | 61.73 | 3.305 | 23.664 |
| 600 | 0.551 | 11.67 | 8.41 | 32.19 | 62.37 | 3.925 | 24.250 |
| 700 | 0.548 | 11.78 | 8.52 | 32.40 | 62.77 | 4.551 | 24.653 |

Under 30 K the mesh is too coarse for the few modes that count. By 800 K the strain from warming has passed 1.7% in the mean or 3% in one direction, and a theory of first order gives no value.

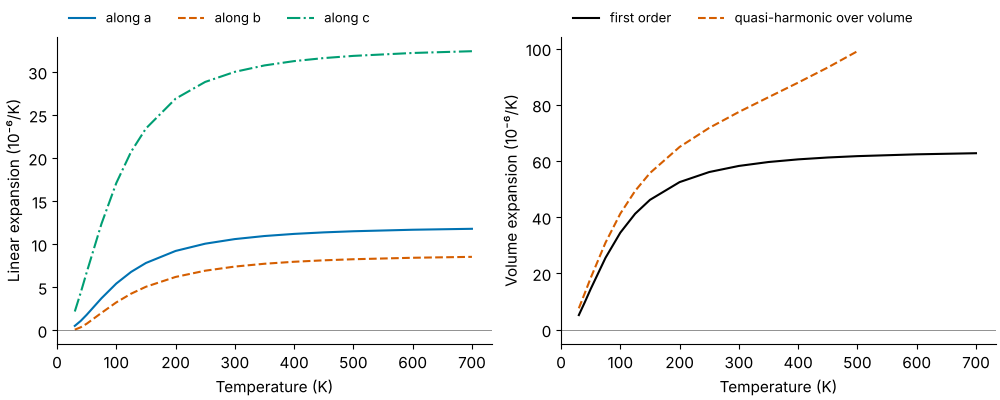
The coefficients of thermal expansion of S2, along the conventional cell's axes to first order (left) and of its volume (right). The first-order curves end before the strain from warming passes 1.7% in the mean or 3% in one direction. The quasi-harmonic curve ends where its least free energy leaves the volumes in the fit, or at 1,000 K.

#### The quasi-harmonic approximation over volume

At each of these volumes the cell's shape and the atoms were relaxed in the static potential, and the phonons were calculated again. Energies are in meV per atom, the static one being measured from the static minimum.

| Change (%) | Volume (Å³/atom) | Static energy | Static pressure (GPa) | Lowest mode (THz) | Mean (THz) | Phonons' free energy at 0 K | 300 K | 600 K | 900 K | In the fit |
| --- | --- | --- | --- | --- | --- | --- | --- | --- | --- | --- |
| −3.5 | 13.740 | 1.42 | 0.948 | 0.29 | 8.620 | 53.47 | 17.56 | −84.14 | −223.92 | yes |
| −2.0 | 13.953 | 0.45 | 0.516 | 0.28 | 8.569 | 53.16 | 16.87 | −85.42 | −225.82 | yes |
| −1.0 | 14.096 | 0.11 | 0.250 | 0.28 | 8.535 | 52.95 | 16.41 | −86.28 | −227.09 | yes |
| 0.0 | 14.238 | 0.00 | 0.000 | 0.28 | 8.502 | 52.74 | 15.95 | −87.13 | −228.36 | yes |
| 1.0 | 14.381 | 0.11 | −0.236 | 0.28 | 8.470 | 52.54 | 15.50 | −87.99 | −229.62 | yes |
| 2.0 | 14.523 | 0.42 | −0.460 | 0.27 | 8.438 | 52.34 | 15.04 | −88.86 | −230.91 | yes |
| 3.5 | 14.736 | 1.24 | −0.771 | 0.26 | 8.389 | 52.04 | 14.30 | −90.24 | −232.97 | yes |
| 5.0 | 14.950 | 2.46 | −1.052 | 0.25 | 8.340 | 51.74 | 13.48 | −91.81 | −235.30 | yes |
| 7.0 | 15.235 | 4.84 | −1.920 | 0.28 | 8.239 | 51.11 | 12.62 | −93.25 | −237.37 | no |
| 9.5 | 15.591 | 11.24 | −3.815 | 0.30 | 8.042 | 49.89 | 11.74 | −94.34 | −238.80 | no |

Modes that are imaginary or under 0.1 THz are left out of the sums, and take their entropy with them. So the fit uses the longest run of volumes round the static one in which a real lowest mode keeps a third of its frequency, the share that is left out changes by under 0.05%, the cell relaxed, and the results lie on smooth curves.

The static energy is fitted by a third-order Birch–Murnaghan curve, which gives the calculated pressures within 0.01 GPa, and the phonons' free energy by a parabola, which misses it at 300 K by at most 0.031 meV per atom. Their sum F is least at the equilibrium volume. There B = V·∂²F/∂V², α = (∂s/∂V)/B with s the entropy, and Cp = Cv + T·V·B·α².

| T (K) | Volume (Å³/atom) | B (GPa) | α volume (10⁻⁶/K) | The same to first order | Cp (J/(K mol of atoms)) |
| --- | --- | --- | --- | --- | --- |
| 0 | 14.3758 | 23.4 | 0.0 | 0.0 | 0.000 |
| 50 | 14.3806 | 23.2 | 18.4 | 14.5 | 4.357 |
| 75 | 14.3894 | 23.0 | 30.9 | 25.6 | 7.709 |
| 100 | 14.4027 | 22.8 | 41.3 | 34.5 | 10.548 |
| 125 | 14.4191 | 22.6 | 49.4 | 41.2 | 12.898 |
| 150 | 14.4381 | 22.3 | 55.7 | 46.2 | 14.846 |
| 200 | 14.4820 | 21.7 | 65.0 | 52.5 | 17.789 |
| 250 | 14.5316 | 21.1 | 71.8 | 56.1 | 19.800 |
| 300 | 14.5858 | 20.4 | 77.4 | 58.2 | 21.198 |
| 350 | 14.6445 | 19.7 | 82.7 | 59.6 | 22.203 |
| 400 | 14.7071 | 19.0 | 87.9 | 60.6 | 22.958 |
| 450 | 14.7737 | 18.3 | 93.3 | 61.2 | 23.550 |
| 500 | 14.8451 | 17.6 | 99.1 | 61.7 | 24.040 |

By 600 K the least free energy has left the volumes in the fit, and no value is given.

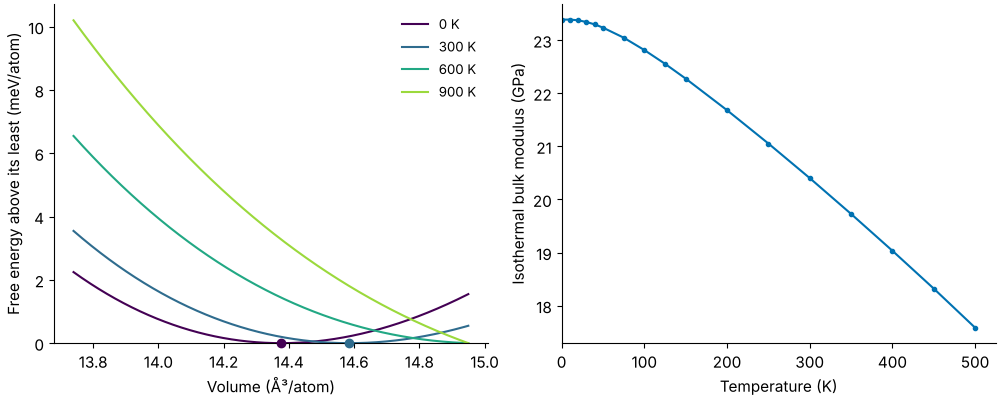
The fitted quasi-harmonic free energy of S2 against volume, each curve measured from its own lowest value, with a dot on each minimum that lies inside the range (left). The bulk modulus is the curvature at the minimum (right).

#### Error bars

The first-order calculation was repeated with a supercell of 1200 atoms, a mesh of 10×10×4 and strains of ±1.0%. Its lowest mode is 0.32 THz. At 300 K the two runs give the following.

| Run | α along a (10⁻⁶/K) | along b | along c | α volume | γ = αBV/Cv | Static B (GPa) | Cp (J/(K mol of atoms)) | Entropy (J/(K mol of atoms)) |
| --- | --- | --- | --- | --- | --- | --- | --- | --- |
| Main | 10.58 | 7.39 | 30.00 | 58.24 | 0.59 | 24.46 | 21.06 | 24.62 |
| Repeated | 10.58 | 7.54 | 30.00 | 58.18 | 0.58 | 24.41 | 21.06 | 24.62 |

The fit over volume was repeated without an outer volume.

| Fit | B (GPa) | α volume (10⁻⁶/K) |
| --- | --- | --- |
| All volumes | 20.40 | 77.45 |
| Without the smallest | 19.85 | 80.02 |
| Without the largest | 21.22 | 71.08 |

| Value | Source | Arithmetic | Change |
| --- | --- | --- | --- |
| Volume expansion, first order (10⁻⁶/K) | supercell, mesh and strain | 58.18 − 58.24 | −0.06 |
| Volume expansion, first order (10⁻⁶/K) | the two theories | 77.45 − 58.24 | 19.21 |
| Volume expansion, quasi-harmonic over volume (10⁻⁶/K) | the two theories | 58.24 − 77.45 | −19.21 |
| Volume expansion, quasi-harmonic over volume (10⁻⁶/K) | the fit's range | 71.08 − 77.45 | −6.37 |
| Grüneisen parameter, αBV/Cv | supercell, mesh and strain | 0.58 − 0.59 | −0.01 |
| Grüneisen parameter, αBV/Cv | the two theories | 19.21 × 0.0101, which is BV/Cv in 10⁶ K | 0.19 |
| Cp (J/(K mol of atoms)) | supercell, mesh and strain | 21.06 − 21.06 | 0.00 |
| Cp (J/(K mol of atoms)) | the expansion's bar | 2 × 19.21/62.16 × 0.23, which is Cp − Cv; 62.16 is the sum of the principal expansions without their signs | 0.14 |
| Vibrational entropy (J/(K mol of atoms)) | supercell, mesh and strain | 24.62 − 24.62 | 0.00 |
| Static bulk modulus (GPa) | supercell, mesh and strain | 24.41 − 24.46 | −0.05 |
| Bulk modulus, quasi-harmonic over volume (GPa) | the fit's range | 21.22 − 20.40 | 0.82 |

A value's bar is the root of the sum of the squares of its changes, and at least one in the last place that is printed.

### The polymorph's values

| At 300 K | Value | Error bar | The bar covers |
| --- | --- | --- | --- |
| Volume expansion, first order (10⁻⁶/K) | 58.2 | ±19.2 | supercell, mesh and strain; the two theories |
| Volume expansion, quasi-harmonic over volume (10⁻⁶/K) | 77.4 | ±20.2 | the two theories; the fit's range |
| Grüneisen parameter, αBV/Cv | 0.59 | ±0.19 | supercell, mesh and strain; the two theories |
| Cp (J/(K mol of atoms)) | 21.06 | ±0.14 | supercell, mesh and strain; the expansion's bar |
| Vibrational entropy (J/(K mol of atoms)) | 24.62 | ±0.01 | supercell, mesh and strain |
| Static bulk modulus (GPa) | 24.5 | ±0.1 | supercell, mesh and strain |
| Bulk modulus, quasi-harmonic over volume (GPa) | 20.4 | ±0.8 | the fit's range |
| Cp (J/(g K)) | 0.525 | ±0.003 | supercell, mesh and strain; the expansion's bar |
| Debye temperature of the hot limit, from the mean square frequency (K) | 613 | not calculated | nothing |

The linear expansion of S2 at 300 K, to first order and in 10⁻⁶/K, is:

| Run | Along a | Along b | Along c | Least principal value | Middle | Greatest |
| --- | --- | --- | --- | --- | --- | --- |
| Main | 10.6 | 7.4 | 30.0 | −2.0 | 17.6 | 42.6 |
| Repeated with other settings | 10.6 | 7.5 | 30.0 | −1.7 | 17.5 | 42.3 |

No bar covers anharmonicity beyond the quasi-harmonic level or the functional's error. The potential has no spins, so magnetic order, its heat capacity and its coupling to the lattice are left out. No separate long-range electric term is added to the phonons, so the splitting of longitudinal from transverse optical modes is missing at Γ and rough near it. Values above room temperature assume that the phase survives. The electrons' heat capacity is left out.

The route over volume fits a parabola to the phonons' free energy and entropy. On the same volumes, other polynomials give:

| T (K) | Fit | Volume expansion (10⁻⁶/K) | Bulk modulus (GPa) |
| --- | --- | --- | --- |
| 300 | Parabola, as above | 77.4 | 20.4 |
| 300 | Cubic | 81.8 | 19.0 |
| 300 | Quartic | 79.5 | 19.2 |
| 400 | Parabola, as above | 87.9 | 19.0 |
| 400 | Cubic | 107.5 | 15.9 |
| 400 | Quartic | 112.8 | 15.0 |

So these quasi-harmonic values hang on the fit's order, which no bar covers. The higher orders also follow the noise more, so they don't replace the parabola's.

## Thermal conductivity of the lattice of polymorph S2

The phonons here are calculated in the learned interatomic potential that was used for the structure search.

Phonons carry heat in two ways. Each mode travels as a particle until it is scattered, which gives κ = Σ c·v·v·τ/V from its heat capacity c, group velocity v and lifetime τ. Where branches lie closer together than their widths, heat also passes between them like a wave. That second part, the coherence, comes from the terms of the Green–Kubo formula that join two different branches at one wave vector, each weighted by a Lorentzian of their difference in frequency with the sum of their widths. It is negligible in simple crystals, but its share grows with temperature, and it can dominate in large or soft cells. Both need the modes' widths, and so the cubic part of the energy.

### Polymorph S2

The structure (25 atoms in the primitive cell) is at rest in the potential, and its harmonic constants come from a supercell of 3100 atoms.

#### How anharmonic it is

Six supercells were drawn at each temperature from the harmonic phonons' own distribution of displacements, with zero-point motion and without modes under 0.3 THz. The measure is the rms of the force that the harmonic constants miss, over the rms of the whole force. The test's supercell is smaller than the phonons', and has harmonic constants of its own. Perturbation theory is taken here to be rough where that passes 0.4.

| T (K) | All atoms | O | F | Fe | Pd |
| --- | --- | --- | --- | --- | --- |
| 100 | 0.200 | 0.187 | 0.193 | 0.226 | 0.171 |
| 300 | 0.265 | 0.222 | 0.276 | 0.292 | 0.203 |
| 600 | 0.351 | 0.304 | 0.366 | 0.391 | 0.261 |

#### Third-order force constants

Each atom of the primitive cell was moved by ±0.03 Å along each axis, together with each atom within 5.21 Å of it, in a supercell of 175 atoms. That took 35,604 supercells. From the force F on a third atom, Φ = −[F(+,+) − F(+,−) − F(−,+) + F(−,−)]/(4h²), where h is the step. The constants were kept for the 18,439 ordered sets of three atoms, the first in the primitive cell, that all lie within that range of one another. They should not depend on the order of the three, and averaging over the orders changed them by 0.32%. They should also sum to zero over any one atom, since moving the whole crystal costs nothing. The cut-off breaks that rule slightly, and restoring it changed them by 2.12%.

#### Widths

A mode decays into two others, or merges with one, at a rate given by the golden rule, and its width is that rate over 2π. The sum runs over a mesh of 243 wave vectors, of which 122 are distinct, with tetrahedra for the conservation of energy. Natural isotopes add a width that doesn't depend on temperature. Widths here are full widths in THz, and a lifetime is τ = 1/(2π × width). These are the optical modes at Γ. The rule fails for a mode that is wider than its frequency, and overstates the isotopes' width in a flat branch. No separate long-range electric term is added to the phonons, so the splitting of longitudinal from transverse optical modes is missing at Γ and rough near it.

| Mode | THz | Width at 100 K | 300 K | 600 K | From isotopes | Lifetime at 300 K (ps) |
| --- | --- | --- | --- | --- | --- | --- |
| 4 | 1.07 | 0.0064 | 0.0248 | 0.0514 | 0.0000 | 6.41 |
| 5 | 1.52 | 0.0040 | 0.0185 | 0.0397 | 0.0001 | 8.56 |
| 6 | 1.97 | 0.0261 | 0.1031 | 0.2137 | 0.0000 | 1.54 |
| 7 | 2.05 | 0.0095 | 0.0431 | 0.0915 | 0.0001 | 3.68 |
| 8 | 2.08 | 0.0231 | 0.0931 | 0.1932 | 0.0000 | 1.71 |
| 9 | 2.55 | 0.0219 | 0.0919 | 0.1925 | 0.0001 | 1.73 |
| 10 | 2.56 | 0.0264 | 0.1098 | 0.2309 | 0.0001 | 1.45 |
| 11 | 2.92 | 0.0253 | 0.1051 | 0.2220 | 0.0000 | 1.51 |
| 12 | 2.99 | 0.0238 | 0.1019 | 0.2151 | 0.0001 | 1.56 |
| 13 | 3.27 | 0.0491 | 0.1712 | 0.3518 | 0.0000 | 0.929 |
| 14 | 3.36 | 0.0185 | 0.0739 | 0.1541 | 0.0018 | 2.10 |
| 15 | 3.49 | 0.0124 | 0.0471 | 0.0972 | 0.0030 | 3.18 |
| 16 | 3.61 | 0.0081 | 0.0304 | 0.0626 | 0.0064 | 4.33 |
| 17 | 3.71 | 0.0267 | 0.0974 | 0.2010 | 0.0014 | 1.61 |
| 18 | 3.75 | 0.0352 | 0.1415 | 0.2951 | 0.0000 | 1.12 |
| 19 | 3.98 | 0.0147 | 0.0614 | 0.1319 | 0.0014 | 2.53 |
| 20 | 4.46 | 0.0200 | 0.0719 | 0.1476 | 0.0020 | 2.15 |
| 21 | 4.58 | 0.0386 | 0.1471 | 0.3079 | 0.0000 | 1.08 |
| 22 | 4.88 | 0.0285 | 0.1104 | 0.2311 | 0.0002 | 1.44 |
| 23 | 5.02 | 0.0289 | 0.1099 | 0.2284 | 0.0007 | 1.44 |
| 24 | 5.09 | 0.1401 | 0.4155 | 0.8368 | 0.0001 | 0.383 |
| 25 | 5.18 | 0.0398 | 0.1372 | 0.2826 | 0.0026 | 1.14 |
| 26 | 5.34 | 0.0487 | 0.1964 | 0.4258 | 0.0001 | 0.810 |
| 27 | 5.69 | 0.0353 | 0.1238 | 0.2571 | 0.0004 | 1.28 |
| 28 | 5.81 | 0.0316 | 0.1118 | 0.2306 | 0.0001 | 1.42 |
| 29 | 5.86 | 0.0611 | 0.1959 | 0.3999 | 0.0002 | 0.812 |
| 30 | 6.06 | 0.0360 | 0.1370 | 0.2890 | 0.0005 | 1.16 |
| 31 | 6.24 | 0.0538 | 0.1851 | 0.3816 | 0.0002 | 0.859 |
| 32 | 6.31 | 0.0359 | 0.1522 | 0.3288 | 0.0005 | 1.04 |
| 33 | 6.48 | 0.0314 | 0.1265 | 0.2693 | 0.0006 | 1.25 |
| 34 | 6.80 | 0.0480 | 0.1633 | 0.3373 | 0.0004 | 0.973 |
| 35 | 6.91 | 0.0397 | 0.1575 | 0.3339 | 0.0005 | 1.01 |
| 36 | 6.96 | 0.0523 | 0.1808 | 0.3745 | 0.0001 | 0.880 |
| 37 | 7.17 | 0.0503 | 0.1677 | 0.3470 | 0.0003 | 0.948 |
| 38 | 7.46 | 0.0440 | 0.1284 | 0.2585 | 0.0034 | 1.21 |
| 39 | 7.55 | 0.0729 | 0.2281 | 0.4655 | 0.0002 | 0.697 |
| 40 | 7.68 | 0.0680 | 0.1895 | 0.3800 | 0.0034 | 0.825 |
| 41 | 7.75 | 0.0533 | 0.1690 | 0.3462 | 0.0000 | 0.941 |
| 42 | 8.13 | 0.0804 | 0.2436 | 0.4967 | 0.0025 | 0.647 |
| 43 | 8.52 | 0.0632 | 0.1904 | 0.3882 | 0.0000 | 0.836 |
| 44 | 8.55 | 0.0880 | 0.2630 | 0.5340 | 0.0019 | 0.601 |
| 45 | 8.64 | 0.0961 | 0.2893 | 0.5914 | 0.0002 | 0.550 |
| 46 | 8.66 | 0.1193 | 0.3929 | 0.8189 | 0.0012 | 0.404 |
| 47 | 8.92 | 0.1211 | 0.3597 | 0.7314 | 0.0003 | 0.442 |
| 48 | 9.37 | 0.1008 | 0.2954 | 0.6017 | 0.0003 | 0.538 |
| 49 | 9.43 | 0.1348 | 0.3876 | 0.7874 | 0.0002 | 0.410 |
| 50 | 10.17 | 0.1328 | 0.3717 | 0.7554 | 0.0012 | 0.427 |
| 51 | 10.35 | 0.1430 | 0.3866 | 0.7731 | 0.0015 | 0.410 |
| 52 | 10.38 | 0.1700 | 0.4653 | 0.9362 | 0.0012 | 0.341 |
| 53 | 10.54 | 0.1515 | 0.4008 | 0.8008 | 0.0011 | 0.396 |
| 54 | 11.07 | 0.1463 | 0.3935 | 0.7877 | 0.0013 | 0.403 |
| 55 | 11.27 | 0.1398 | 0.3500 | 0.6918 | 0.0021 | 0.452 |
| 56 | 12.83 | 0.1298 | 0.3828 | 0.7822 | 0.0001 | 0.416 |
| 57 | 13.24 | 0.1338 | 0.3970 | 0.8144 | 0.0004 | 0.401 |
| 58 | 13.32 | 0.0435 | 0.1234 | 0.2504 | 0.0003 | 1.29 |
| 59 | 13.49 | 0.0740 | 0.2723 | 0.5823 | 0.0020 | 0.580 |
| 60 | 13.80 | 0.1490 | 0.3979 | 0.8005 | 0.0004 | 0.400 |
| 61 | 13.95 | 0.1658 | 0.4236 | 0.8445 | 0.0002 | 0.376 |
| 62 | 14.50 | 0.1338 | 0.3052 | 0.5936 | 0.0007 | 0.520 |
| 63 | 14.84 | 0.1280 | 0.2983 | 0.5832 | 0.0020 | 0.530 |
| 64 | 14.95 | 0.1861 | 0.4374 | 0.8562 | 0.0001 | 0.364 |
| 65 | 15.12 | 0.0230 | 0.0656 | 0.1330 | 0.0077 | 2.17 |
| 66 | 15.34 | 0.0702 | 0.1601 | 0.3112 | 0.0026 | 0.978 |
| 67 | 15.69 | 0.1186 | 0.2641 | 0.5110 | 0.0016 | 0.599 |
| 68 | 15.82 | 0.1693 | 0.3707 | 0.7150 | 0.0005 | 0.429 |
| 69 | 15.89 | 0.1092 | 0.2582 | 0.5058 | 0.0006 | 0.615 |
| 70 | 16.06 | 0.1674 | 0.3703 | 0.7138 | 0.0006 | 0.429 |
| 71 | 17.67 | 0.3114 | 0.6295 | 1.1831 | 0.0000 | 0.253 |
| 72 | 18.81 | 0.5402 | 0.9643 | 1.7610 | 0.0001 | 0.165 |
| 73 | 18.90 | 0.2786 | 0.5142 | 0.9449 | 0.0040 | 0.307 |
| 74 | 19.13 | 0.3344 | 0.6001 | 1.0955 | 0.0053 | 0.263 |
| 75 | 19.96 | 0.2425 | 0.4151 | 0.7490 | 0.0000 | 0.383 |

Over the whole mesh at 300 K, with the branches numbered by frequency and the means weighted by heat capacity:

| Branch | Mean THz | Heat capacity (kJ/(m³ K)) | Mean speed (km/s) | Mean width (THz) | Particle conductivity (mW/(m K)) |
| --- | --- | --- | --- | --- | --- |
| 1 | 1.39 | 38.5 | 1.319 | 0.0317 | 281.1 |
| 2 | 1.62 | 38.4 | 1.534 | 0.0317 | 290.9 |
| 3 | 1.85 | 38.3 | 1.437 | 0.0388 | 195.8 |
| 4 | 2.02 | 38.4 | 1.370 | 0.0430 | 130.8 |
| 5 | 2.24 | 38.4 | 1.220 | 0.0550 | 80.2 |
| 6 | 2.46 | 38.3 | 1.185 | 0.0576 | 67.4 |
| 7 | 2.63 | 38.2 | 1.090 | 0.0661 | 49.1 |
| 8 | 2.79 | 38.1 | 1.046 | 0.0757 | 37.4 |
| 9 | 2.95 | 38.1 | 0.958 | 0.0764 | 31.7 |
| 10 | 3.09 | 38.0 | 0.939 | 0.0797 | 27.9 |
| 11 | 3.24 | 37.9 | 0.867 | 0.0806 | 24.3 |
| 12 | 3.38 | 37.9 | 0.733 | 0.0749 | 18.2 |
| 13 | 3.51 | 37.8 | 0.715 | 0.0747 | 18.9 |
| 14 | 3.63 | 37.7 | 0.704 | 0.0753 | 15.9 |
| 15 | 3.75 | 37.6 | 0.788 | 0.0855 | 18.0 |
| 16 | 3.87 | 37.6 | 0.766 | 0.0895 | 16.5 |
| 17 | 4.00 | 37.5 | 0.883 | 0.0968 | 19.7 |
| 18 | 4.14 | 37.4 | 0.878 | 0.1025 | 17.4 |
| 19 | 4.30 | 37.3 | 0.905 | 0.1084 | 17.9 |
| 20 | 4.50 | 37.2 | 0.717 | 0.1045 | 11.7 |
| 21 | 4.66 | 37.0 | 0.696 | 0.1203 | 10.6 |
| 22 | 4.83 | 36.9 | 0.749 | 0.1315 | 12.4 |
| 23 | 4.96 | 36.8 | 0.662 | 0.1437 | 8.2 |
| 24 | 5.10 | 36.7 | 0.702 | 0.1418 | 9.5 |
| 25 | 5.23 | 36.6 | 0.719 | 0.1569 | 8.6 |
| 26 | 5.40 | 36.5 | 0.763 | 0.1513 | 10.8 |
| 27 | 5.55 | 36.3 | 0.637 | 0.1440 | 7.0 |
| 28 | 5.68 | 36.2 | 0.676 | 0.1436 | 7.7 |
| 29 | 5.81 | 36.1 | 0.673 | 0.1478 | 7.2 |
| 30 | 5.95 | 36.0 | 0.729 | 0.1475 | 8.2 |
| 31 | 6.07 | 35.9 | 0.690 | 0.1554 | 6.8 |
| 32 | 6.20 | 35.8 | 0.683 | 0.1554 | 6.6 |
| 33 | 6.34 | 35.6 | 0.700 | 0.1586 | 7.0 |
| 34 | 6.47 | 35.5 | 0.743 | 0.1611 | 7.7 |
| 35 | 6.58 | 35.4 | 0.702 | 0.1635 | 6.8 |
| 36 | 6.70 | 35.3 | 0.707 | 0.1701 | 6.7 |
| 37 | 6.83 | 35.1 | 0.776 | 0.1729 | 7.9 |
| 38 | 7.00 | 35.0 | 0.836 | 0.1675 | 9.2 |
| 39 | 7.14 | 34.8 | 0.836 | 0.1747 | 8.6 |
| 40 | 7.30 | 34.7 | 0.831 | 0.1864 | 7.9 |
| 41 | 7.43 | 34.5 | 0.848 | 0.2043 | 7.5 |
| 42 | 7.61 | 34.3 | 1.077 | 0.2247 | 10.9 |
| 43 | 7.86 | 34.0 | 1.202 | 0.2427 | 12.2 |
| 44 | 8.11 | 33.8 | 1.034 | 0.2475 | 9.0 |
| 45 | 8.40 | 33.4 | 0.817 | 0.2642 | 5.6 |
| 46 | 8.58 | 33.2 | 0.906 | 0.2920 | 6.6 |
| 47 | 8.89 | 32.9 | 1.133 | 0.3497 | 8.3 |
| 48 | 9.26 | 32.4 | 1.778 | 0.3439 | 19.5 |
| 49 | 9.90 | 31.6 | 1.188 | 0.3830 | 8.8 |
| 50 | 10.24 | 31.2 | 1.365 | 0.3726 | 11.6 |
| 51 | 10.52 | 30.8 | 1.523 | 0.3791 | 15.3 |
| 52 | 10.98 | 30.2 | 1.750 | 0.3851 | 16.3 |
| 53 | 11.27 | 29.8 | 1.287 | 0.3909 | 8.9 |
| 54 | 11.53 | 29.4 | 0.902 | 0.4024 | 3.8 |
| 55 | 11.89 | 28.9 | 1.244 | 0.4007 | 7.0 |
| 56 | 12.84 | 27.6 | 0.254 | 0.3346 | 0.3 |
| 57 | 13.40 | 26.8 | 0.533 | 0.4027 | 1.3 |
| 58 | 13.72 | 26.3 | 0.643 | 0.2034 | 4.5 |
| 59 | 13.85 | 26.2 | 0.653 | 0.2727 | 4.1 |
| 60 | 13.99 | 26.0 | 0.688 | 0.2845 | 3.4 |
| 61 | 14.28 | 25.6 | 0.795 | 0.3463 | 2.9 |
| 62 | 14.55 | 25.2 | 0.690 | 0.3339 | 2.4 |
| 63 | 14.75 | 24.9 | 0.619 | 0.2260 | 2.8 |
| 64 | 14.93 | 24.6 | 0.630 | 0.1835 | 3.3 |
| 65 | 15.12 | 24.3 | 0.589 | 0.2386 | 2.2 |
| 66 | 15.32 | 24.1 | 0.661 | 0.3202 | 2.0 |
| 67 | 15.51 | 23.8 | 0.411 | 0.3148 | 0.8 |
| 68 | 15.67 | 23.6 | 0.362 | 0.3298 | 0.6 |
| 69 | 15.87 | 23.3 | 0.435 | 0.3711 | 0.8 |
| 70 | 16.01 | 23.1 | 0.302 | 0.3765 | 0.4 |
| 71 | 17.94 | 20.4 | 0.472 | 0.7115 | 0.4 |
| 72 | 18.55 | 19.5 | 0.613 | 0.7341 | 0.7 |
| 73 | 18.81 | 19.2 | 0.555 | 0.7086 | 0.5 |
| 74 | 19.18 | 18.7 | 0.259 | 0.5303 | 0.2 |
| 75 | 19.67 | 18.0 | 0.482 | 0.4162 | 0.6 |

The heat capacity comes to 2.43 MJ/(m³ K), and the last column to 1.72 W/(m K). The mean mode moves at 0.87 km/s and has a width of 0.20 THz, against a mean spacing between branches of 19.95/75 = 0.27 THz. Weighted by the particle conductivity, the median speed is 1.76 km/s, the median lifetime 3.9 ps and the median mean free path 6.2 nm.

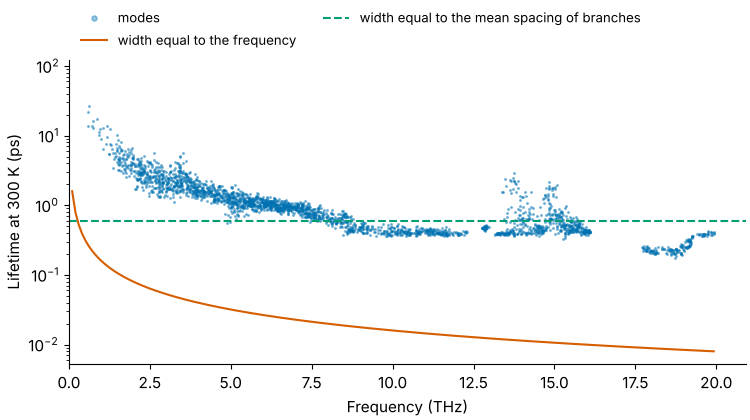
The lifetimes at 300 K of 2,500 modes of S2, picked at random from the mesh's distinct wave vectors. Modes below the dashed line overlap their neighbours, as do some above it where branches crowd. Below the solid line a mode would hardly oscillate, and none of those drawn lies there.

#### The conductivity

Conductivities are in W/(m K). x, y and z are the Cartesian axes in which the conventional cell's unit vectors are a = (1.000, −0.005, 0.004), b = (0.465, 0.885, −0.004), c = (0.078, −0.026, 0.997).

| T (K) | xx | yy | zz | yz | xz | xy | Mean as particles | Mean between branches | Mean in total | Width ÷ frequency, capped at 100%, mean by heat capacity |
| --- | --- | --- | --- | --- | --- | --- | --- | --- | --- | --- |
| 50 | 21.659 | 17.803 | 6.782 | 0.516 | −0.361 | 3.364 | 15.380 | 0.035 | 15.415 | 0.2% |
| 100 | 8.000 | 6.678 | 2.824 | 0.268 | −0.011 | 1.109 | 5.660 | 0.174 | 5.834 | 0.7% |
| 150 | 5.181 | 4.383 | 2.020 | 0.231 | 0.091 | 0.689 | 3.545 | 0.317 | 3.862 | 1.2% |
| 200 | 3.998 | 3.418 | 1.689 | 0.216 | 0.132 | 0.519 | 2.610 | 0.425 | 3.035 | 1.7% |
| 300 | 2.921 | 2.537 | 1.389 | 0.193 | 0.150 | 0.361 | 1.722 | 0.561 | 2.282 | 2.6% |
| 400 | 2.408 | 2.117 | 1.248 | 0.175 | 0.147 | 0.282 | 1.288 | 0.636 | 1.924 | 3.5% |
| 500 | 2.104 | 1.870 | 1.164 | 0.160 | 0.139 | 0.233 | 1.029 | 0.683 | 1.712 | 4.4% |
| 600 | 1.901 | 1.705 | 1.109 | 0.148 | 0.130 | 0.200 | 0.857 | 0.714 | 1.572 | 5.3% |
| 750 | 1.696 | 1.539 | 1.054 | 0.134 | 0.119 | 0.166 | 0.686 | 0.744 | 1.430 | 6.7% |
| 900 | 1.557 | 1.427 | 1.017 | 0.123 | 0.109 | 0.143 | 0.571 | 0.762 | 1.334 | 8.0% |

At 300 K the principal values are 1.35, 2.33 and 3.17, and the terms between branches give 25% of the mean. From 300 to 600 K the mean goes as T to the power −0.54, where particles with a classical heat capacity would give −1. The value at 50 K hangs on few modes, and is the least sure.

With the heat capacity C, the mean conductivity gives the diffusivity κ/C, which sets how fast a change of temperature spreads, and the effusivity √(κC), which sets how much heat a surface takes up.

| T (K) | κ (W/(m K)) | C (MJ/(m³ K)) | Diffusivity (mm²/s) | Effusivity (W √s/(m² K)) |
| --- | --- | --- | --- | --- |
| 100 | 5.83 | 1.22 | 4.79 | 2660 |
| 300 | 2.28 | 2.43 | 0.940 | 2350 |
| 600 | 1.57 | 2.77 | 0.568 | 2090 |

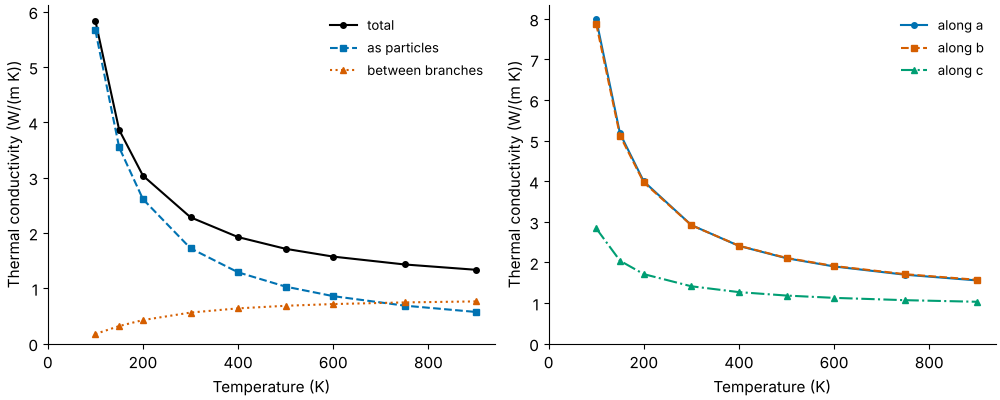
The lattice's thermal conductivity of S2, from the first run (on a mesh, with Lorentzian lines), as the mean over directions with its two parts (left), and in total along the conventional cell's axes (right).

#### Which phonons carry it

| Frequency (THz) | Particle conductivity at 300 K (mW/(m K)) |
| --- | --- |
| 0.00 to 1.00 | 319.4 |
| 1.00 to 2.00 | 559.4 |
| 2.00 to 2.99 | 273.8 |
| 2.99 to 3.99 | 158.8 |
| 3.99 to 4.99 | 88.4 |
| 4.99 to 5.99 | 59.8 |
| 5.99 to 6.99 | 57.1 |
| 6.99 to 7.98 | 47.1 |
| 7.98 to 8.98 | 29.9 |
| 8.98 to 9.98 | 29.4 |
| 9.98 to 10.98 | 39.8 |
| 10.98 to 11.97 | 22.5 |
| 11.97 to 12.97 | 2.5 |
| 12.97 to 13.97 | 10.1 |
| 13.97 to 14.97 | 13.7 |
| 14.97 to 15.97 | 7.5 |
| 15.97 to 16.96 | 0.3 |
| 16.96 to 17.96 | 0.3 |
| 17.96 to 18.96 | 1.3 |
| 18.96 to 19.96 | 0.8 |

| Mean free path up to (nm) | Share of the particle conductivity |
| --- | --- |
| 0.24 | 0.4% |
| 0.48 | 2.2% |
| 0.96 | 10.5% |
| 1.9 | 25.9% |
| 3.9 | 38.9% |
| 7.7 | 54.2% |
| 15 | 69.7% |
| 31 | 83.3% |
| 62 | 96.4% |

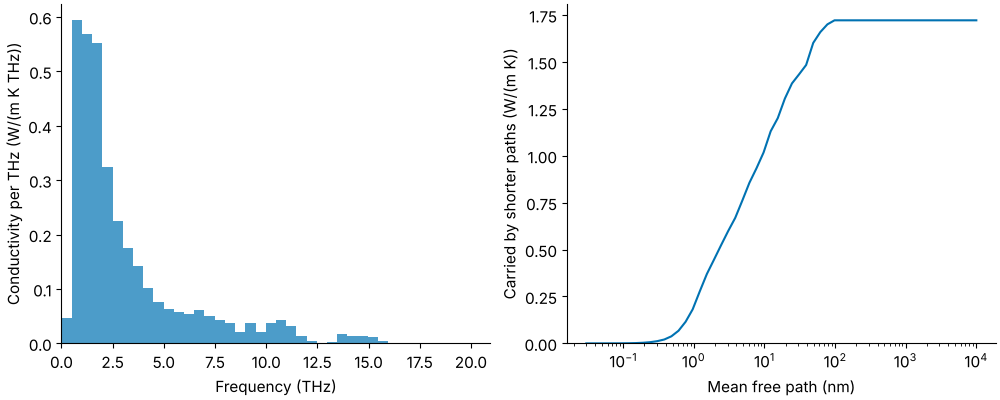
Which phonons of S2 carry the particle part of the conductivity at 300 K, by frequency (left) and accumulated over mean free path (right). Half of it comes from under 2.0 THz, and half from paths shorter than 6.2 nm.

Walls a distance L apart add a rate of about v/L to each mode. This is the mean conductivity with them, taking the terms between branches as unchanged, beside that of an isotopically pure crystal.

| T (K) | Large crystal | L = 10 nm | L = 30 nm | L = 100 nm | L = 1,000 nm | No isotopes |
| --- | --- | --- | --- | --- | --- | --- |
| 100 | 5.83 | 1.74 | 2.79 | 4.02 | 5.48 | 5.90 |
| 300 | 2.28 | 1.56 | 1.86 | 2.09 | 2.26 | 2.29 |
| 600 | 1.57 | 1.32 | 1.44 | 1.52 | 1.57 | 1.57 |

#### Convergence

At 300 K, as means over directions in W/(m K):

| Run | Wave vectors | Range of the constants (Å) | As particles | Between branches | Total |
| --- | --- | --- | --- | --- | --- |
| Main | 243 | 5.21 | 1.722 | 0.561 | 2.282 |
| Coarser mesh | 98 | 5.21 | 1.608 | 0.572 | 2.181 |
| Coarser mesh and shorter range | 98 | 4.28 | 1.492 | 0.582 | 2.075 |

The runs' differences give an error bar on the mean at 300 K. Where the finer mesh gives more, what a mesh misses is taken to go as its spacing.

| Source | Arithmetic | Change (W/(m K)) |
| --- | --- | --- |
| Mesh, carried on to an endless one | (2.282 − 2.181)/(∛(243/98) − 1) | 0.286 |
| Range of the constants | 2.075 − 2.181 | −0.106 |

The root of the sum of their squares is 0.305 W/(m K).

A finite mesh misses the longest sound waves, and relaxation times treat collisions that keep the crystal momentum as if they resisted the flow. Both tend to make the value too low, and leaving out four-phonon scattering and defects makes it too high.

### The polymorph's values

At 300 K the mean is 2.3 ± 0.3 W/(m K). That bar is the mean's alone, and covers the mesh and the range of the third-order constants, but those constants weren't tested against DFT for S2. It doesn't cover the harmonic supercell's size, four-phonon scattering, the shift of frequencies with temperature or defects, which may matter more.

At 300 K S2 conducts 2.92, 2.92 and 1.41 W/(m K) along its conventional axes a, b and c. Half of its particle part comes from mean free paths under 6.2 nm, and grains of 30 nm would bring the mean down to 1.86 W/(m K).

This is the lattice's part alone. If it is a metal, as in the DFT that relaxed it, the electrons carry heat too and scatter the phonons, and both are left out. The potential has no spins, so magnetic order, its heat capacity and its coupling to the lattice are left out. No separate long-range electric term is added to the phonons, so the splitting of longitudinal from transverse optical modes is missing at Γ and rough near it. The values are for a perfect crystal, and assume that the phase survives at each temperature.



## Powder patterns and thermal motion of polymorph S2

DFT here is VASP in r²SCAN+rVV10.

The phonons here are calculated in the learned interatomic potential that was used for the structure search.

A powder pattern is how a laboratory would recognise the phase. The lines' places follow from the cell by Bragg's law, λ = 2d sin θ, and their strengths from the structure factor F = Σ f·exp(−2π² g·U·g)·exp(2πi g·r), summed over the atoms. Here g is the reciprocal vector of length 1/d, r an atom's place, U its tensor of mean square displacements, and f its scattering strength. For X-rays f starts at the atomic number and falls with sin θ/λ, and for neutrons it's a fixed length, which doesn't grow with the atomic number. Both come from standard tables for neutral, natural atoms. The wavelength is set to λ = 1.5406 Å (copper Kα₁) throughout.

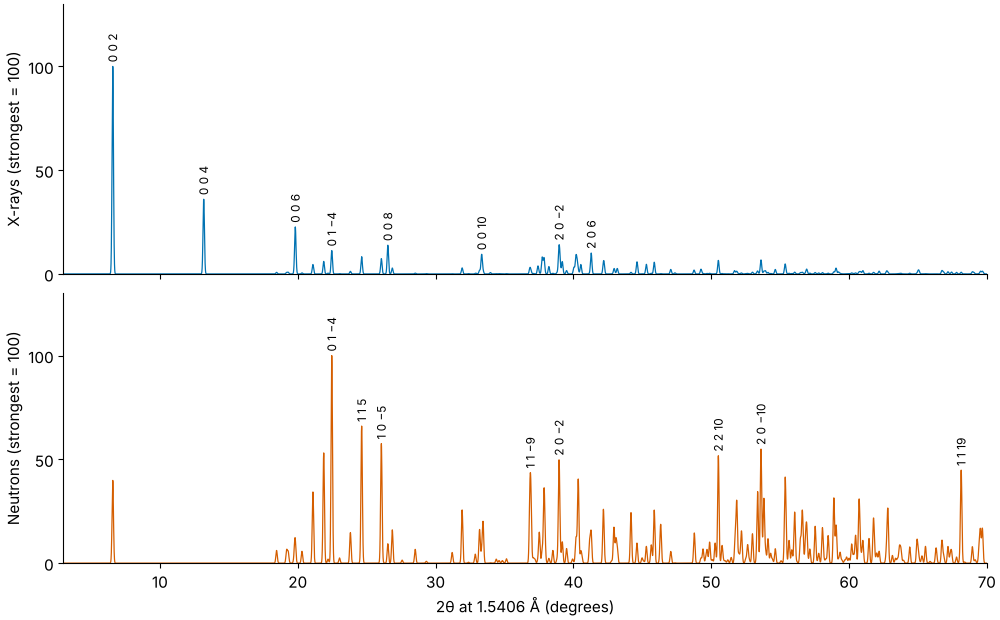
The calculated powder pattern of S2, for X-rays (top) and neutrons (bottom). Lines are given a full width of 0.12°, and some strong peaks are labelled, in the conventional cell of S2, by the reflection that adds the most at their top.

### Polymorph S2

DFT's static cell, in P-1, has a = 5.371, b = 5.399 and c = 26.671 Å, with α = 89.0°, β = 85.5° and γ = 62.1°. The thermal strain comes from the learned potential's phonons in twelve strained cells. To first order it is the elastic compliance times Σ E·γ/V, where E is a mode's energy with its zero-point part, γ its Grüneisen tensor and V the volume. At 300 K that gives 0.41%, 0.31% and 1.08% along a, b and c. The cell then has a = 5.393, b = 5.416 and c = 26.960 Å, with α = 89.0°, β = 85.0° and γ = 62.5°, which is 2.1% larger in volume. The fractional coordinates are left as DFT's.

#### Thermal motion

An atom of mass m has U = Σ E·e·e*/(m·ω²), averaged over the mesh's wave vectors and summed over the branches, where E is a mode's energy with its zero-point part and e the atom's part of its eigenvector. These come from the learned potential's harmonic phonons, on a mesh of 12×12×4. A finite mesh misses a little of the longest waves' motion. At 300 K the distinct sites have the following, in Å², with B = 8π²U for the mean.

| Element and Wyckoff letter | x | y | z | Least U | Middle | Greatest | Mean U | B |
| --- | --- | --- | --- | --- | --- | --- | --- | --- |
| O i | 0.5567 | 0.3290 | 0.7977 | 0.0073 | 0.0088 | 0.0112 | 0.0091 | 0.72 |
| O i | 0.0548 | 0.3294 | 0.2975 | 0.0073 | 0.0088 | 0.0112 | 0.0091 | 0.72 |
| F i | 0.9268 | 0.2476 | 0.9419 | 0.0074 | 0.0159 | 0.0210 | 0.0148 | 1.17 |
| F i | 0.4513 | 0.7231 | 0.4629 | 0.0060 | 0.0169 | 0.0225 | 0.0152 | 1.20 |
| F i | 0.4263 | 0.2476 | 0.4418 | 0.0074 | 0.0159 | 0.0210 | 0.0148 | 1.17 |
| F i | 0.0591 | 0.4357 | 0.6081 | 0.0065 | 0.0215 | 0.0235 | 0.0172 | 1.35 |
| F i | 0.0492 | 0.2759 | 0.0373 | 0.0060 | 0.0169 | 0.0225 | 0.0152 | 1.20 |
| F i | 0.4415 | 0.5641 | 0.8921 | 0.0065 | 0.0215 | 0.0235 | 0.0172 | 1.35 |
| F i | 0.0335 | 0.0311 | 0.4037 | 0.0077 | 0.0200 | 0.0310 | 0.0196 | 1.55 |
| F i | 0.5451 | 0.4359 | 0.6347 | 0.0079 | 0.0171 | 0.0227 | 0.0159 | 1.26 |
| F i | 0.5917 | 0.2108 | 0.0170 | 0.0070 | 0.0181 | 0.0231 | 0.0161 | 1.27 |
| F i | 0.5347 | 0.0312 | 0.9039 | 0.0077 | 0.0200 | 0.0310 | 0.0196 | 1.55 |
| F i | 0.2530 | 0.9561 | 0.6758 | 0.0085 | 0.0126 | 0.0259 | 0.0157 | 1.24 |
| F i | 0.0462 | 0.4352 | 0.1348 | 0.0079 | 0.0171 | 0.0227 | 0.0159 | 1.26 |
| F i | 0.9096 | 0.7878 | 0.4830 | 0.0070 | 0.0181 | 0.0231 | 0.0161 | 1.27 |
| F i | 0.7521 | 0.9562 | 0.1757 | 0.0085 | 0.0126 | 0.0259 | 0.0157 | 1.24 |
| Fe i | 0.6524 | 0.6895 | 0.1429 | 0.0069 | 0.0072 | 0.0089 | 0.0076 | 0.60 |
| Fe i | 0.1516 | 0.6907 | 0.6429 | 0.0069 | 0.0072 | 0.0089 | 0.0076 | 0.60 |
| Fe i | 0.3056 | 0.3551 | 0.0726 | 0.0059 | 0.0070 | 0.0078 | 0.0069 | 0.55 |
| Fe f | 0.5006 | 0.9993 | 0.5000 | 0.0057 | 0.0066 | 0.0075 | 0.0066 | 0.52 |
| Fe i | 0.8048 | 0.3561 | 0.5726 | 0.0059 | 0.0070 | 0.0078 | 0.0069 | 0.55 |
| Fe a | 0.0012 | 0.9991 | 0.0001 | 0.0057 | 0.0066 | 0.0075 | 0.0066 | 0.52 |
| Pd i | 0.2509 | 0.4998 | 0.7501 | 0.0052 | 0.0069 | 0.0103 | 0.0075 | 0.59 |
| Pd i | 0.2491 | 0.0002 | 0.2499 | 0.0054 | 0.0066 | 0.0101 | 0.0074 | 0.58 |
| Pd i | 0.7509 | 0.4998 | 0.7501 | 0.0051 | 0.0070 | 0.0105 | 0.0075 | 0.59 |
| Pd i | 0.7492 | 0.0000 | 0.2500 | 0.0046 | 0.0071 | 0.0099 | 0.0072 | 0.57 |

| T (K) | Mean U of O | Mean U of F | Mean U of Fe | Mean U of Pd |
| --- | --- | --- | --- | --- |
| 0 | 0.0029 | 0.0046 | 0.0016 | 0.0013 |
| 100 | 0.0043 | 0.0069 | 0.0029 | 0.0028 |
| 200 | 0.0066 | 0.0114 | 0.0049 | 0.0050 |
| 300 | 0.0091 | 0.0163 | 0.0071 | 0.0074 |
| 400 | 0.0117 | 0.0214 | 0.0094 | 0.0098 |
| 600 | 0.0170 | 0.0316 | 0.0139 | 0.0146 |
| 900 | 0.0252 | 0.0472 | 0.0208 | 0.0218 |

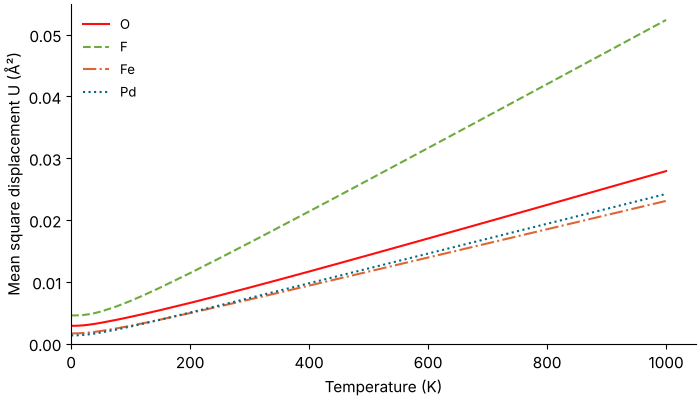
The harmonic mean square displacement along one direction in S2, averaged over directions and over each element's atoms. What remains at 0 K is zero-point motion.

#### The strongest X-ray line, worked through

For 0 0 2, d = 13.4242 Å, so 2θ = 6.58° and sin θ/λ = 0.0372 per Å. Each element's sum is over its atoms in the calculated cell of 50, and holds their phases and thermal factors.

| Element | f (electrons) | Sum, real part | Imaginary part |
| --- | --- | --- | --- |
| O | 7.89 | 3.289 | −0.286 |
| F | 8.90 | −9.797 | 0.847 |
| Fe | 25.60 | −3.543 | 0.307 |
| Pd | 45.57 | 7.961 | −0.692 |

Adding f times each sum gives |F| = 211.7 electrons. The line's strength is |F|² times the number of equivalent reflections, 2, times the Lorentz and polarisation factor (1 + cos²2θ)/(sin²θ·cos θ) = 604.4. Neutrons have the same form without the factor 1 + cos²2θ.

#### Lines

From 2θ = 3.1° to 70°, 203 distinct reflections reach 1% of the strongest for X-rays or for neutrons. These are the 150 strongest. Reflections that overlap are listed apart.

| h k l | d (Å) | 2θ (°) | Equivalents | X-ray F (electrons) | X-ray strength (strongest = 100) | Neutron F (fm) | Neutron strength (strongest = 100) |
| --- | --- | --- | --- | --- | --- | --- | --- |
| 0 0 2 | 13.4242 | 6.58 | 2 | 211.7 | 100.0 | 22.8 | 39.9 |
| 0 0 4 | 6.7121 | 13.18 | 2 | 255.8 | 36.0 | 1.6 | 0.1 |
| 0 1 0 | 4.8013 | 18.46 | 2 | 52.6 | 0.8 | 24.9 | 6.1 |
| 1 0 −1 | 4.6200 | 19.20 | 2 | 52.5 | 0.7 | 25.9 | 6.2 |
| 1 1 1 | 4.5930 | 19.31 | 2 | 55.9 | 0.8 | 24.2 | 5.3 |
| 0 1 2 | 4.4843 | 19.78 | 2 | 51.8 | 0.6 | 26.2 | 5.9 |
| 0 0 6 | 4.4747 | 19.82 | 2 | 305.0 | 22.2 | 29.2 | 7.3 |
| 1 0 3 | 4.3695 | 20.31 | 2 | 47.6 | 0.5 | 26.3 | 5.7 |
| 1 1 3 | 4.2065 | 21.10 | 2 | 147.4 | 4.6 | 67.0 | 34.3 |
| 1 0 −3 | 4.0577 | 21.89 | 2 | 176.5 | 6.1 | 86.4 | 53.1 |
| 0 1 −4 | 3.9536 | 22.47 | 2 | 247.5 | 11.3 | 121.6 | 100.0 |
| 0 1 4 | 3.8583 | 23.03 | 2 | 29.0 | 0.1 | 19.7 | 2.5 |
| 1 0 5 | 3.7323 | 23.82 | 2 | 87.7 | 1.3 | 49.4 | 14.7 |
| 1 1 5 | 3.6102 | 24.64 | 2 | 234.0 | 8.3 | 108.0 | 66.1 |
| 1 0 −5 | 3.4156 | 26.07 | 2 | 234.2 | 7.4 | 106.5 | 57.7 |
| 0 0 8 | 3.3561 | 26.54 | 2 | 326.8 | 13.9 | 43.7 | 9.4 |
| 0 1 −6 | 3.3164 | 26.86 | 2 | 150.3 | 2.9 | 57.9 | 16.1 |
| 1 0 7 | 3.1266 | 28.53 | 2 | 59.0 | 0.4 | 39.4 | 6.7 |
| 1 1 −7 | 2.8637 | 31.21 | 2 | 25.4 | 0.1 | 36.0 | 4.7 |
| 1 −1 1 | 2.8007 | 31.93 | 2 | 183.3 | 2.9 | 86.1 | 25.7 |
| 1 −1 3 | 2.7217 | 32.88 | 2 | 32.5 | 0.1 | 36.1 | 4.3 |
| 1 2 1 | 2.6968 | 33.19 | 2 | 145.4 | 1.7 | 70.9 | 16.2 |
| 0 0 10 | 2.6848 | 33.35 | 2 | 313.0 | 7.8 | 39.4 | 5.0 |
| 2 1 2 | 2.6769 | 33.45 | 2 | 129.3 | 1.3 | 78.1 | 19.4 |
| 1 1 −9 | 2.4374 | 36.85 | 2 | 201.5 | 2.6 | 99.3 | 26.2 |
| 1 2 5 | 2.4367 | 36.86 | 2 | 29.1 | 0.1 | 33.1 | 2.9 |
| 1 0 −9 | 2.4327 | 36.92 | 2 | 141.2 | 1.3 | 102.1 | 27.6 |
| 0 2 0 | 2.4006 | 37.43 | 2 | 248.3 | 3.8 | 23.5 | 1.4 |
| 2 1 6 | 2.3946 | 37.53 | 2 | 74.5 | 0.3 | 72.3 | 13.4 |
| 2 0 2 | 2.3819 | 37.74 | 2 | 274.8 | 4.6 | 44.4 | 5.0 |
| 2 0 0 | 2.3817 | 37.74 | 2 | 234.4 | 3.3 | 20.0 | 1.0 |
| 0 2 −2 | 2.3738 | 37.87 | 2 | 354.3 | 7.6 | 113.4 | 32.5 |
| 0 1 −10 | 2.3695 | 37.94 | 2 | 62.3 | 0.2 | 59.0 | 8.8 |
| 0 2 2 | 2.3527 | 38.22 | 2 | 245.8 | 3.6 | 30.4 | 2.3 |
| 1 −1 7 | 2.3356 | 38.51 | 2 | 72.6 | 0.3 | 50.0 | 6.1 |
| 2 0 4 | 2.3104 | 38.95 | 2 | 197.1 | 2.2 | 32.5 | 2.5 |
| 2 0 −2 | 2.3100 | 38.96 | 2 | 406.1 | 9.3 | 134.6 | 43.5 |
| 2 2 0 | 2.3061 | 39.03 | 2 | 312.2 | 5.5 | 60.2 | 8.7 |
| 2 2 2 | 2.2965 | 39.20 | 2 | 326.1 | 5.9 | 65.7 | 10.2 |
| 0 2 −4 | 2.2791 | 39.51 | 2 | 171.7 | 1.6 | 54.9 | 7.0 |
| 2 2 −2 | 2.2498 | 40.04 | 2 | 243.1 | 3.1 | 9.6 | 0.2 |
| 0 2 4 | 2.2422 | 40.19 | 2 | 387.3 | 7.9 | 70.2 | 11.2 |
| 0 0 12 | 2.2374 | 40.28 | 2 | 314.2 | 5.2 | 46.6 | 4.9 |
| 1 2 7 | 2.2331 | 40.36 | 2 | 161.2 | 1.4 | 131.6 | 39.0 |
| 2 2 4 | 2.2234 | 40.54 | 2 | 296.0 | 4.5 | 47.6 | 5.1 |
| 2 1 −6 | 2.2193 | 40.62 | 2 | 29.0 | 0.0 | 33.6 | 2.5 |
| 2 1 8 | 2.1902 | 41.18 | 2 | 61.8 | 0.2 | 59.7 | 7.7 |
| 2 0 6 | 2.1848 | 41.29 | 2 | 377.5 | 7.1 | 81.0 | 14.2 |
| 2 0 −4 | 2.1841 | 41.30 | 2 | 246.9 | 3.0 | 14.3 | 0.4 |
| 2 2 −4 | 2.1409 | 42.18 | 2 | 261.6 | 3.2 | 107.0 | 23.9 |
| 0 2 −6 | 2.1385 | 42.23 | 2 | 290.9 | 4.0 | 39.0 | 3.2 |
| 1 1 −11 | 2.1045 | 42.94 | 2 | 137.0 | 0.9 | 91.4 | 16.9 |
| 1 0 −11 | 2.0977 | 43.09 | 2 | 67.4 | 0.2 | 73.8 | 10.9 |
| 0 2 6 | 2.0931 | 43.19 | 2 | 240.5 | 2.6 | 58.2 | 6.8 |
| 0 1 −12 | 2.0483 | 44.18 | 2 | 134.6 | 0.8 | 112.6 | 24.3 |
| 2 0 8 | 2.0295 | 44.61 | 2 | 287.1 | 3.4 | 68.6 | 8.9 |
| 2 0 −6 | 2.0288 | 44.63 | 2 | 243.5 | 2.5 | 20.6 | 0.8 |
| 2 1 −8 | 2.0135 | 44.99 | 2 | 45.6 | 0.1 | 36.7 | 2.5 |
| 2 2 −6 | 2.0004 | 45.30 | 2 | 339.5 | 4.7 | 66.3 | 8.1 |
| 2 1 10 | 1.9856 | 45.65 | 2 | 90.7 | 0.3 | 68.8 | 8.6 |
| 0 2 −8 | 1.9768 | 45.87 | 2 | 379.6 | 5.6 | 118.9 | 25.4 |
| 1 0 13 | 1.9596 | 46.29 | 2 | 23.4 | 0.0 | 42.2 | 3.2 |
| 2 2 8 | 1.9577 | 46.34 | 2 | 60.7 | 0.1 | 96.9 | 16.6 |
| 0 2 8 | 1.9291 | 47.07 | 2 | 242.0 | 2.2 | 56.6 | 5.5 |
| 2 0 −8 | 1.8655 | 48.78 | 2 | 54.6 | 0.1 | 91.3 | 13.5 |
| 1 1 −13 | 1.8431 | 49.41 | 2 | 82.0 | 0.2 | 65.5 | 6.8 |
| 1 −2 1 | 1.8329 | 49.70 | 2 | 85.9 | 0.2 | 61.6 | 6.0 |
| 2 −1 2 | 1.8266 | 49.89 | 2 | 96.8 | 0.3 | 80.3 | 10.1 |
| 0 2 −10 | 1.8130 | 50.29 | 2 | 49.6 | 0.1 | 79.3 | 9.7 |
| 2 2 10 | 1.8051 | 50.52 | 2 | 455.6 | 6.5 | 184.0 | 51.8 |
| 2 1 12 | 1.7963 | 50.79 | 2 | 67.0 | 0.1 | 50.0 | 3.8 |
| 2 −1 4 | 1.7961 | 50.79 | 2 | 46.2 | 0.1 | 55.1 | 4.6 |
| −1 2 3 | 1.7746 | 51.45 | 2 | 25.4 | 0.0 | 43.0 | 2.7 |
| 0 1 14 | 1.7653 | 51.74 | 2 | 99.4 | 0.3 | 90.6 | 12.1 |
| 1 −2 5 | 1.7618 | 51.86 | 2 | 207.8 | 1.3 | 141.1 | 29.2 |
| 1 3 −3 | 1.7508 | 52.20 | 2 | 114.9 | 0.4 | 98.8 | 14.1 |
| 2 −1 6 | 1.7372 | 52.64 | 2 | 95.1 | 0.3 | 77.6 | 8.6 |
| −2 1 4 | 1.7265 | 53.00 | 2 | 171.2 | 0.8 | 97.7 | 13.5 |
| 2 3 4 | 1.7152 | 53.37 | 2 | 221.2 | 1.4 | 156.0 | 34.0 |
| 3 1 −3 | 1.7087 | 53.59 | 2 | 133.1 | 0.5 | 84.1 | 9.8 |
| 2 0 12 | 1.7084 | 53.60 | 2 | 254.6 | 1.8 | 79.4 | 8.8 |
| 2 0 −10 | 1.7078 | 53.62 | 2 | 411.3 | 4.7 | 165.3 | 37.9 |
| −1 2 5 | 1.7047 | 53.73 | 2 | 26.4 | 0.0 | 43.2 | 2.6 |
| 3 2 5 | 1.7018 | 53.83 | 2 | 214.9 | 1.3 | 148.8 | 30.5 |
| 1 3 5 | 1.6979 | 53.96 | 2 | 56.3 | 0.1 | 49.1 | 3.3 |
| 1 3 −5 | 1.6932 | 54.12 | 2 | 167.2 | 0.8 | 92.8 | 11.8 |
| 1 −2 7 | 1.6877 | 54.31 | 2 | 94.4 | 0.2 | 58.6 | 4.7 |
| 0 0 16 | 1.6780 | 54.65 | 2 | 286.3 | 2.2 | 71.9 | 6.9 |
| 1 2 13 | 1.6588 | 55.34 | 2 | 148.2 | 0.6 | 82.0 | 8.9 |
| 0 2 −12 | 1.6582 | 55.36 | 2 | 301.2 | 2.3 | 101.8 | 13.6 |
| 2 −1 8 | 1.6579 | 55.37 | 2 | 107.9 | 0.3 | 87.4 | 10.1 |
| 2 2 12 | 1.6576 | 55.38 | 2 | 251.9 | 1.6 | 65.0 | 5.6 |
| 2 3 6 | 1.6564 | 55.43 | 2 | 115.9 | 0.3 | 84.2 | 9.3 |
| 2 1 −12 | 1.6503 | 55.65 | 2 | 114.7 | 0.3 | 91.5 | 10.9 |
| −2 1 6 | 1.6449 | 55.85 | 2 | 87.7 | 0.2 | 70.3 | 6.4 |
| 3 2 7 | 1.6400 | 56.03 | 2 | 90.2 | 0.2 | 82.1 | 8.7 |
| 3 1 −5 | 1.6390 | 56.07 | 2 | 168.0 | 0.7 | 115.9 | 17.4 |
| 2 1 14 | 1.6281 | 56.48 | 2 | 163.6 | 0.7 | 92.7 | 11.0 |
| 1 2 −13 | 1.6246 | 56.61 | 2 | 171.0 | 0.7 | 132.1 | 22.2 |
| 1 3 7 | 1.6227 | 56.68 | 2 | 87.9 | 0.2 | 65.6 | 5.5 |
| −1 2 7 | 1.6184 | 56.84 | 2 | 114.7 | 0.3 | 85.2 | 9.2 |
| 1 3 −7 | 1.6169 | 56.90 | 2 | 72.5 | 0.1 | 52.1 | 3.4 |
| 0 2 12 | 1.6161 | 56.93 | 2 | 297.6 | 2.1 | 101.8 | 13.1 |
| −1 1 13 | 1.6103 | 57.16 | 2 | 133.1 | 0.4 | 73.8 | 6.8 |
| 0 3 0 | 1.6004 | 57.54 | 2 | 168.3 | 0.7 | 116.6 | 16.9 |
| 0 3 −2 | 1.5940 | 57.80 | 2 | 96.7 | 0.2 | 50.4 | 3.1 |
| 3 1 9 | 1.5870 | 58.07 | 2 | 167.8 | 0.6 | 115.5 | 16.3 |
| 3 0 −1 | 1.5768 | 58.49 | 2 | 129.9 | 0.4 | 104.9 | 13.3 |
| 2 −1 10 | 1.5667 | 58.90 | 2 | 212.4 | 1.0 | 161.9 | 31.3 |
| 2 0 −12 | 1.5627 | 59.07 | 2 | 296.8 | 1.9 | 114.1 | 15.5 |
| 1 −1 15 | 1.5558 | 59.35 | 2 | 118.7 | 0.3 | 60.3 | 4.3 |
| 3 2 −7 | 1.5446 | 59.83 | 2 | 64.7 | 0.1 | 49.9 | 2.9 |
| 1 3 9 | 1.5361 | 60.19 | 2 | 151.1 | 0.5 | 88.9 | 9.1 |
| 2 3 −8 | 1.5330 | 60.33 | 2 | 91.9 | 0.2 | 56.3 | 3.7 |
| 3 3 −1 | 1.5295 | 60.48 | 2 | 150.1 | 0.5 | 107.1 | 13.2 |
| −1 2 9 | 1.5240 | 60.72 | 2 | 187.3 | 0.7 | 137.0 | 21.4 |
| 1 1 17 | 1.5231 | 60.76 | 2 | 127.5 | 0.3 | 97.5 | 10.8 |
| 2 2 14 | 1.5212 | 60.84 | 2 | 220.8 | 1.0 | 59.7 | 4.1 |
| 0 2 −14 | 1.5175 | 61.01 | 2 | 278.6 | 1.6 | 95.9 | 10.4 |
| 1 2 15 | 1.5077 | 61.45 | 2 | 134.5 | 0.4 | 103.0 | 11.9 |
| 2 1 −14 | 1.5006 | 61.77 | 2 | 180.2 | 0.6 | 130.9 | 19.1 |
| 3 1 11 | 1.4991 | 61.84 | 2 | 107.5 | 0.2 | 72.0 | 5.8 |
| 2 3 10 | 1.4959 | 61.99 | 2 | 38.3 | 0.0 | 50.1 | 2.8 |
| 0 3 6 | 1.4948 | 62.04 | 2 | 51.0 | 0.1 | 49.6 | 2.7 |
| 0 0 18 | 1.4916 | 62.19 | 2 | 261.5 | 1.3 | 71.9 | 5.7 |
| 0 2 14 | 1.4799 | 62.73 | 2 | 261.2 | 1.3 | 79.2 | 6.8 |
| 1 2 −15 | 1.4780 | 62.82 | 2 | 185.2 | 0.7 | 150.9 | 24.7 |
| 2 −1 12 | 1.4711 | 63.15 | 2 | 71.2 | 0.1 | 58.7 | 3.7 |
| 1 0 −17 | 1.4607 | 63.65 | 2 | 106.1 | 0.2 | 79.2 | 6.7 |
| 0 3 −8 | 1.4593 | 63.72 | 2 | 28.2 | 0.0 | 54.2 | 3.1 |
| 3 2 −9 | 1.4582 | 63.78 | 2 | 122.2 | 0.3 | 66.5 | 4.7 |
| 2 3 −10 | 1.4454 | 64.41 | 2 | 135.1 | 0.3 | 86.1 | 7.8 |
| 0 1 −18 | 1.4349 | 64.93 | 2 | 139.4 | 0.3 | 100.9 | 10.5 |
| 2 0 16 | 1.4332 | 65.02 | 2 | 234.5 | 1.0 | 59.6 | 3.7 |
| −1 2 11 | 1.4279 | 65.29 | 2 | 56.0 | 0.1 | 58.2 | 3.5 |
| 3 0 −7 | 1.4230 | 65.55 | 2 | 84.3 | 0.1 | 89.0 | 8.1 |
| 3 1 13 | 1.4086 | 66.30 | 2 | 55.4 | 0.1 | 65.2 | 4.3 |
| 1 −2 13 | 1.4080 | 66.33 | 2 | 44.8 | 0.0 | 49.8 | 2.5 |
| 2 −2 2 | 1.4004 | 66.74 | 2 | 307.1 | 1.6 | 103.9 | 10.8 |
| 2 2 16 | 1.3984 | 66.85 | 2 | 200.2 | 0.7 | 52.4 | 2.7 |
| 0 2 −16 | 1.3923 | 67.18 | 2 | 252.6 | 1.1 | 90.0 | 8.0 |
| 2 −2 4 | 1.3875 | 67.44 | 2 | 232.2 | 0.9 | 69.5 | 4.7 |
| −2 2 2 | 1.3811 | 67.80 | 2 | 214.7 | 0.8 | 55.0 | 2.9 |
| 3 1 −11 | 1.3760 | 68.08 | 2 | 53.6 | 0.0 | 56.6 | 3.1 |
| 1 1 19 | 1.3750 | 68.14 | 2 | 222.7 | 0.8 | 211.0 | 43.1 |
| 2 −2 6 | 1.3608 | 68.95 | 2 | 248.8 | 1.0 | 90.8 | 7.9 |
| 2 4 0 | 1.3523 | 69.45 | 2 | 54.9 | 0.0 | 73.1 | 5.1 |
| 1 2 −17 | 1.3512 | 69.51 | 2 | 38.1 | 0.0 | 52.2 | 2.6 |
| −2 2 4 | 1.3507 | 69.54 | 2 | 286.4 | 1.3 | 116.1 | 12.7 |
| 2 4 2 | 1.3484 | 69.68 | 2 | 281.2 | 1.2 | 130.5 | 16.0 |

### Limits

Texture, absorption, anomalous scattering and diffuse scattering are left out. The neutron pattern is the nuclei's alone, with no magnetic lines. No separate long-range electric term is added to the phonons, so the splitting of longitudinal from transverse optical modes is missing at Γ and rough near it. Fluorescence from Fe would raise the background at this wavelength (copper Kα₁).

## Local structure and the atoms' vibrations of polymorph S2

The phonons here are calculated in the learned interatomic potential that was used for the structure search.

Total scattering and X-ray absorption fine structure see distances between atoms, blurred by vibration. Neighbours tend to move together, so the blur is less than their separate motions would give. For two atoms joined by the unit vector d, the mean square relative displacement is σ² = d·U₁·d + d·U₂·d − 2⟨(d·u₁)(d·u₂)⟩, where U is an atom's own mean square displacement and the last term is summed over all the phonons with their phases.

### Polymorph S2

The phonons are the learned potential's, from a supercell of 3100 atoms and a mesh of 12×12×4 wave vectors. Distances are those of its static structure, with no thermal expansion.

#### Near contacts

Each row is a set of contacts that symmetry makes equal, in the first shell of its two elements. Two elements are listed if their shortest distance is within 1.25 times the larger of their nearest-neighbour distances. A shell ends at the widest gap in their distances that begins within 1.35 times the shortest. σ² is in Å². The last column is the share of the two atoms' separate motion at 300 K that their moving together removes.

| Pair | Length (Å) | In the primitive cell | σ² at 20 K | σ² at 100 K | σ² at 200 K | σ² at 300 K | σ² at 450 K | σ² at 600 K | Correlation |
| --- | --- | --- | --- | --- | --- | --- | --- | --- | --- |
| Fe–O | 1.891 | 2 | 0.0024 | 0.0025 | 0.0027 | 0.0031 | 0.0040 | 0.0049 | 79% |
| Pd–O | 1.996 | 2 | 0.0024 | 0.0024 | 0.0026 | 0.0030 | 0.0038 | 0.0047 | 81% |
| Pd–O | 2.003 | 2 | 0.0025 | 0.0025 | 0.0027 | 0.0031 | 0.0039 | 0.0049 | 85% |
| Pd–O | 2.031 | 2 | 0.0024 | 0.0025 | 0.0029 | 0.0035 | 0.0045 | 0.0056 | 74% |
| Fe–F | 1.875 | 2 | 0.0023 | 0.0023 | 0.0025 | 0.0029 | 0.0037 | 0.0046 | 82% |
| Fe–F | 1.886 | 2 | 0.0024 | 0.0024 | 0.0027 | 0.0031 | 0.0039 | 0.0049 | 83% |
| Fe–F | 1.917 | 2 | 0.0026 | 0.0026 | 0.0029 | 0.0035 | 0.0045 | 0.0057 | 77% |
| Fe–F | 1.918 | 2 | 0.0025 | 0.0026 | 0.0029 | 0.0035 | 0.0045 | 0.0056 | 72% |
| Fe–F | 1.918 | 2 | 0.0026 | 0.0026 | 0.0029 | 0.0035 | 0.0045 | 0.0057 | 73% |
| Fe–F | 1.920 | 2 | 0.0025 | 0.0026 | 0.0029 | 0.0035 | 0.0045 | 0.0057 | 72% |
| Fe–F | 1.930 | 2 | 0.0026 | 0.0027 | 0.0031 | 0.0037 | 0.0049 | 0.0061 | 73% |
| Fe–F | 1.931 | 2 | 0.0027 | 0.0028 | 0.0032 | 0.0038 | 0.0050 | 0.0063 | 75% |
| Fe–F | 1.942 | 2 | 0.0027 | 0.0028 | 0.0032 | 0.0039 | 0.0051 | 0.0065 | 72% |
| Fe–F | 1.947 | 2 | 0.0028 | 0.0029 | 0.0033 | 0.0040 | 0.0053 | 0.0067 | 74% |
| Fe–F | 1.948 | 2 | 0.0027 | 0.0028 | 0.0032 | 0.0039 | 0.0051 | 0.0065 | 75% |
| Fe–F | 1.962 | 2 | 0.0029 | 0.0030 | 0.0035 | 0.0042 | 0.0056 | 0.0071 | 73% |
| Fe–F | 1.972 | 2 | 0.0031 | 0.0032 | 0.0037 | 0.0046 | 0.0062 | 0.0079 | 71% |
| Pd–F | 1.989 | 2 | 0.0023 | 0.0024 | 0.0026 | 0.0031 | 0.0040 | 0.0050 | 84% |

Where a shell is narrow, a measurement sees its thermal σ² and the static variance of its lengths added together. By kind, and split at any gap of over 0.2 Å, these are:

| Pair | Contacts in the primitive cell | Mean length (Å) | Static variance (Å²) | Thermal σ² at 20 K (Å²) | At 300 K | Range of lengths (Å) | Range of σ² at 300 K |
| --- | --- | --- | --- | --- | --- | --- | --- |
| Fe–O | 2 | 1.891 | 0.0000 | 0.0024 | 0.0031 | 1.891 to 1.891 | 0.0031 to 0.0031 |
| Pd–O | 6 | 2.010 | 0.0002 | 0.0024 | 0.0032 | 1.996 to 2.031 | 0.0030 to 0.0035 |
| Fe–F | 26 | 1.928 | 0.0007 | 0.0027 | 0.0037 | 1.875 to 1.972 | 0.0029 to 0.0046 |
| Pd–F | 2 | 1.989 | 0.0000 | 0.0023 | 0.0031 | 1.989 to 1.989 | 0.0031 to 0.0031 |

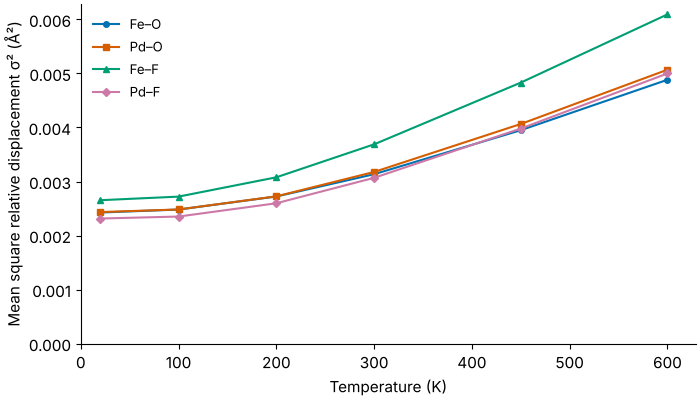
The mean σ² of each kind of near contact in S2. A stiff bond has a small value that rises slowly.

#### Pair distribution

Every pair within 13.5 Å adds a Gaussian of variance σ² at its distance. With ρᵢⱼ(r) the pairs of two elements per Å and per atom, each counted from both of its atoms, ρ the atoms per Å³ and w an element's weight, G(r) = Σ wᵢ·wⱼ·ρᵢⱼ(r)/(⟨w⟩²·r) − 4πr·ρ. Here ρ = 1/14.238. For X-rays w is taken as the atomic number, and for neutrons it is the natural element's scattering length in pymatgen's table. At 300 K, in 1/Å²:

| r (Å) | X-rays | neutrons |
| --- | --- | --- |
| 1.20 | −1.06 | −1.06 |
| 1.30 | −1.15 | −1.15 |
| 1.40 | −1.24 | −1.24 |
| 1.50 | −1.32 | −1.32 |
| 1.60 | −1.41 | −1.41 |
| 1.70 | −1.49 | −1.48 |
| 1.80 | −0.75 | −0.03 |
| 1.90 | 3.53 | 7.31 |
| 2.00 | 3.17 | 4.46 |
| 2.10 | −1.08 | −1.11 |
| 2.20 | −1.93 | −1.93 |
| 2.30 | −2.03 | −2.02 |
| 2.40 | −2.07 | −1.98 |
| 2.50 | −1.79 | −1.42 |
| 2.60 | 2.07 | 0.43 |
| 2.70 | 9.14 | 2.39 |
| 2.80 | 4.73 | 1.09 |
| 2.90 | −0.27 | −0.93 |
| 3.00 | −1.43 | −1.59 |
| 3.10 | −1.25 | −1.51 |
| 3.20 | −1.35 | −1.39 |
| 3.30 | −1.03 | −1.19 |
| 3.40 | −0.91 | −1.20 |
| 3.50 | −0.64 | −1.14 |
| 3.60 | −0.83 | −1.00 |
| 3.70 | −0.14 | 0.38 |
| 3.80 | 1.15 | 2.16 |
| 3.90 | −0.28 | 1.35 |
| 4.00 | −1.08 | 0.74 |
| 4.10 | −1.25 | 0.19 |
| 4.20 | −1.09 | 0.02 |
| 4.30 | −0.55 | 0.55 |
| 4.40 | −0.34 | 0.97 |
| 4.50 | 0.26 | 0.80 |
| 4.60 | 1.47 | 0.17 |
| 4.70 | 2.06 | −0.46 |
| 4.80 | 2.51 | −0.70 |
| 4.90 | 0.51 | −0.95 |
| 5.00 | −1.20 | −1.05 |
| 5.10 | −1.38 | −0.66 |
| 5.20 | −0.06 | 0.49 |
| 5.30 | 3.09 | 2.11 |
| 5.40 | 4.90 | 2.87 |
| 5.50 | 2.77 | 2.28 |
| 5.60 | 1.63 | 2.12 |
| 5.70 | 0.67 | 1.45 |
| 5.80 | −0.52 | −0.15 |
| 5.90 | −1.25 | −1.14 |
| 6.00 | −2.00 | −1.57 |
| 6.10 | −2.33 | −1.44 |
| 6.20 | −2.14 | −1.07 |
| 6.30 | −1.82 | −0.88 |
| 6.40 | −1.68 | −0.99 |
| 6.50 | −1.77 | −1.14 |
| 6.60 | −1.78 | −0.93 |
| 6.70 | −1.19 | −0.30 |
| 6.80 | −0.42 | 0.10 |
| 6.90 | 0.29 | 0.02 |
| 7.00 | 1.48 | −0.11 |
| 7.10 | 2.09 | −0.16 |
| 7.20 | 2.67 | −0.09 |
| 7.30 | 2.82 | −0.02 |
| 7.40 | 1.25 | 0.04 |
| 7.50 | −0.10 | 0.38 |
| 7.60 | −0.43 | 0.45 |
| 7.70 | −0.73 | 0.13 |
| 7.80 | −1.25 | −0.16 |
| 7.90 | −1.32 | −0.29 |
| 8.00 | −0.36 | −0.29 |

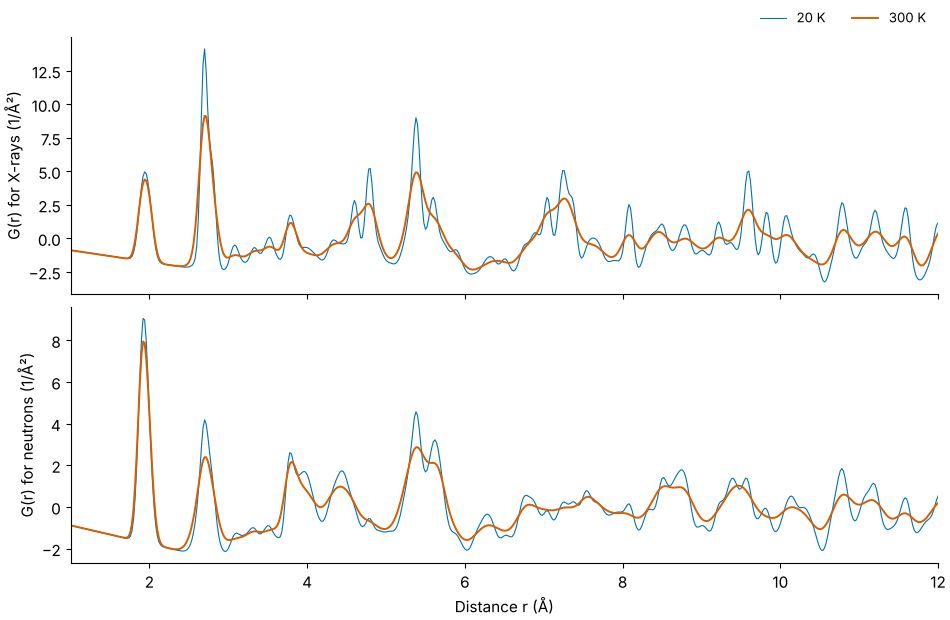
The reduced pair distribution function of S2 at 20 and 300 K, weighted for X-rays and for neutrons. The peaks' widths come from harmonic vibration alone, with no instrument's blur.

#### Kinetic energies and isotopes

An atom's kinetic energy K is half of its share of every mode's energy, and its mean force constant is its mass times its mean square angular frequency. K exceeds the classical 3kT/2 by an amount that, when hot, goes as the force constant over the mass, so among one element's sites the stiffest draws the heavy isotopes most. Modes too soft to count elsewhere are given their classical energy here. For a nominal isotope one unit heavier than the element's mean mass m, whether or not it has one, ln β = (K/kT − 3/2)/(m + 1), to first order in the mass. For the first site below at 300 K that is (56.431/25.852 − 1.5)/(16.00 + 1) = 40.17×10⁻³. Between two phases at equilibrium the difference of their 1000 ln β is the vibrational part of the fractionation, per thousand. In the heaviest elements the nucleus's size matters more.

| Element | Atoms | Nearest neighbour (Å) | K at 20 K (meV) | K at 300 K | K at 600 K | Force constant (N/m) | 1000 ln β at 300 K | At 600 K |
| --- | --- | --- | --- | --- | --- | --- | --- | --- |
| O | 2 | 1.891 | 45.956 | 56.431 | 87.104 | 249 | 40.17 | 10.86 |
| F | 2 | 1.931 | 26.803 | 46.178 | 81.458 | 120 | 14.31 | 3.77 |
| F | 2 | 1.918 | 27.321 | 46.708 | 81.772 | 130 | 15.34 | 4.08 |
| F | 2 | 1.918 | 26.271 | 46.215 | 81.499 | 121 | 14.39 | 3.81 |
| F | 2 | 1.875 | 26.623 | 46.721 | 81.801 | 131 | 15.36 | 4.11 |
| F | 2 | 1.886 | 27.375 | 46.617 | 81.708 | 128 | 15.16 | 4.02 |
| F | 2 | 1.917 | 26.882 | 46.393 | 81.589 | 124 | 14.73 | 3.90 |
| F | 2 | 1.972 | 27.536 | 46.312 | 81.502 | 121 | 14.57 | 3.82 |
| Fe | 2 | 1.875 | 24.621 | 45.118 | 80.883 | 300 | 4.31 | 1.13 |
| Fe | 2 | 1.917 | 25.897 | 45.475 | 81.047 | 314 | 4.56 | 1.19 |
| Fe | 1 | 1.918 | 25.852 | 45.420 | 81.019 | 311 | 4.52 | 1.18 |
| Pd | 1 | 2.003 | 15.809 | 41.659 | 79.047 | 255 | 1.04 | 0.27 |
| Pd | 1 | 1.996 | 15.990 | 41.694 | 79.065 | 258 | 1.05 | 0.27 |
| Pd | 1 | 2.031 | 15.207 | 41.294 | 78.847 | 220 | 0.91 | 0.23 |
| Pd | 1 | 1.989 | 16.264 | 41.794 | 79.115 | 266 | 1.09 | 0.28 |

### Limits

The motion is harmonic, so the peaks are symmetric. These values have no error bar of their own. The potential has no spins, so magnetic order, its heat capacity and its coupling to the lattice are left out. No separate long-range electric term is added to the phonons, so the splitting of longitudinal from transverse optical modes is missing at Γ and rough near it.

## Molecular dynamics of Fe5Pd4O2F14, polymorph S2

Classical molecular dynamics in a learned interatomic potential, by velocity Verlet with stochastic rescaling of the velocities and of the cell, which sample the constant-temperature, constant-pressure ensemble. It asks whether the structure survives heat, where it melts, and how its atoms move. The nuclei are classical, which overstates the heat capacity and the expansion of light or stiffly bound atoms near room temperature, and understates their motion. The potential has no explicit electrons or spins. The runs last tens of picoseconds in small boxes, so surviving them shows that nothing happens quickly, and says nothing of slow decomposition.

### The box

Relaxed again in the learned potential, the cell has 25 atoms, with a = 5.387, b = 5.392 and c = 13.902 Å, α = 85.4°, β = 83.5° and γ = 62.6°. Its volume is 14.236 Å³ per atom, 4.5% more than in r²SCAN+rVV10. This is the smallest cell with its shortest edges, and all directions below refer to it.

| Atom | Element | x | y | z |
| --- | --- | --- | --- | --- |
| 1 | O | 0.1506 | 0.1670 | 0.5902 |
| 2 | O | 0.8494 | 0.8330 | 0.4098 |
| 3 | F | 0.6505 | 0.2328 | 0.8966 |
| 4 | F | 0.6196 | 0.7468 | 0.9254 |
| 5 | F | 0.8669 | 0.0306 | 0.2231 |
| 6 | F | 0.3804 | 0.2532 | 0.0746 |
| 7 | F | 0.1331 | 0.9694 | 0.7769 |
| 8 | F | 0.0590 | 0.4918 | 0.7933 |
| 9 | F | 0.3566 | 0.0352 | 0.2582 |
| 10 | F | 0.8656 | 0.2967 | 0.0504 |
| 11 | F | 0.1344 | 0.7033 | 0.9496 |
| 12 | F | 0.6434 | 0.9648 | 0.7418 |
| 13 | F | 0.5723 | 0.5462 | 0.3578 |
| 14 | F | 0.3495 | 0.7672 | 0.1034 |
| 15 | F | 0.9410 | 0.5082 | 0.2067 |
| 16 | F | 0.4277 | 0.4538 | 0.6422 |
| 17 | Fe | 0.7221 | 0.7943 | 0.2932 |
| 18 | Fe | 0.2779 | 0.2057 | 0.7068 |
| 19 | Fe | 0.1232 | 0.1421 | 0.1488 |
| 20 | Fe | 0.5000 | 0.5000 | 0.0000 |
| 21 | Fe | 0.8768 | 0.8579 | 0.8512 |
| 22 | Pd | 0.5000 | 0.0000 | 0.5000 |
| 23 | Pd | 0.0000 | 0.5000 | 0.5000 |
| 24 | Pd | 0.0000 | 0.0000 | 0.5000 |
| 25 | Pd | 0.5000 | 0.5000 | 0.5000 |

It was repeated 3×3×1 times, which gives 225 atoms and a box 13.8 Å wide at its narrowest. The time step was 2 fs, set by the lightest atom.

### Heating until it flows

Three independent runs began at 100 K and were heated at 20 K/ps at zero pressure, with the cell free to change size and shape. The first run's table has every element. Each row is a mean over 2 ps. An element's order is the projection of its 20 strongest Bragg amplitudes on those of the crystal at rest, Re Σ F(hkl) F₀(hkl)* / Σ |F₀(hkl)|². Vibration lowers it gently, and melting takes it to 0. Its move is the mean squared shift, in Å², of its atoms' mean positions since two rows before. The order counts as lost from where its mean over the atoms stays under 0.25, which sliding layers or turning groups can bring about too. The box flows from where every element's move stays over 1.5 Å².

| T (K) | Enthalpy (meV/atom) | V (Å³/atom) | O order | F order | Fe order | Pd order | Mean order | O move | F move | Fe move | Pd move |
| --- | --- | --- | --- | --- | --- | --- | --- | --- | --- | --- | --- |
| 120 | 0.0 | 14.350 | 0.99 | 0.98 | 1.00 | 0.99 | 0.99 | 0.00 | 0.00 | 0.00 | 0.00 |
| 160 | 12.1 | 14.393 | 0.99 | 0.97 | 0.99 | 0.99 | 0.98 | 0.00 | 0.00 | 0.00 | 0.00 |
| 200 | 20.4 | 14.425 | 0.99 | 0.97 | 0.99 | 0.99 | 0.98 | 0.00 | 0.00 | 0.00 | 0.00 |
| 240 | 29.8 | 14.463 | 0.99 | 0.95 | 0.99 | 0.99 | 0.97 | 0.00 | 0.00 | 0.00 | 0.00 |
| 280 | 43.4 | 14.546 | 0.98 | 0.94 | 0.99 | 0.98 | 0.96 | 0.00 | 0.01 | 0.00 | 0.00 |
| 320 | 52.2 | 14.600 | 0.98 | 0.92 | 0.99 | 0.98 | 0.95 | 0.00 | 0.01 | 0.00 | 0.00 |
| 360 | 66.5 | 14.648 | 0.98 | 0.85 | 0.98 | 0.98 | 0.91 | 0.00 | 0.02 | 0.00 | 0.00 |
| 400 | 75.7 | 14.796 | 0.98 | 0.79 | 0.98 | 0.98 | 0.87 | 0.00 | 0.06 | 0.01 | 0.00 |
| 440 | 86.0 | 14.809 | 0.97 | 0.67 | 0.97 | 0.98 | 0.80 | 0.00 | 0.09 | 0.01 | 0.00 |
| 480 | 95.8 | 14.827 | 0.98 | 0.75 | 0.97 | 0.97 | 0.85 | 0.00 | 0.01 | 0.00 | 0.00 |
| 520 | 101.8 | 14.822 | 0.98 | 0.75 | 0.97 | 0.97 | 0.85 | 0.00 | 0.03 | 0.00 | 0.00 |
| 560 | 115.1 | 14.667 | 0.97 | 0.73 | 0.97 | 0.97 | 0.84 | 0.00 | 0.02 | 0.00 | 0.00 |
| 600 | 128.1 | 14.754 | 0.97 | 0.66 | 0.96 | 0.97 | 0.79 | 0.00 | 0.02 | 0.00 | 0.00 |
| 640 | 134.1 | 14.814 | 0.97 | 0.69 | 0.97 | 0.96 | 0.81 | 0.00 | 0.04 | 0.00 | 0.00 |
| 680 | 147.8 | 14.912 | 0.97 | 0.69 | 0.96 | 0.97 | 0.81 | 0.00 | 0.01 | 0.00 | 0.00 |
| 720 | 158.9 | 14.833 | 0.96 | 0.71 | 0.96 | 0.96 | 0.82 | 0.00 | 0.02 | 0.00 | 0.00 |
| 760 | 169.5 | 14.875 | 0.97 | 0.70 | 0.95 | 0.96 | 0.81 | 0.00 | 0.01 | 0.00 | 0.00 |
| 800 | 184.2 | 14.784 | 0.96 | 0.64 | 0.94 | 0.95 | 0.78 | 0.00 | 0.02 | 0.00 | 0.00 |
| 840 | 193.3 | 14.787 | 0.96 | 0.66 | 0.95 | 0.95 | 0.79 | 0.00 | 0.01 | 0.00 | 0.00 |
| 880 | 193.7 | 14.977 | 0.96 | 0.70 | 0.95 | 0.95 | 0.81 | 0.00 | 0.02 | 0.00 | 0.00 |
| 920 | 213.7 | 14.922 | 0.95 | 0.70 | 0.95 | 0.95 | 0.81 | 0.00 | 0.01 | 0.00 | 0.00 |
| 960 | 228.2 | 14.932 | 0.95 | 0.65 | 0.94 | 0.95 | 0.78 | 0.00 | 0.01 | 0.00 | 0.00 |
| 1000 | 240.0 | 14.935 | 0.95 | 0.60 | 0.93 | 0.94 | 0.75 | 0.00 | 0.02 | 0.00 | 0.00 |
| 1040 | 250.1 | 14.947 | 0.95 | 0.65 | 0.93 | 0.94 | 0.77 | 0.00 | 0.01 | 0.00 | 0.00 |
| 1080 | 264.9 | 14.988 | 0.95 | 0.65 | 0.93 | 0.95 | 0.78 | 0.00 | 0.02 | 0.00 | 0.00 |
| 1120 | 279.9 | 15.033 | 0.95 | 0.67 | 0.94 | 0.95 | 0.79 | 0.00 | 0.01 | 0.01 | 0.00 |
| 1160 | 285.8 | 15.078 | 0.95 | 0.66 | 0.93 | 0.93 | 0.78 | 0.00 | 0.01 | 0.00 | 0.00 |
| 1200 | 297.3 | 14.916 | 0.94 | 0.65 | 0.93 | 0.93 | 0.77 | 0.00 | 0.01 | 0.00 | 0.00 |
| 1240 | 319.4 | 15.006 | 0.93 | 0.65 | 0.91 | 0.92 | 0.77 | 0.01 | 0.04 | 0.01 | 0.01 |
| 1280 | 336.5 | 15.020 | 0.94 | 0.61 | 0.91 | 0.92 | 0.75 | 0.00 | 0.02 | 0.00 | 0.00 |
| 1320 | 335.4 | 14.919 | 0.92 | 0.59 | 0.91 | 0.90 | 0.73 | 0.01 | 0.04 | 0.01 | 0.01 |
| 1360 | 341.9 | 15.022 | 0.92 | 0.58 | 0.90 | 0.90 | 0.72 | 0.01 | 0.03 | 0.01 | 0.01 |
| 1400 | 363.2 | 15.079 | 0.92 | 0.56 | 0.90 | 0.89 | 0.71 | 0.01 | 0.03 | 0.01 | 0.02 |
| 1440 | 372.2 | 15.107 | 0.88 | 0.54 | 0.89 | 0.83 | 0.69 | 0.02 | 0.03 | 0.01 | 0.05 |
| 1480 | 379.7 | 15.065 | 0.89 | 0.57 | 0.89 | 0.83 | 0.70 | 0.02 | 0.06 | 0.01 | 0.05 |
| 1520 | 388.8 | 15.144 | 0.91 | 0.57 | 0.88 | 0.87 | 0.71 | 0.03 | 0.03 | 0.01 | 0.05 |
| 1560 | 423.4 | 15.064 | 0.90 | 0.52 | 0.86 | 0.85 | 0.67 | 0.02 | 0.07 | 0.02 | 0.04 |
| 1600 | 436.5 | 14.987 | 0.88 | 0.50 | 0.84 | 0.83 | 0.65 | 0.02 | 0.25 | 0.03 | 0.04 |
| 1640 | 485.7 | 15.194 | 0.81 | 0.40 | 0.74 | 0.71 | 0.55 | 0.27 | 0.42 | 0.19 | 0.60 |
| 1680 | 558.9 | 15.247 | 0.46 | 0.29 | 0.47 | 0.36 | 0.35 | 1.05 | 1.46 | 0.64 | 2.46 |
| 1720 | 616.5 | 15.118 | -0.01 | 0.02 | 0.03 | 0.06 | 0.03 | 9.36 | 7.36 | 4.45 | 7.96 |
| 1760 | 645.9 | 16.303 | 0.05 | 0.01 | 0.00 | 0.04 | 0.01 | 17.38 | 14.88 | 8.09 | 12.27 |
| 1800 | 666.5 | 16.934 | 0.13 | 0.00 | -0.01 | 0.06 | 0.02 | 13.90 | 17.36 | 10.62 | 12.94 |
| 1840 | 668.2 | 16.136 | 0.03 | -0.01 | 0.02 | 0.03 | 0.00 | 10.33 | 18.18 | 11.21 | 12.27 |
| 1880 | 693.6 | 16.072 | 0.04 | 0.01 | 0.02 | 0.03 | 0.02 | 9.61 | 15.22 | 9.91 | 15.32 |

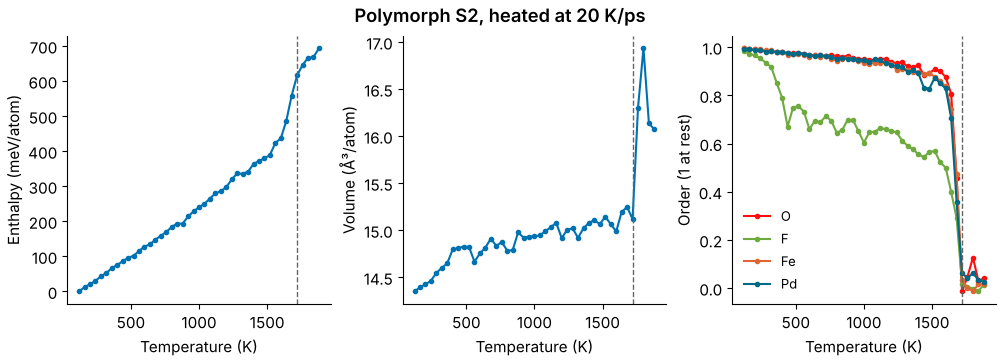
The enthalpy (from the first point), volume and each element's order as polymorph S2 is heated at 20 K/ps in the learned potential. The dashed line, at 1720 K, is where the order's mean over the atoms falls under 0.25 for good.

Heated at 20 K/ps, the crystal lost its order at about 1720 K and flowed from there. A perfect crystal with no surface superheats at this rate, so it would melt below where it flowed.

Another run, with the order's mean over the atoms, and the least move among the elements:

| T (K) | Enthalpy (meV/atom) | V (Å³/atom) | Mean order | Move |
| --- | --- | --- | --- | --- |
| 120 | 0.0 | 14.348 | 0.99 | 0.00 |
| 160 | 11.1 | 14.453 | 0.98 | 0.00 |
| 200 | 22.5 | 14.483 | 0.97 | 0.00 |
| 240 | 29.8 | 14.407 | 0.98 | 0.00 |
| 280 | 42.0 | 14.498 | 0.96 | 0.00 |
| 320 | 54.7 | 14.727 | 0.91 | 0.00 |
| 360 | 63.0 | 14.561 | 0.94 | 0.00 |
| 400 | 74.2 | 14.474 | 0.95 | 0.00 |
| 440 | 88.1 | 14.574 | 0.94 | 0.00 |
| 480 | 94.4 | 14.472 | 0.94 | 0.00 |
| 520 | 107.9 | 14.729 | 0.91 | 0.00 |
| 560 | 122.0 | 14.837 | 0.84 | 0.00 |
| 600 | 130.8 | 14.852 | 0.87 | 0.00 |
| 640 | 134.6 | 14.772 | 0.84 | 0.00 |
| 680 | 152.9 | 14.849 | 0.81 | 0.00 |
| 720 | 159.2 | 14.945 | 0.83 | 0.00 |
| 760 | 169.0 | 14.846 | 0.82 | 0.00 |
| 800 | 182.8 | 14.905 | 0.80 | 0.00 |
| 840 | 196.8 | 14.793 | 0.79 | 0.00 |
| 880 | 200.0 | 14.862 | 0.78 | 0.00 |
| 920 | 207.2 | 14.975 | 0.79 | 0.00 |
| 960 | 234.5 | 14.930 | 0.80 | 0.00 |
| 1000 | 236.7 | 14.979 | 0.79 | 0.00 |
| 1040 | 245.3 | 14.858 | 0.76 | 0.00 |
| 1080 | 262.2 | 15.008 | 0.76 | 0.00 |
| 1120 | 267.4 | 14.940 | 0.74 | 0.00 |
| 1160 | 281.9 | 14.953 | 0.79 | 0.00 |
| 1200 | 305.3 | 15.091 | 0.76 | 0.00 |
| 1240 | 299.7 | 14.955 | 0.76 | 0.00 |
| 1280 | 320.5 | 15.016 | 0.74 | 0.00 |
| 1320 | 337.2 | 15.180 | 0.74 | 0.01 |
| 1360 | 338.7 | 15.036 | 0.75 | 0.01 |
| 1400 | 361.1 | 14.930 | 0.71 | 0.01 |
| 1440 | 366.0 | 15.086 | 0.73 | 0.01 |
| 1480 | 378.9 | 14.905 | 0.68 | 0.01 |
| 1520 | 396.1 | 14.709 | 0.63 | 0.03 |
| 1560 | 419.1 | 15.013 | 0.66 | 0.02 |
| 1600 | 476.5 | 14.724 | 0.48 | 0.14 |
| 1640 | 543.9 | 15.016 | 0.24 | 1.10 |
| 1680 | 578.0 | 15.290 | 0.06 | 3.57 |
| 1720 | 599.0 | 15.322 | 0.00 | 4.67 |
| 1760 | 619.1 | 15.637 | 0.04 | 7.73 |
| 1800 | 657.6 | 15.700 | 0.00 | 7.97 |
| 1840 | 676.9 | 15.985 | 0.02 | 9.44 |

Another run, with the order's mean over the atoms, and the least move among the elements:

| T (K) | Enthalpy (meV/atom) | V (Å³/atom) | Mean order | Move |
| --- | --- | --- | --- | --- |
| 120 | 0.0 | 14.361 | 0.98 | 0.00 |
| 160 | 9.9 | 14.394 | 0.98 | 0.00 |
| 200 | 21.4 | 14.363 | 0.97 | 0.00 |
| 240 | 29.6 | 14.451 | 0.97 | 0.00 |
| 280 | 42.4 | 14.606 | 0.96 | 0.00 |
| 320 | 52.7 | 14.488 | 0.96 | 0.00 |
| 360 | 61.5 | 14.574 | 0.95 | 0.00 |
| 400 | 73.3 | 14.624 | 0.92 | 0.00 |
| 440 | 85.0 | 14.743 | 0.87 | 0.00 |
| 480 | 95.5 | 14.872 | 0.86 | 0.00 |
| 520 | 104.3 | 14.825 | 0.83 | 0.00 |
| 560 | 116.8 | 14.783 | 0.79 | 0.00 |
| 600 | 129.0 | 14.809 | 0.84 | 0.00 |
| 640 | 142.3 | 14.715 | 0.86 | 0.00 |
| 680 | 148.9 | 14.711 | 0.88 | 0.00 |
| 720 | 156.4 | 14.751 | 0.85 | 0.00 |
| 760 | 166.1 | 14.601 | 0.72 | 0.00 |
| 800 | 180.7 | 14.729 | 0.77 | 0.00 |
| 840 | 184.3 | 14.811 | 0.79 | 0.00 |
| 880 | 200.6 | 14.897 | 0.80 | 0.00 |
| 920 | 208.6 | 14.886 | 0.82 | 0.00 |
| 960 | 217.3 | 14.875 | 0.79 | 0.00 |
| 1000 | 236.9 | 14.902 | 0.80 | 0.00 |
| 1040 | 239.4 | 14.868 | 0.79 | 0.00 |
| 1080 | 254.7 | 14.873 | 0.76 | 0.00 |
| 1120 | 274.4 | 14.987 | 0.77 | 0.00 |
| 1160 | 280.6 | 15.070 | 0.77 | 0.00 |
| 1200 | 281.5 | 15.035 | 0.75 | 0.00 |
| 1240 | 293.6 | 14.978 | 0.75 | 0.00 |
| 1280 | 297.5 | 15.066 | 0.77 | 0.00 |
| 1320 | 310.8 | 14.986 | 0.79 | 0.00 |
| 1360 | 337.5 | 15.027 | 0.75 | 0.00 |
| 1400 | 364.7 | 15.175 | 0.72 | 0.01 |
| 1440 | 375.8 | 15.153 | 0.72 | 0.01 |
| 1480 | 380.5 | 15.141 | 0.70 | 0.01 |
| 1520 | 396.9 | 15.127 | 0.70 | 0.01 |
| 1560 | 423.8 | 15.120 | 0.66 | 0.02 |
| 1600 | 460.9 | 14.891 | 0.60 | 0.05 |
| 1640 | 484.7 | 14.884 | 0.46 | 0.21 |
| 1680 | 570.1 | 15.054 | 0.20 | 1.08 |
| 1720 | 583.2 | 15.695 | 0.08 | 3.44 |
| 1760 | 634.7 | 15.995 | 0.02 | 6.05 |
| 1800 | 661.8 | 16.131 | 0.02 | 8.02 |
| 1840 | 679.9 | 16.534 | 0.03 | 9.46 |
| 1880 | 688.4 | 16.872 | 0.01 | 10.89 |

Read in the same way, the runs give:

| Run | Order lost (K) | Flows (K) |
| --- | --- | --- |
| 1 | 1720 | 1720 |
| 2 | 1640 | 1680 |
| 3 | 1680 | 1720 |

Over 3 independent heating runs the order was lost at 1680 ± 23 K. That error is the runs' scatter, and leaves out the potential's own. It is the standard error of the mean, or half the step between rows if that is larger.

### The crystal beside its own melt

A second copy of the box was melted, and cooled to 1200 K. That melt and the crystal were each followed there for 8 ps at zero pressure. The enthalpy is from the crystal at rest. Errors are from five blocks, and are doubled, since blocks so short are correlated.

|  | Enthalpy (meV/atom) | V (Å³/atom) |
| --- | --- | --- |
| Crystal | 326.8 ± 2.9 | 15.012 ± 0.077 |
| Melt | 441.1 ± 8.6 | 14.861 ± 0.051 |

So the heat of melting at that temperature is 441.1 − 326.8 = 114 ± 9 meV per atom, and the volume changes by 14.861/15.012 − 1 = -1%. A melt that is thick at that temperature may not have had time to settle, which those errors leave out.

A surface takes away the barrier to melting, so such a melt was stacked on a slab of the crystal 28.2 Å thick, cut across the c axis where that leaves the least dipole. That gave 675 atoms, 43.4 Å long, with two interfaces of 238 Å². Copies settled for 4 ps at each temperature and then ran for 40 ps at zero pressure. Melting takes up heat and freezing gives it out, so the enthalpy shows which side grows. The table has it in meV per atom, from the mean of each run's first three values.

| Time (ps) | 960 K | 1080 K | 1200 K | 1320 K | 1440 K | 1570 K |
| --- | --- | --- | --- | --- | --- | --- |
| 1 | 8.6 | -2.5 | -0.8 | -4.4 | -5.5 | -13.6 |
| 3 | -2.5 | -2.2 | 0.6 | 0.3 | -2.4 | 1.4 |
| 5 | -6.1 | 4.7 | 0.2 | 4.2 | 7.9 | 12.1 |
| 7 | -1.3 | 0.9 | -8.9 | 3.4 | 10.9 | 38.8 |
| 9 | -4.0 | -7.4 | -15.2 | 0.2 | 14.7 | 46.3 |
| 11 | -1.6 | -17.0 | -6.5 | 3.3 | 29.3 | 54.3 |
| 13 | 0.2 | -9.9 | -15.0 | -3.8 | 37.8 | 60.9 |
| 15 | -2.0 | -15.5 | -20.4 | -1.8 | 35.8 | 69.5 |
| 17 | -2.2 | -19.5 | -18.7 | -7.3 | 30.3 | 58.9 |
| 19 | -4.5 | -20.0 | -14.0 | -5.3 | 38.2 | 51.8 |
| 21 | -2.6 | -22.7 | -22.4 | -7.9 | 36.8 | 44.4 |
| 23 | -2.9 | -23.9 | -12.5 | -11.5 | 37.3 | 43.0 |
| 25 | 1.3 | -23.2 | -13.2 | -9.7 | 47.4 | 54.3 |
| 27 | 2.1 | -15.8 | -10.3 | -9.3 | 45.6 | 66.4 |
| 29 | -0.9 | -9.6 | -11.8 | -5.4 | 40.7 | 56.5 |
| 31 | 0.8 | -17.4 | -23.3 | -9.1 | 45.9 | 50.6 |
| 33 | -9.0 | -10.4 | -8.5 | -8.4 | 46.0 | 42.3 |
| 35 | -9.8 | -8.7 | -13.6 | -11.7 | 54.1 | 55.3 |
| 37 | -11.3 | -21.4 | -10.6 | -5.1 | 50.9 | 52.1 |
| 39 | -6.9 | -22.9 | -4.5 | 5.6 | 56.4 | 58.3 |

The mean of the last three values, over the heat of melting of 114 meV per atom, is the run's rise, which is about the share of the box that melted between those times. It misses what melted sooner, so it can be small in a hot run whose slab has gone. Its error is from the scatter between successive values, taken 1.6 times since they are correlated. The table also gives the share of each element's atoms in the slab that ended within 1.5 Å of where they began, and the share of the melt's atoms within 0.7 Å of the crystal's lattice, carried on beyond its faces, at the start and at the end. A run melts if its rise is over 6% and over twice its error. If instead no element kept 30% of its places, its slab counts as gone, by melting while it settled, provided that a colder run melted. Otherwise it has only left its places, as sliding would do too. It grows if half the melt ends on the lattice, or if the enthalpy fell by 6% and the share on the lattice rose by 10 points, since a cold melt also gives out heat by relaxing.

| T (K) | Rise (%) | O kept (%) | F kept (%) | Fe kept (%) | Pd kept (%) | Melt on the lattice (%) | Verdict |
| --- | --- | --- | --- | --- | --- | --- | --- |
| 960 | -8 ± 3 | 97 | 90 | 91 | 100 | 8 to 11 | steady |
| 1080 | -15 ± 5 | 97 | 87 | 94 | 96 | 10 to 16 | steady |
| 1200 | -8 ± 6 | 94 | 86 | 90 | 82 | 5 to 17 | grows |
| 1320 | -3 ± 4 | 64 | 60 | 80 | 53 | 9 to 6 | steady |
| 1440 | 47 ± 4 | 6 | 0 | 3 | 1 | 4 to 2 | melts |
| 1570 | 48 ± 8 | 0 | 0 | 1 | 0 | 5 to 4 | melts |

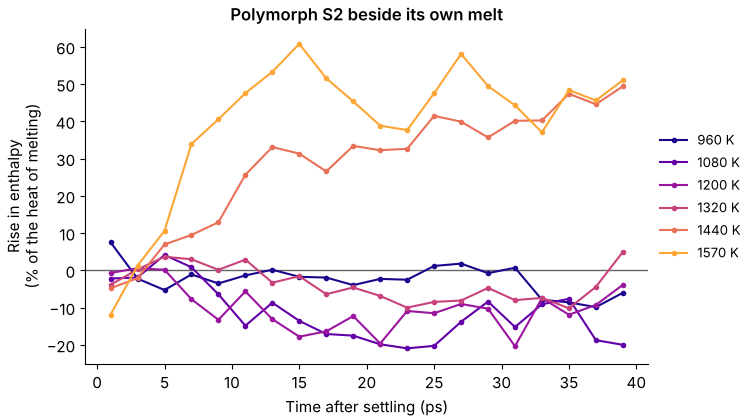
The enthalpy of a box of polymorph S2 and its melt against time, at 6 temperatures, from each run's start and as a share of the heat of melting. A rising line is melting, and a falling one is growth or a relaxing melt. A level line is a slab that neither melts nor grows, or one that has already gone.

Beside its own melt it grew at 1200 K and melted from 1440 K, so the potential's melting point lies between the two. A complex crystal grows far more slowly than it melts, and a slab this thin can melt a little below the bulk. This is melting to a liquid of the same composition, and a real sample may first split into other compounds, which takes longer than any of these runs.

### Runs at fixed temperatures

Independent runs began from the crystal at rest. Each settled for 10 ps and was measured for 20 ps at zero pressure, and then ran for 20 ps in its mean cell with a weak thermostat, so that the vibrations are undisturbed. The temperatures were chosen from the runs above. The enthalpy is measured from the crystal at rest, and errors are from five blocks.

| T set (K) | T found (K) | Enthalpy (meV/atom) | V (Å³/atom) | a (Å) | b (Å) | c (Å) | α (°) | β (°) | γ (°) |
| --- | --- | --- | --- | --- | --- | --- | --- | --- | --- |
| 300 | 298 | 79.0 ± 1.4 | 14.696 ± 0.015 | 5.411 ± 0.005 | 5.405 ± 0.004 | 14.118 ± 0.013 | 85.34 ± 0.22 | 84.92 ± 0.16 | 63.41 ± 0.02 |
| 550 | 555 | 147.2 ± 2.4 | 14.787 ± 0.009 | 5.410 ± 0.004 | 5.417 ± 0.008 | 14.169 ± 0.025 | 84.94 ± 0.21 | 85.26 ± 0.12 | 63.51 ± 0.23 |
| 800 | 801 | 213.7 ± 1.6 | 14.854 ± 0.026 | 5.423 ± 0.006 | 5.433 ± 0.009 | 14.142 ± 0.058 | 85.20 ± 0.14 | 84.98 ± 0.29 | 63.65 ± 0.29 |
| 1075 | 1087 | 295.0 ± 1.9 | 14.953 ± 0.027 | 5.438 ± 0.014 | 5.449 ± 0.020 | 14.105 ± 0.032 | 85.52 ± 0.09 | 85.19 ± 0.24 | 64.01 ± 0.31 |
| 1325 | 1343 | 372.1 ± 3.9 | 14.980 ± 0.032 | 5.448 ± 0.007 | 5.450 ± 0.010 | 14.151 ± 0.073 | 85.40 ± 0.20 | 85.37 ± 0.23 | 63.61 ± 0.25 |

A run that is still changing shows a drift. These are successive tenths of each measured stretch, as the enthalpy in meV per atom and V in Å³ per atom.

| Tenth | 300 K | 550 K | 800 K | 1075 K | 1325 K |
| --- | --- | --- | --- | --- | --- |
| 1 | 76.9, 14.693 | 139.4, 14.832 | 211.2, 14.756 | 281.4, 14.813 | 370.2, 14.934 |
| 2 | 77.1, 14.744 | 141.0, 14.797 | 214.5, 14.855 | 304.2, 15.004 | 361.6, 15.014 |
| 3 | 76.5, 14.680 | 148.1, 14.814 | 206.4, 14.902 | 298.9, 15.013 | 383.0, 15.006 |
| 4 | 80.0, 14.654 | 146.7, 14.720 | 210.5, 14.868 | 287.1, 14.967 | 378.6, 15.127 |
| 5 | 78.9, 14.740 | 144.2, 14.849 | 209.7, 14.901 | 280.8, 14.973 | 378.0, 15.060 |
| 6 | 76.7, 14.579 | 146.8, 14.685 | 216.7, 14.873 | 300.2, 14.942 | 357.6, 15.015 |
| 7 | 85.3, 14.681 | 154.0, 14.770 | 217.7, 14.860 | 305.1, 14.901 | 383.7, 14.846 |
| 8 | 83.8, 14.705 | 141.1, 14.826 | 217.3, 14.966 | 296.0, 14.856 | 381.3, 14.950 |
| 9 | 78.1, 14.748 | 150.6, 14.739 | 222.8, 14.797 | 300.0, 15.036 | 358.6, 14.839 |
| 10 | 77.2, 14.734 | 159.7, 14.837 | 210.4, 14.759 | 296.5, 15.023 | 368.9, 15.013 |

Straight lines were put through the runs at 300, 550, 800, 1075 and 1325 K. They take the two coldest runs, and further ones for as long as the framework stands, no element diffuses and the relaxed frame stays within 3 meV per atom of the coldest's (below). A line's slope is Σ (T − T̄) y / Σ (T − T̄)², where T is the temperature found and Σ (T − T̄)² = 687837 K². With y = ln V, the volume's expansion is 12.990/687837 = 19 ± 2 × 10⁻⁶/K. The same for a, b and c gives 7 ± 2, 8 ± 2 and 0 ± 4 × 10⁻⁶/K. With y the enthalpy in meV, the heat capacity is 192619/687837 = 0.2800 meV/K per atom, or 3.25 ± 0.05 k. The errors are from the blocks' errors, or from the points' scatter about the line where that is larger. These are means over that range with classical nuclei, and a classical harmonic crystal has exactly 3 k.

### Whether it survives

The last frame of each run was relaxed at 0 K, cell and all. A crystal that only vibrated returns to its starting energy, one that gathered defects ends above it, and an end below it is a lower structure or distortion that this box can hold. The framework counts as standing if the order's mean over the atoms is over 0.2 and some element's is over 0.3.

| T (K) | O order | F order | Fe order | Pd order | Mean order | Relaxed energy (meV/atom) | Relaxed V (Å³/atom) | Atoms off their sites |
| --- | --- | --- | --- | --- | --- | --- | --- | --- |
| 300 | 0.98 | 0.84 | 0.98 | 0.98 | 0.90 | 1.6 | 14.595 | 48 F |
| 550 | 0.97 | 0.68 | 0.96 | 0.97 | 0.81 | 0.0 | 14.244 | 108 F |
| 800 | 0.96 | 0.68 | 0.95 | 0.95 | 0.80 | 0.8 | 14.410 | 66 F |
| 1075 | 0.94 | 0.65 | 0.93 | 0.93 | 0.77 | 0.8 | 14.415 | 66 F |
| 1325 | 0.92 | 0.60 | 0.91 | 0.89 | 0.73 | 1.4 | 14.517 | 0 |

The framework stood for 50 ps at 300, 550, 800, 1075 and 1325 K. That from 300 K ended 1.6 meV per atom above the starting structure, with 48 atoms more than 0.7 Å from any starting site of their element, and 800, 1075 and 1325 K gave a higher state too. That from 550 K ended level with the starting structure, with 108 atoms more than 0.7 Å from any starting site of their element. No element's own diffusion was resolved while the framework stood.

### Thermal motion

The atoms' paths were followed over the last 40 ps of each run.

The mean squared displacement of O, in Å²:

| Time (ps) | 300 K | 550 K | 800 K | 1075 K | 1325 K |
| --- | --- | --- | --- | --- | --- |
| 0.05 | 0.021 | 0.040 | 0.057 | 0.088 | 0.120 |
| 0.10 | 0.040 | 0.073 | 0.100 | 0.145 | 0.185 |
| 0.15 | 0.043 | 0.079 | 0.111 | 0.170 | 0.230 |
| 0.25 | 0.062 | 0.114 | 0.156 | 0.225 | 0.303 |
| 0.45 | 0.048 | 0.085 | 0.128 | 0.187 | 0.265 |
| 0.75 | 0.042 | 0.073 | 0.103 | 0.150 | 0.208 |
| 1.35 | 0.039 | 0.074 | 0.106 | 0.159 | 0.228 |
| 2.30 | 0.047 | 0.084 | 0.120 | 0.167 | 0.239 |
| 4.00 | 0.043 | 0.078 | 0.112 | 0.172 | 0.235 |
| 6.00 | 0.047 | 0.081 | 0.113 | 0.169 | 0.244 |
| 8.00 | 0.048 | 0.080 | 0.117 | 0.167 | 0.234 |
| 10.00 | 0.048 | 0.080 | 0.115 | 0.191 | 0.249 |
| 12.00 | 0.042 | 0.079 | 0.101 | 0.161 | 0.251 |
| 14.00 | 0.047 | 0.091 | 0.117 | 0.174 | 0.224 |
| 16.00 | 0.048 | 0.082 | 0.116 | 0.158 | 0.225 |

The mean squared displacement of F, in Å²:

| Time (ps) | 300 K | 550 K | 800 K | 1075 K | 1325 K |
| --- | --- | --- | --- | --- | --- |
| 0.05 | 0.056 | 0.104 | 0.147 | 0.203 | 0.252 |
| 0.10 | 0.111 | 0.204 | 0.284 | 0.394 | 0.488 |
| 0.15 | 0.126 | 0.233 | 0.325 | 0.456 | 0.572 |
| 0.25 | 0.141 | 0.266 | 0.363 | 0.500 | 0.635 |
| 0.45 | 0.135 | 0.255 | 0.335 | 0.428 | 0.566 |
| 0.75 | 0.138 | 0.247 | 0.319 | 0.411 | 0.545 |
| 1.35 | 0.146 | 0.261 | 0.325 | 0.418 | 0.559 |
| 2.30 | 0.164 | 0.259 | 0.324 | 0.418 | 0.578 |
| 4.00 | 0.193 | 0.260 | 0.333 | 0.427 | 0.582 |
| 6.00 | 0.186 | 0.278 | 0.323 | 0.428 | 0.585 |
| 8.00 | 0.183 | 0.272 | 0.317 | 0.433 | 0.606 |
| 10.00 | 0.222 | 0.263 | 0.335 | 0.432 | 0.595 |
| 12.00 | 0.208 | 0.277 | 0.331 | 0.434 | 0.607 |
| 14.00 | 0.214 | 0.283 | 0.347 | 0.463 | 0.617 |
| 16.00 | 0.200 | 0.264 | 0.328 | 0.432 | 0.601 |

The mean squared displacement of Fe, in Å²:

| Time (ps) | 300 K | 550 K | 800 K | 1075 K | 1325 K |
| --- | --- | --- | --- | --- | --- |
| 0.05 | 0.020 | 0.036 | 0.052 | 0.072 | 0.091 |
| 0.10 | 0.032 | 0.060 | 0.086 | 0.125 | 0.165 |
| 0.15 | 0.040 | 0.075 | 0.106 | 0.154 | 0.204 |
| 0.25 | 0.046 | 0.085 | 0.121 | 0.174 | 0.234 |
| 0.45 | 0.033 | 0.062 | 0.090 | 0.128 | 0.185 |
| 0.75 | 0.036 | 0.065 | 0.093 | 0.133 | 0.184 |
| 1.35 | 0.034 | 0.064 | 0.091 | 0.127 | 0.185 |
| 2.30 | 0.036 | 0.065 | 0.093 | 0.134 | 0.193 |
| 4.00 | 0.038 | 0.064 | 0.090 | 0.136 | 0.193 |
| 6.00 | 0.041 | 0.066 | 0.092 | 0.139 | 0.185 |
| 8.00 | 0.040 | 0.069 | 0.094 | 0.140 | 0.195 |
| 10.00 | 0.045 | 0.068 | 0.093 | 0.132 | 0.184 |
| 12.00 | 0.040 | 0.065 | 0.091 | 0.132 | 0.200 |
| 14.00 | 0.042 | 0.067 | 0.099 | 0.144 | 0.199 |
| 16.00 | 0.039 | 0.071 | 0.092 | 0.145 | 0.186 |

The mean squared displacement of Pd, in Å²:

| Time (ps) | 300 K | 550 K | 800 K | 1075 K | 1325 K |
| --- | --- | --- | --- | --- | --- |
| 0.05 | 0.014 | 0.027 | 0.038 | 0.053 | 0.066 |
| 0.10 | 0.035 | 0.067 | 0.096 | 0.140 | 0.177 |
| 0.15 | 0.046 | 0.089 | 0.129 | 0.195 | 0.255 |
| 0.25 | 0.048 | 0.094 | 0.142 | 0.218 | 0.321 |
| 0.45 | 0.045 | 0.084 | 0.129 | 0.187 | 0.307 |
| 0.75 | 0.037 | 0.067 | 0.094 | 0.138 | 0.241 |
| 1.35 | 0.033 | 0.063 | 0.097 | 0.154 | 0.261 |
| 2.30 | 0.040 | 0.077 | 0.117 | 0.167 | 0.270 |
| 4.00 | 0.036 | 0.070 | 0.106 | 0.172 | 0.275 |
| 6.00 | 0.040 | 0.074 | 0.110 | 0.167 | 0.277 |
| 8.00 | 0.040 | 0.075 | 0.107 | 0.165 | 0.264 |
| 10.00 | 0.042 | 0.074 | 0.106 | 0.180 | 0.273 |
| 12.00 | 0.036 | 0.074 | 0.105 | 0.158 | 0.280 |
| 14.00 | 0.038 | 0.077 | 0.102 | 0.187 | 0.237 |
| 16.00 | 0.041 | 0.069 | 0.099 | 0.164 | 0.262 |

U is the variance of an atom's position along one direction, for the atoms that kept to one site, with their mean position over each picosecond within 1 Å of it, and B = 8π²U is the thermal factor that diffraction would measure. Their errors are from the scatter among copies of one site, and from how far the run was off its temperature, and are doubled, since the copies don't move independently. The counts and the furthest move compare an atom's mean position in the last picosecond with that in the first, so they leave out vibration and fast turning. D is a sixth of the slope of the mean squared displacement, between a tenth and four tenths of the run. It is resolved if it's over three times its error, from resampling the atoms, and ten atoms went beyond 2 Å, or if it's over twice its error and five went beyond 6 Å. The element then diffuses if two went beyond 6 Å, and otherwise D is an upper limit. Short of that, it changes place if any atom went beyond 2 Å, and strays if over a quarter of its atoms didn't keep to one site. Otherwise it vibrates, off its site if half its atoms ended over 0.5 Å from any.

| T (K) | Element | Atoms | Kept one site | Median from a site (Å) | U (Å²) | B (Å²) | Over 2 Å | Over 6 Å | Furthest (Å) | D (cm²/s) | Verdict |
| --- | --- | --- | --- | --- | --- | --- | --- | --- | --- | --- | --- |
| 300 | O | 18 | 18 | 0.06 | 0.0075 ± 0.0002 | 0.60 ± 0.02 | 0 | 0 | 0.1 | not resolved | vibrates |
| 300 | F | 126 | 126 | 0.40 | 0.0313 ± 0.0006 | 2.47 ± 0.05 | 0 | 0 | 0.5 | not resolved | vibrates |
| 300 | Fe | 45 | 45 | 0.05 | 0.0064 ± 0.0001 | 0.51 ± 0.01 | 0 | 0 | 0.1 | not resolved | vibrates |
| 300 | Pd | 36 | 36 | 0.02 | 0.0064 ± 0.0001 | 0.51 ± 0.01 | 0 | 0 | 0.1 | not resolved | vibrates |
| 550 | O | 18 | 18 | 0.08 | 0.0136 ± 0.0004 | 1.07 ± 0.03 | 0 | 0 | 0.1 | not resolved | vibrates |
| 550 | F | 126 | 126 | 0.61 | 0.0435 ± 0.0008 | 3.43 ± 0.07 | 0 | 0 | 0.3 | not resolved | vibrates off its site |
| 550 | Fe | 45 | 45 | 0.08 | 0.0112 ± 0.0003 | 0.88 ± 0.02 | 0 | 0 | 0.1 | not resolved | vibrates |
| 550 | Pd | 36 | 36 | 0.03 | 0.0121 ± 0.0003 | 0.96 ± 0.03 | 0 | 0 | 0.1 | not resolved | vibrates |
| 800 | O | 18 | 18 | 0.07 | 0.0192 ± 0.0005 | 1.52 ± 0.04 | 0 | 0 | 0.2 | not resolved | vibrates |
| 800 | F | 126 | 126 | 0.40 | 0.0545 ± 0.0004 | 4.30 ± 0.03 | 0 | 0 | 0.5 | not resolved | vibrates |
| 800 | Fe | 45 | 45 | 0.08 | 0.0158 ± 0.0002 | 1.24 ± 0.01 | 0 | 0 | 0.2 | not resolved | vibrates |
| 800 | Pd | 36 | 36 | 0.04 | 0.0182 ± 0.0004 | 1.43 ± 0.03 | 0 | 0 | 0.1 | not resolved | vibrates |
| 1075 | O | 18 | 18 | 0.09 | 0.0287 ± 0.0009 | 2.26 ± 0.07 | 0 | 0 | 0.1 | not resolved | vibrates |
| 1075 | F | 126 | 126 | 0.44 | 0.0706 ± 0.0017 | 5.58 ± 0.13 | 0 | 0 | 0.3 | not resolved | vibrates |
| 1075 | Fe | 45 | 45 | 0.08 | 0.0225 ± 0.0006 | 1.78 ± 0.05 | 0 | 0 | 0.1 | not resolved | vibrates |
| 1075 | Pd | 36 | 36 | 0.04 | 0.0281 ± 0.0015 | 2.22 ± 0.12 | 0 | 0 | 0.1 | not resolved | vibrates |
| 1325 | O | 18 | 18 | 0.09 | 0.0399 ± 0.0016 | 3.15 ± 0.13 | 0 | 0 | 0.2 | not resolved | vibrates |
| 1325 | F | 126 | 115 | 0.35 | 0.0907 ± 0.0026 | 7.16 ± 0.20 | 6 | 0 | 3.0 | not resolved | changes place |
| 1325 | Fe | 45 | 45 | 0.08 | 0.0315 ± 0.0011 | 2.49 ± 0.09 | 0 | 0 | 0.2 | not resolved | vibrates |
| 1325 | Pd | 36 | 33 | 0.05 | 0.0425 ± 0.0020 | 3.36 ± 0.15 | 0 | 0 | 0.5 | not resolved | vibrates |

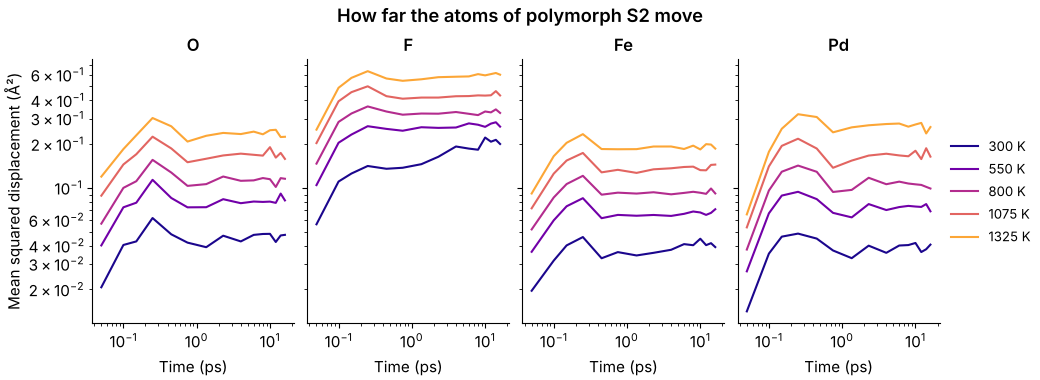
Each element's mean squared displacement against time in polymorph S2, with no defects put in. A level line is bounded motion, such as vibration or a group's turning, and one that keeps rising is hopping, diffusion or the sliding of layers or chains.

### Radial distributions

g(r) is the density of one element's atoms at a distance r from another's, over their mean density. It was gathered in the mean cell in steps of 0.05 Å, and is printed in steps of 0.1 Å from the first that isn't empty.

At 300 K:

| r (Å) | O–O | O–F | O–Fe | O–Pd | F–F | F–Fe | F–Pd | Fe–Fe | Fe–Pd | Pd–Pd |
| --- | --- | --- | --- | --- | --- | --- | --- | --- | --- | --- |
| 1.75 | 0 | 0 | 0.14 | 0 | 0 | 0.24 | 0 | 0 | 0 | 0 |
| 1.85 | 0 | 0 | 8.73 | 0.51 | 0 | 9.06 | 0.05 | 0 | 0 | 0 |
| 1.95 | 0 | 0 | 6.88 | 21.88 | 0 | 15.81 | 1.30 | 0 | 0 | 0 |
| 2.05 | 0 | 0 | 0.47 | 28.74 | 0 | 3.70 | 1.17 | 0 | 0 | 0 |
| 2.15 | 0 | 0 | 0 | 2.79 | 0 | 0.25 | 0.08 | 0 | 0 | 0 |
| 2.25 | 0 | 0 | 0 | 0.11 | 0 | 0.01 | 0 | 0 | 0 | 0 |
| 2.35 | 0 | 0.01 | 0 | 0 | 0.06 | 0 | 0 | 0 | 0 | 0 |
| 2.45 | 0 | 0.04 | 0 | 0 | 0.56 | 0 | 0 | 0 | 0 | 0.03 |
| 2.55 | 0 | 0.49 | 0 | 0 | 2.32 | 0 | 0 | 0 | 0 | 2.05 |
| 2.65 | 0 | 1.57 | 0 | 0 | 4.92 | 0 | 0 | 0 | 0 | 18.17 |
| 2.75 | 0 | 1.88 | 0 | 0 | 5.13 | 0 | 0.01 | 0 | 0 | 21.37 |
| 2.85 | 0 | 1.18 | 0 | 0 | 3.06 | 0 | 0.05 | 0 | 0.01 | 12.08 |
| 2.95 | 0 | 0.36 | 0 | 0.03 | 1.30 | 0 | 0.24 | 0 | 0.08 | 3.73 |
| 3.05 | 0 | 0.24 | 0 | 0.61 | 0.56 | 0 | 0.59 | 0 | 0.59 | 0.57 |
| 3.15 | 0 | 0.76 | 0 | 2.16 | 0.43 | 0.01 | 0.76 | 0 | 1.57 | 0.02 |
| 3.25 | 0 | 1.34 | 0 | 2.94 | 0.45 | 0.01 | 0.61 | 0 | 2.06 | 0 |
| 3.35 | 0 | 1.56 | 0 | 3.10 | 0.49 | 0.04 | 0.62 | 0 | 1.23 | 0 |
| 3.45 | 0 | 1.39 | 0 | 4.56 | 0.47 | 0.10 | 0.91 | 0.04 | 0.68 | 0 |
| 3.55 | 0 | 0.99 | 0 | 3.95 | 0.49 | 0.17 | 1.07 | 0.39 | 1.10 | 0 |
| 3.65 | 0 | 0.59 | 0 | 1.30 | 0.56 | 0.24 | 0.90 | 2.08 | 0.58 | 0 |
| 3.75 | 0.05 | 0.33 | 0 | 0.31 | 0.94 | 0.38 | 0.66 | 7.32 | 0.65 | 0 |
| 3.85 | 1.24 | 0.28 | 0 | 0.03 | 1.58 | 0.73 | 0.51 | 8.01 | 0.97 | 0 |
| 3.95 | 9.00 | 0.27 | 0 | 0.01 | 1.35 | 1.51 | 0.50 | 1.60 | 0.40 | 0 |
| 4.05 | 12.55 | 0.30 | 0.02 | 0.13 | 0.85 | 2.60 | 0.53 | 0.06 | 0.02 | 0 |
| 4.15 | 3.77 | 0.39 | 0.22 | 1.48 | 0.80 | 3.32 | 0.65 | 0 | 0.01 | 0 |
| 4.25 | 0.45 | 0.51 | 0.69 | 5.07 | 0.89 | 3.67 | 0.78 | 0 | 0.09 | 0 |
| 4.35 | 0 | 0.77 | 1.09 | 7.01 | 1.01 | 3.24 | 0.84 | 0 | 0.28 | 0.06 |
| 4.45 | 0 | 1.09 | 0.81 | 5.32 | 1.15 | 2.42 | 0.71 | 0 | 0.71 | 0.73 |
| 4.55 | 0 | 1.05 | 0.26 | 2.83 | 1.25 | 1.38 | 0.63 | 0 | 1.04 | 2.71 |
| 4.65 | 0 | 0.93 | 0.22 | 0.90 | 1.30 | 0.68 | 0.67 | 0.01 | 1.09 | 3.22 |
| 4.75 | 0 | 0.69 | 0.72 | 0.13 | 1.28 | 0.37 | 0.83 | 0.09 | 1.20 | 4.20 |
| 4.85 | 0 | 0.55 | 1.66 | 0.01 | 1.20 | 0.25 | 0.95 | 0.35 | 0.95 | 5.11 |
| 4.95 | 0 | 0.56 | 2.90 | 0 | 1.04 | 0.26 | 0.98 | 0.87 | 1.01 | 2.62 |
| 5.05 | 0.08 | 0.67 | 3.12 | 0 | 0.98 | 0.36 | 0.91 | 0.95 | 0.87 | 0.63 |
| 5.15 | 0.67 | 0.77 | 2.94 | 0 | 0.97 | 0.52 | 0.94 | 0.95 | 0.96 | 0.13 |
| 5.25 | 2.93 | 0.86 | 1.60 | 0.01 | 1.15 | 0.69 | 1.03 | 2.26 | 1.13 | 1.00 |
| 5.35 | 5.97 | 1.05 | 0.56 | 0.14 | 1.36 | 0.90 | 1.02 | 4.32 | 1.49 | 3.66 |
| 5.45 | 7.00 | 1.08 | 0.06 | 0.58 | 1.31 | 1.02 | 0.84 | 4.13 | 1.26 | 3.90 |
| 5.55 | 4.67 | 0.98 | 0.04 | 1.53 | 1.17 | 1.18 | 0.63 | 2.25 | 0.85 | 2.15 |
| 5.65 | 3.56 | 0.86 | 0.17 | 1.49 | 1.04 | 1.74 | 0.50 | 1.52 | 0.87 | 1.79 |
| 5.75 | 2.47 | 0.75 | 0.76 | 1.39 | 1.04 | 2.15 | 0.58 | 1.13 | 1.40 | 1.37 |
| 5.85 | 1.26 | 0.64 | 1.31 | 1.89 | 1.06 | 1.68 | 0.85 | 0.42 | 1.29 | 0.50 |
| 5.95 | 0.32 | 0.76 | 1.10 | 2.42 | 1.09 | 1.23 | 1.17 | 0.07 | 0.96 | 0.09 |

At 550 K:

| r (Å) | O–O | O–F | O–Fe | O–Pd | F–F | F–Fe | F–Pd | Fe–Fe | Fe–Pd | Pd–Pd |
| --- | --- | --- | --- | --- | --- | --- | --- | --- | --- | --- |
| 1.65 | 0 | 0 | 0 | 0 | 0 | 0.01 | 0 | 0 | 0 | 0 |
| 1.75 | 0 | 0 | 0.99 | 0 | 0 | 0.85 | 0 | 0 | 0 | 0 |
| 1.85 | 0 | 0 | 7.44 | 1.92 | 0 | 9.26 | 0.12 | 0 | 0 | 0 |
| 1.95 | 0 | 0 | 6.55 | 21.21 | 0 | 12.95 | 1.06 | 0 | 0 | 0 |
| 2.05 | 0 | 0 | 1.15 | 25.21 | 0 | 4.93 | 1.09 | 0 | 0 | 0 |
| 2.15 | 0 | 0 | 0.13 | 5.38 | 0 | 0.95 | 0.27 | 0 | 0 | 0 |
| 2.25 | 0 | 0 | 0.01 | 0.47 | 0.03 | 0.11 | 0.05 | 0 | 0 | 0 |
| 2.35 | 0 | 0.03 | 0 | 0.03 | 0.28 | 0.02 | 0 | 0 | 0 | 0 |
| 2.45 | 0 | 0.16 | 0 | 0 | 1.08 | 0 | 0 | 0 | 0 | 0.40 |
| 2.55 | 0 | 0.62 | 0 | 0 | 2.61 | 0 | 0 | 0 | 0 | 5.05 |
| 2.65 | 0 | 1.34 | 0 | 0 | 3.99 | 0 | 0.01 | 0 | 0 | 15.58 |
| 2.75 | 0 | 1.58 | 0 | 0.01 | 4.16 | 0 | 0.04 | 0 | 0 | 18.80 |
| 2.85 | 0 | 1.16 | 0 | 0.01 | 3.03 | 0 | 0.12 | 0 | 0.03 | 11.36 |
| 2.95 | 0 | 0.59 | 0 | 0.16 | 1.80 | 0 | 0.28 | 0 | 0.15 | 5.30 |
| 3.05 | 0 | 0.47 | 0 | 0.72 | 0.91 | 0 | 0.52 | 0 | 0.69 | 1.29 |
| 3.15 | 0 | 0.85 | 0 | 2.23 | 0.55 | 0 | 0.63 | 0 | 1.47 | 0.38 |
| 3.25 | 0 | 1.32 | 0 | 2.95 | 0.45 | 0.01 | 0.68 | 0 | 1.70 | 0.03 |
| 3.35 | 0 | 1.41 | 0 | 3.56 | 0.41 | 0.02 | 0.71 | 0 | 1.29 | 0 |
| 3.45 | 0 | 1.17 | 0 | 3.41 | 0.44 | 0.08 | 0.83 | 0.08 | 0.88 | 0 |
| 3.55 | 0 | 0.94 | 0 | 3.35 | 0.47 | 0.17 | 0.89 | 0.40 | 0.89 | 0 |
| 3.65 | 0 | 0.62 | 0 | 1.89 | 0.60 | 0.25 | 0.83 | 2.53 | 0.74 | 0 |
| 3.75 | 0.09 | 0.42 | 0 | 0.62 | 0.98 | 0.49 | 0.76 | 6.36 | 0.79 | 0 |
| 3.85 | 2.31 | 0.34 | 0 | 0.15 | 1.44 | 0.99 | 0.59 | 7.07 | 0.81 | 0 |
| 3.95 | 8.75 | 0.28 | 0.02 | 0.09 | 1.32 | 1.62 | 0.52 | 2.63 | 0.38 | 0 |
| 4.05 | 10.23 | 0.34 | 0.07 | 0.55 | 0.99 | 2.35 | 0.56 | 0.39 | 0.11 | 0 |
| 4.15 | 4.36 | 0.43 | 0.30 | 1.96 | 0.85 | 3.08 | 0.62 | 0.07 | 0.06 | 0 |
| 4.25 | 1.27 | 0.53 | 0.58 | 4.68 | 0.87 | 3.35 | 0.74 | 0 | 0.13 | 0.05 |
| 4.35 | 0.17 | 0.74 | 0.88 | 5.74 | 1.00 | 2.98 | 0.78 | 0 | 0.36 | 0.22 |
| 4.45 | 0 | 0.88 | 0.73 | 5.17 | 1.16 | 2.43 | 0.74 | 0 | 0.68 | 1.08 |
| 4.55 | 0.02 | 0.95 | 0.46 | 2.86 | 1.22 | 1.60 | 0.70 | 0 | 0.96 | 2.28 |
| 4.65 | 0 | 0.83 | 0.40 | 1.41 | 1.30 | 0.94 | 0.76 | 0.03 | 1.08 | 3.46 |
| 4.75 | 0 | 0.70 | 0.80 | 0.43 | 1.27 | 0.54 | 0.86 | 0.12 | 1.04 | 3.87 |
| 4.85 | 0.01 | 0.61 | 1.68 | 0.08 | 1.23 | 0.34 | 0.92 | 0.35 | 1.06 | 4.00 |
| 4.95 | 0.03 | 0.68 | 2.50 | 0.01 | 1.06 | 0.28 | 0.94 | 0.64 | 0.94 | 2.84 |
| 5.05 | 0.21 | 0.77 | 2.99 | 0 | 1.05 | 0.36 | 0.93 | 0.97 | 0.90 | 1.29 |
| 5.15 | 1.28 | 0.84 | 2.59 | 0.01 | 1.06 | 0.48 | 0.95 | 1.33 | 1.01 | 0.61 |
| 5.25 | 3.23 | 0.97 | 1.78 | 0.05 | 1.15 | 0.62 | 0.93 | 2.41 | 1.21 | 1.34 |
| 5.35 | 5.20 | 0.99 | 0.80 | 0.24 | 1.22 | 0.80 | 0.93 | 3.65 | 1.29 | 3.07 |
| 5.45 | 5.95 | 1.00 | 0.29 | 0.67 | 1.19 | 0.99 | 0.78 | 3.71 | 1.17 | 3.36 |
| 5.55 | 4.81 | 0.89 | 0.12 | 1.25 | 1.13 | 1.25 | 0.67 | 2.56 | 1.06 | 2.57 |
| 5.65 | 3.65 | 0.83 | 0.32 | 1.45 | 1.03 | 1.71 | 0.62 | 1.66 | 1.02 | 1.63 |
| 5.75 | 2.28 | 0.80 | 0.75 | 1.59 | 1.05 | 2.00 | 0.67 | 1.10 | 1.23 | 1.29 |
| 5.85 | 1.55 | 0.77 | 1.11 | 1.91 | 1.05 | 1.68 | 0.86 | 0.57 | 1.15 | 0.67 |
| 5.95 | 0.65 | 0.81 | 1.08 | 2.04 | 1.09 | 1.34 | 1.06 | 0.24 | 0.95 | 0.26 |

At 800 K:

| r (Å) | O–O | O–F | O–Fe | O–Pd | F–F | F–Fe | F–Pd | Fe–Fe | Fe–Pd | Pd–Pd |
| --- | --- | --- | --- | --- | --- | --- | --- | --- | --- | --- |
| 1.65 | 0 | 0 | 0 | 0 | 0 | 0.01 | 0 | 0 | 0 | 0 |
| 1.75 | 0 | 0 | 1.60 | 0 | 0 | 1.37 | 0 | 0 | 0 | 0 |
| 1.85 | 0 | 0 | 6.66 | 3.20 | 0 | 9.09 | 0.19 | 0 | 0 | 0 |
| 1.95 | 0 | 0 | 5.60 | 20.89 | 0 | 11.15 | 1.03 | 0 | 0 | 0 |
| 2.05 | 0 | 0 | 2.10 | 21.65 | 0 | 5.55 | 0.90 | 0 | 0 | 0 |
| 2.15 | 0 | 0 | 0.24 | 7.32 | 0.01 | 1.42 | 0.38 | 0 | 0 | 0 |
| 2.25 | 0 | 0.01 | 0.03 | 1.10 | 0.07 | 0.34 | 0.05 | 0 | 0 | 0 |
| 2.35 | 0 | 0.05 | 0 | 0.15 | 0.45 | 0.06 | 0.02 | 0 | 0 | 0.04 |
| 2.45 | 0 | 0.32 | 0 | 0 | 1.41 | 0.01 | 0 | 0 | 0 | 0.68 |
| 2.55 | 0 | 0.69 | 0 | 0 | 2.61 | 0 | 0.01 | 0 | 0 | 5.93 |
| 2.65 | 0 | 1.30 | 0 | 0 | 3.53 | 0 | 0.03 | 0 | 0 | 14.64 |
| 2.75 | 0 | 1.23 | 0 | 0.01 | 3.61 | 0 | 0.07 | 0 | 0.02 | 15.88 |
| 2.85 | 0 | 1.06 | 0 | 0.11 | 2.89 | 0 | 0.17 | 0 | 0.07 | 11.76 |
| 2.95 | 0 | 0.81 | 0 | 0.36 | 1.93 | 0 | 0.32 | 0 | 0.22 | 5.84 |
| 3.05 | 0 | 0.73 | 0 | 1.07 | 1.14 | 0.01 | 0.46 | 0 | 0.80 | 2.53 |
| 3.15 | 0 | 0.97 | 0 | 1.99 | 0.68 | 0.01 | 0.58 | 0 | 1.27 | 0.64 |
| 3.25 | 0 | 1.17 | 0 | 2.65 | 0.53 | 0.03 | 0.70 | 0 | 1.50 | 0.10 |
| 3.35 | 0 | 1.21 | 0 | 3.35 | 0.43 | 0.06 | 0.71 | 0.03 | 1.30 | 0.01 |
| 3.45 | 0 | 1.07 | 0 | 3.08 | 0.46 | 0.09 | 0.87 | 0.09 | 1.05 | 0.01 |
| 3.55 | 0 | 0.82 | 0 | 2.93 | 0.49 | 0.19 | 0.82 | 0.75 | 0.84 | 0.01 |
| 3.65 | 0 | 0.60 | 0 | 2.07 | 0.67 | 0.34 | 0.79 | 2.63 | 0.78 | 0 |
| 3.75 | 0.28 | 0.48 | 0 | 1.00 | 0.98 | 0.56 | 0.71 | 5.79 | 0.79 | 0 |
| 3.85 | 2.93 | 0.40 | 0 | 0.41 | 1.34 | 1.02 | 0.66 | 6.01 | 0.66 | 0 |
| 3.95 | 8.13 | 0.40 | 0.03 | 0.21 | 1.33 | 1.66 | 0.62 | 3.21 | 0.49 | 0 |
| 4.05 | 9.10 | 0.41 | 0.13 | 0.72 | 1.02 | 2.27 | 0.60 | 0.86 | 0.17 | 0 |
| 4.15 | 4.79 | 0.44 | 0.31 | 2.25 | 0.92 | 2.81 | 0.65 | 0.14 | 0.11 | 0.02 |
| 4.25 | 1.62 | 0.57 | 0.56 | 4.07 | 0.88 | 3.05 | 0.70 | 0.02 | 0.20 | 0.06 |
| 4.35 | 0.35 | 0.71 | 0.76 | 5.14 | 0.99 | 2.83 | 0.74 | 0 | 0.38 | 0.33 |
| 4.45 | 0.07 | 0.82 | 0.69 | 4.64 | 1.13 | 2.37 | 0.74 | 0 | 0.63 | 1.09 |
| 4.55 | 0 | 0.86 | 0.56 | 3.22 | 1.16 | 1.72 | 0.76 | 0.03 | 0.81 | 2.27 |
| 4.65 | 0 | 0.86 | 0.58 | 1.71 | 1.19 | 1.09 | 0.77 | 0.07 | 1.05 | 3.16 |
| 4.75 | 0.01 | 0.77 | 0.98 | 0.75 | 1.22 | 0.68 | 0.84 | 0.23 | 1.06 | 3.53 |
| 4.85 | 0.03 | 0.72 | 1.63 | 0.21 | 1.18 | 0.44 | 0.94 | 0.34 | 1.04 | 3.63 |
| 4.95 | 0.27 | 0.74 | 2.19 | 0.08 | 1.18 | 0.38 | 0.93 | 0.67 | 0.95 | 2.67 |
| 5.05 | 0.58 | 0.73 | 2.61 | 0.01 | 1.10 | 0.41 | 0.91 | 0.92 | 0.97 | 1.81 |
| 5.15 | 1.46 | 0.83 | 2.40 | 0.04 | 1.08 | 0.50 | 0.87 | 1.62 | 1.06 | 1.10 |
| 5.25 | 2.87 | 0.90 | 1.88 | 0.12 | 1.14 | 0.63 | 0.94 | 2.34 | 1.14 | 1.66 |
| 5.35 | 4.54 | 0.95 | 1.01 | 0.33 | 1.16 | 0.78 | 0.87 | 3.04 | 1.23 | 2.60 |
| 5.45 | 4.48 | 0.96 | 0.49 | 0.73 | 1.15 | 0.98 | 0.79 | 3.24 | 1.15 | 2.82 |
| 5.55 | 5.17 | 0.93 | 0.28 | 1.10 | 1.09 | 1.22 | 0.71 | 2.66 | 1.12 | 2.53 |
| 5.65 | 3.87 | 0.81 | 0.36 | 1.35 | 1.05 | 1.60 | 0.68 | 1.77 | 1.11 | 1.90 |
| 5.75 | 2.43 | 0.78 | 0.70 | 1.48 | 1.06 | 1.79 | 0.75 | 1.20 | 1.13 | 1.29 |
| 5.85 | 1.67 | 0.78 | 0.97 | 1.72 | 1.08 | 1.64 | 0.88 | 0.76 | 1.11 | 0.79 |
| 5.95 | 0.99 | 0.80 | 1.04 | 1.77 | 1.08 | 1.34 | 1.04 | 0.46 | 0.93 | 0.45 |

At 1075 K:

| r (Å) | O–O | O–F | O–Fe | O–Pd | F–F | F–Fe | F–Pd | Fe–Fe | Fe–Pd | Pd–Pd |
| --- | --- | --- | --- | --- | --- | --- | --- | --- | --- | --- |
| 1.65 | 0 | 0 | 0 | 0 | 0 | 0.11 | 0 | 0 | 0 | 0 |
| 1.75 | 0 | 0 | 1.69 | 0.08 | 0 | 2.15 | 0.01 | 0 | 0 | 0 |
| 1.85 | 0 | 0 | 6.32 | 3.92 | 0 | 8.42 | 0.24 | 0 | 0 | 0 |
| 1.95 | 0 | 0 | 5.52 | 19.33 | 0 | 9.63 | 0.97 | 0 | 0 | 0 |
| 2.05 | 0 | 0 | 2.28 | 19.21 | 0 | 5.42 | 0.84 | 0 | 0 | 0 |
| 2.15 | 0 | 0 | 0.32 | 8.69 | 0.04 | 2.08 | 0.35 | 0 | 0 | 0 |
| 2.25 | 0 | 0.03 | 0.09 | 2.26 | 0.17 | 0.72 | 0.12 | 0 | 0 | 0 |
| 2.35 | 0 | 0.14 | 0.04 | 0.45 | 0.69 | 0.24 | 0.05 | 0 | 0 | 0.13 |
| 2.45 | 0 | 0.34 | 0.01 | 0.15 | 1.50 | 0.08 | 0.01 | 0 | 0 | 1.60 |
| 2.55 | 0 | 0.72 | 0 | 0.03 | 2.57 | 0.04 | 0.02 | 0 | 0 | 6.99 |
| 2.65 | 0 | 1.02 | 0 | 0.01 | 3.06 | 0.02 | 0.07 | 0 | 0 | 12.11 |
| 2.75 | 0 | 1.25 | 0 | 0.07 | 3.19 | 0 | 0.13 | 0 | 0.03 | 14.04 |
| 2.85 | 0 | 1.11 | 0 | 0.13 | 2.73 | 0 | 0.20 | 0 | 0.14 | 11.03 |
| 2.95 | 0 | 0.96 | 0 | 0.69 | 2.00 | 0.01 | 0.34 | 0 | 0.30 | 6.20 |
| 3.05 | 0 | 0.93 | 0 | 1.17 | 1.26 | 0.02 | 0.45 | 0 | 0.64 | 3.49 |
| 3.15 | 0 | 1.02 | 0 | 1.95 | 0.90 | 0.03 | 0.61 | 0.01 | 1.23 | 1.52 |
| 3.25 | 0 | 1.13 | 0 | 2.43 | 0.63 | 0.05 | 0.64 | 0.01 | 1.29 | 0.55 |
| 3.35 | 0 | 1.02 | 0 | 2.79 | 0.55 | 0.10 | 0.72 | 0.06 | 1.29 | 0.13 |
| 3.45 | 0 | 0.92 | 0 | 2.99 | 0.49 | 0.14 | 0.76 | 0.35 | 1.18 | 0.02 |
| 3.55 | 0 | 0.79 | 0.01 | 2.62 | 0.55 | 0.26 | 0.84 | 1.00 | 0.79 | 0.02 |
| 3.65 | 0.05 | 0.64 | 0 | 1.98 | 0.71 | 0.45 | 0.76 | 2.70 | 0.80 | 0.02 |
| 3.75 | 0.33 | 0.54 | 0.02 | 1.28 | 0.96 | 0.71 | 0.78 | 4.99 | 0.88 | 0 |
| 3.85 | 3.51 | 0.45 | 0.01 | 0.73 | 1.23 | 1.11 | 0.69 | 5.17 | 0.66 | 0.01 |
| 3.95 | 6.78 | 0.40 | 0.05 | 0.67 | 1.23 | 1.66 | 0.63 | 3.29 | 0.47 | 0.01 |
| 4.05 | 8.17 | 0.43 | 0.20 | 1.05 | 1.11 | 2.09 | 0.59 | 1.52 | 0.22 | 0 |
| 4.15 | 4.84 | 0.53 | 0.36 | 2.47 | 1.02 | 2.54 | 0.67 | 0.36 | 0.16 | 0.03 |
| 4.25 | 2.37 | 0.59 | 0.48 | 3.46 | 0.98 | 2.64 | 0.72 | 0.10 | 0.24 | 0.23 |
| 4.35 | 0.87 | 0.70 | 0.64 | 4.05 | 0.99 | 2.59 | 0.71 | 0.05 | 0.40 | 0.48 |
| 4.45 | 0.13 | 0.72 | 0.64 | 4.22 | 1.02 | 2.24 | 0.73 | 0.03 | 0.58 | 1.26 |
| 4.55 | 0.06 | 0.80 | 0.64 | 3.05 | 1.09 | 1.76 | 0.81 | 0.06 | 0.80 | 2.03 |
| 4.65 | 0.08 | 0.82 | 0.73 | 2.09 | 1.13 | 1.27 | 0.82 | 0.17 | 0.96 | 2.69 |
| 4.75 | 0.06 | 0.81 | 0.88 | 1.14 | 1.14 | 0.89 | 0.88 | 0.28 | 0.99 | 2.96 |
| 4.85 | 0.21 | 0.80 | 1.53 | 0.63 | 1.14 | 0.66 | 0.91 | 0.47 | 1.07 | 3.07 |
| 4.95 | 0.43 | 0.79 | 2.06 | 0.23 | 1.15 | 0.54 | 0.90 | 0.67 | 0.98 | 2.82 |
| 5.05 | 0.82 | 0.83 | 2.37 | 0.10 | 1.12 | 0.52 | 0.88 | 1.09 | 1.02 | 2.13 |
| 5.15 | 1.62 | 0.85 | 2.37 | 0.12 | 1.13 | 0.56 | 0.88 | 1.54 | 1.07 | 1.76 |
| 5.25 | 2.74 | 0.92 | 1.88 | 0.20 | 1.13 | 0.66 | 0.83 | 2.19 | 1.13 | 1.85 |
| 5.35 | 3.91 | 0.92 | 1.15 | 0.37 | 1.16 | 0.77 | 0.80 | 2.59 | 1.23 | 2.27 |
| 5.45 | 4.29 | 0.89 | 0.66 | 0.67 | 1.15 | 0.94 | 0.82 | 2.81 | 1.12 | 2.54 |
| 5.55 | 3.82 | 0.92 | 0.40 | 1.01 | 1.10 | 1.16 | 0.75 | 2.37 | 1.19 | 2.33 |
| 5.65 | 3.48 | 0.80 | 0.46 | 1.20 | 1.08 | 1.44 | 0.76 | 1.89 | 1.11 | 1.90 |
| 5.75 | 2.80 | 0.79 | 0.68 | 1.43 | 1.08 | 1.58 | 0.80 | 1.33 | 1.09 | 1.30 |
| 5.85 | 1.86 | 0.76 | 0.91 | 1.57 | 1.06 | 1.48 | 0.92 | 1.07 | 1.07 | 0.95 |
| 5.95 | 1.48 | 0.81 | 1.04 | 1.61 | 1.09 | 1.33 | 1.00 | 0.75 | 0.92 | 0.64 |

At 1325 K:

| r (Å) | O–O | O–F | O–Fe | O–Pd | F–F | F–Fe | F–Pd | Fe–Fe | Fe–Pd | Pd–Pd |
| --- | --- | --- | --- | --- | --- | --- | --- | --- | --- | --- |
| 1.65 | 0 | 0 | 0.21 | 0 | 0 | 0.13 | 0 | 0 | 0 | 0 |
| 1.75 | 0 | 0 | 1.76 | 0.24 | 0 | 2.53 | 0 | 0 | 0 | 0 |
| 1.85 | 0 | 0 | 5.75 | 5.30 | 0 | 8.03 | 0.24 | 0 | 0 | 0 |
| 1.95 | 0 | 0 | 5.19 | 16.14 | 0 | 8.73 | 0.80 | 0 | 0 | 0 |
| 2.05 | 0 | 0 | 2.31 | 17.60 | 0.01 | 5.33 | 0.73 | 0 | 0 | 0 |
| 2.15 | 0 | 0.01 | 0.68 | 9.26 | 0.10 | 2.45 | 0.40 | 0 | 0 | 0 |
| 2.25 | 0 | 0.03 | 0.17 | 3.01 | 0.31 | 0.86 | 0.20 | 0 | 0.01 | 0.03 |
| 2.35 | 0 | 0.13 | 0.06 | 1.07 | 0.86 | 0.36 | 0.09 | 0 | 0 | 0.37 |
| 2.45 | 0 | 0.43 | 0.01 | 0.37 | 1.61 | 0.16 | 0.05 | 0 | 0 | 2.48 |
| 2.55 | 0 | 0.70 | 0.01 | 0.14 | 2.32 | 0.05 | 0.07 | 0 | 0.02 | 6.59 |
| 2.65 | 0 | 1.11 | 0.01 | 0.17 | 2.88 | 0.04 | 0.10 | 0 | 0.03 | 11.12 |
| 2.75 | 0 | 1.02 | 0 | 0.20 | 2.89 | 0.02 | 0.16 | 0 | 0.08 | 12.95 |
| 2.85 | 0 | 1.14 | 0 | 0.39 | 2.55 | 0.02 | 0.24 | 0 | 0.20 | 10.29 |
| 2.95 | 0 | 0.99 | 0 | 0.73 | 1.99 | 0.02 | 0.33 | 0 | 0.36 | 6.79 |
| 3.05 | 0 | 0.99 | 0 | 1.22 | 1.47 | 0.03 | 0.48 | 0.01 | 0.61 | 4.07 |
| 3.15 | 0 | 1.10 | 0 | 1.77 | 1.05 | 0.04 | 0.60 | 0.01 | 0.84 | 1.61 |
| 3.25 | 0 | 1.04 | 0 | 2.30 | 0.81 | 0.08 | 0.64 | 0.04 | 1.28 | 0.73 |
| 3.35 | 0 | 0.97 | 0 | 2.89 | 0.60 | 0.14 | 0.69 | 0.16 | 1.17 | 0.32 |
| 3.45 | 0 | 0.89 | 0 | 2.69 | 0.54 | 0.23 | 0.76 | 0.46 | 1.15 | 0.13 |
| 3.55 | 0 | 0.86 | 0.01 | 2.38 | 0.57 | 0.35 | 0.76 | 1.41 | 0.99 | 0.07 |
| 3.65 | 0.20 | 0.62 | 0.02 | 1.95 | 0.73 | 0.60 | 0.73 | 2.87 | 0.83 | 0.02 |
| 3.75 | 0.78 | 0.45 | 0.01 | 1.36 | 1.00 | 0.87 | 0.72 | 4.40 | 0.82 | 0.02 |
| 3.85 | 3.14 | 0.48 | 0.04 | 1.07 | 1.15 | 1.19 | 0.66 | 4.66 | 0.65 | 0 |
| 3.95 | 6.19 | 0.44 | 0.09 | 1.02 | 1.15 | 1.64 | 0.64 | 3.24 | 0.52 | 0.03 |
| 4.05 | 6.60 | 0.48 | 0.18 | 1.45 | 1.13 | 1.99 | 0.63 | 1.51 | 0.34 | 0.03 |
| 4.15 | 4.97 | 0.51 | 0.38 | 2.21 | 1.02 | 2.33 | 0.66 | 0.61 | 0.23 | 0.11 |
| 4.25 | 2.68 | 0.59 | 0.43 | 3.08 | 1.01 | 2.45 | 0.66 | 0.20 | 0.34 | 0.30 |
| 4.35 | 1.35 | 0.65 | 0.58 | 3.75 | 0.97 | 2.36 | 0.76 | 0.08 | 0.43 | 0.59 |
| 4.45 | 0.52 | 0.71 | 0.66 | 3.67 | 1.02 | 2.07 | 0.74 | 0.07 | 0.57 | 1.12 |
| 4.55 | 0.34 | 0.75 | 0.76 | 3.01 | 1.09 | 1.71 | 0.81 | 0.12 | 0.75 | 2.03 |
| 4.65 | 0.23 | 0.79 | 0.76 | 2.30 | 1.08 | 1.38 | 0.86 | 0.22 | 0.88 | 2.54 |
| 4.75 | 0.10 | 0.81 | 1.14 | 1.38 | 1.12 | 0.99 | 0.89 | 0.33 | 0.94 | 3.04 |
| 4.85 | 0.43 | 0.83 | 1.33 | 0.71 | 1.15 | 0.78 | 0.88 | 0.48 | 0.92 | 3.07 |
| 4.95 | 0.61 | 0.83 | 1.84 | 0.37 | 1.12 | 0.65 | 0.88 | 0.76 | 0.97 | 2.55 |
| 5.05 | 1.10 | 0.81 | 2.12 | 0.17 | 1.15 | 0.58 | 0.87 | 1.14 | 1.07 | 2.23 |
| 5.15 | 1.95 | 0.92 | 2.01 | 0.22 | 1.16 | 0.57 | 0.85 | 1.59 | 1.09 | 1.92 |
| 5.25 | 2.38 | 0.85 | 1.93 | 0.30 | 1.16 | 0.69 | 0.82 | 2.04 | 1.12 | 1.92 |
| 5.35 | 3.35 | 0.95 | 1.31 | 0.43 | 1.14 | 0.75 | 0.86 | 2.49 | 1.09 | 2.17 |
| 5.45 | 3.78 | 0.88 | 0.83 | 0.63 | 1.14 | 0.98 | 0.78 | 2.52 | 1.17 | 2.27 |
| 5.55 | 3.76 | 0.90 | 0.61 | 0.91 | 1.13 | 1.18 | 0.80 | 2.41 | 1.11 | 2.33 |
| 5.65 | 3.81 | 0.84 | 0.62 | 1.29 | 1.09 | 1.43 | 0.82 | 1.90 | 1.10 | 1.91 |
| 5.75 | 2.86 | 0.82 | 0.71 | 1.40 | 1.10 | 1.45 | 0.86 | 1.42 | 1.09 | 1.49 |
| 5.85 | 1.89 | 0.81 | 0.90 | 1.53 | 1.07 | 1.42 | 0.88 | 1.09 | 0.99 | 0.97 |
| 5.95 | 1.52 | 0.86 | 0.98 | 1.55 | 1.06 | 1.25 | 0.98 | 0.80 | 0.86 | 0.62 |

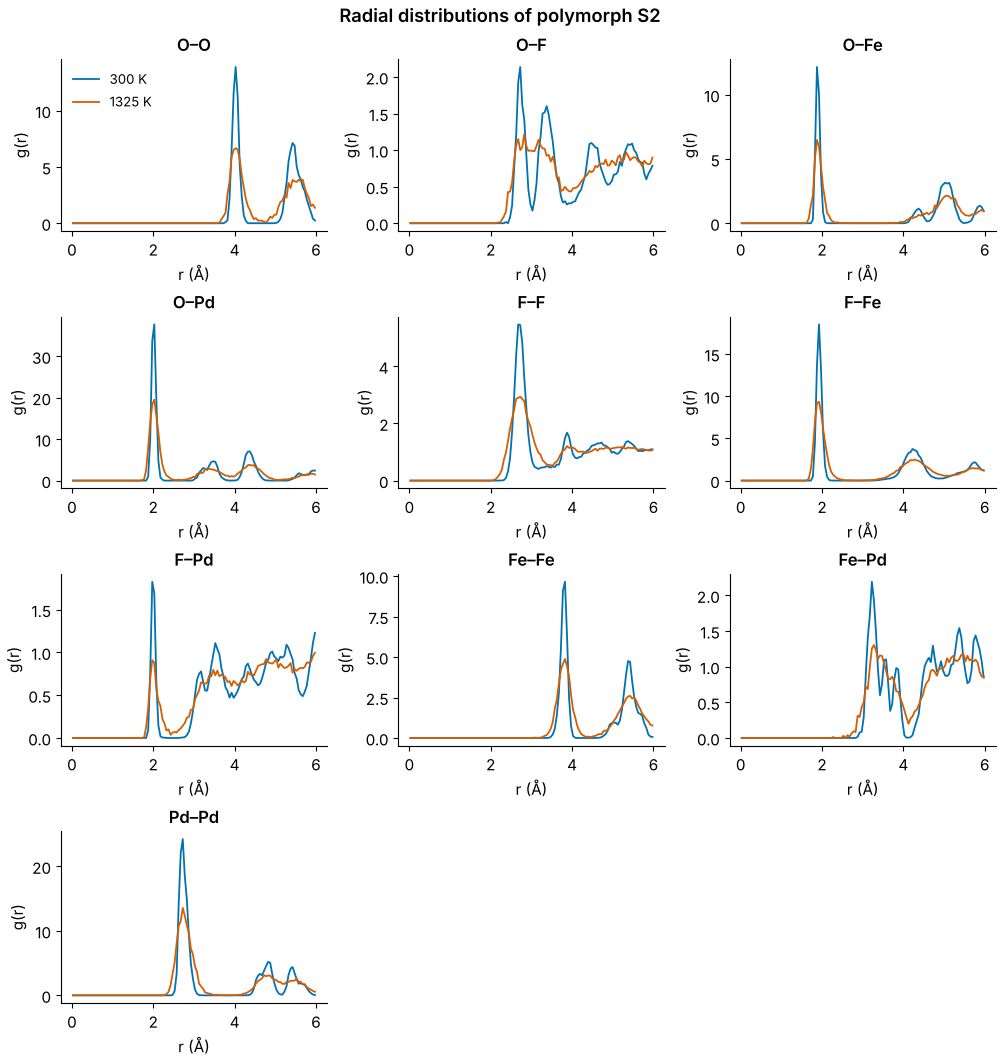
The radial distribution of each pair of elements in polymorph S2, at 300 and 1325 K.

The number of neighbours is the integral of 4πr²ρ g(r) out to the minimum after the first peak, on the finer steps. A peak under 0.8 doesn't count, and a pair is left out unless g(r), smoothed, then falls to under 1 and under 0.6 of the peak within the range gathered.

| T (K) | Pair | Peak (Å) | Height | Minimum (Å) | Of the second round the first | Of the first round the second |
| --- | --- | --- | --- | --- | --- | --- |
| 300 | O–O | 4.03 | 13.9 | 4.45 | 3.00 | 3.00 |
| 550 | O–O | 4.03 | 11.0 | 4.70 | 3.00 | 3.00 |
| 800 | O–O | 4.03 | 9.6 | 4.65 | 3.00 | 3.00 |
| 1075 | O–O | 4.03 | 8.5 | 4.70 | 3.00 | 3.00 |
| 1325 | O–O | 4.03 | 6.7 | 4.75 | 3.01 | 3.01 |
| 300 | O–F | 2.73 | 2.1 | 3.05 | 2.02 | 0.29 |
| 550 | O–F | 2.73 | 1.7 | 3.05 | 2.05 | 0.29 |
| 1075 | O–F | 2.78 | 1.3 | 4.00 | 6.29 | 0.90 |
| 1325 | O–F | 2.83 | 1.2 | 4.00 | 6.26 | 0.89 |
| 300 | O–Fe | 1.88 | 12.2 | 2.25 | 1.00 | 0.40 |
| 550 | O–Fe | 1.88 | 9.1 | 2.40 | 1.00 | 0.40 |
| 800 | O–Fe | 1.88 | 8.7 | 2.45 | 1.00 | 0.40 |
| 1075 | O–Fe | 1.88 | 7.0 | 2.65 | 1.00 | 0.40 |
| 1325 | O–Fe | 1.88 | 6.5 | 2.80 | 1.00 | 0.40 |
| 300 | O–Pd | 2.02 | 37.7 | 2.40 | 3.00 | 1.50 |
| 550 | O–Pd | 2.02 | 29.9 | 2.55 | 3.00 | 1.50 |
| 800 | O–Pd | 1.98 | 26.2 | 2.55 | 3.00 | 1.50 |
| 1075 | O–Pd | 1.98 | 23.2 | 2.65 | 3.00 | 1.50 |
| 1325 | O–Pd | 2.02 | 19.5 | 2.65 | 2.98 | 1.49 |
| 300 | F–F | 2.68 | 5.5 | 3.20 | 6.60 | 6.60 |
| 550 | F–F | 2.73 | 4.3 | 3.40 | 7.05 | 7.05 |
| 800 | F–F | 2.73 | 3.7 | 3.40 | 7.03 | 7.03 |
| 1075 | F–F | 2.73 | 3.2 | 3.45 | 7.16 | 7.16 |
| 1325 | F–F | 2.73 | 2.9 | 3.50 | 7.40 | 7.40 |
| 300 | F–Fe | 1.93 | 18.5 | 2.45 | 1.86 | 5.20 |
| 550 | F–Fe | 1.93 | 14.7 | 2.55 | 1.86 | 5.20 |
| 800 | F–Fe | 1.93 | 12.1 | 2.90 | 1.86 | 5.20 |
| 1075 | F–Fe | 1.93 | 10.1 | 2.85 | 1.86 | 5.20 |
| 1325 | F–Fe | 1.93 | 9.3 | 2.90 | 1.86 | 5.20 |
| 300 | F–Pd | 1.98 | 1.8 | 2.45 | 0.14 | 0.50 |
| 550 | F–Pd | 1.98 | 1.5 | 2.50 | 0.14 | 0.50 |
| 800 | F–Pd | 1.98 | 1.3 | 2.50 | 0.14 | 0.50 |
| 1075 | F–Pd | 1.98 | 1.0 | 2.50 | 0.14 | 0.50 |
| 300 | Fe–Fe | 3.83 | 9.7 | 4.25 | 4.80 | 4.80 |
| 550 | Fe–Fe | 3.83 | 8.1 | 4.40 | 4.80 | 4.80 |
| 800 | Fe–Fe | 3.78 | 6.8 | 4.45 | 4.80 | 4.80 |
| 1075 | Fe–Fe | 3.83 | 5.5 | 4.45 | 4.81 | 4.81 |
| 1325 | Fe–Fe | 3.83 | 4.9 | 4.45 | 4.80 | 4.80 |
| 300 | Fe–Pd | 3.23 | 2.2 | 4.15 | 1.60 | 2.00 |
| 550 | Fe–Pd | 3.23 | 1.8 | 4.15 | 1.60 | 2.00 |
| 800 | Fe–Pd | 3.28 | 1.5 | 4.15 | 1.61 | 2.01 |
| 1075 | Fe–Pd | 3.18 | 1.3 | 4.15 | 1.60 | 2.00 |
| 1325 | Fe–Pd | 3.28 | 1.3 | 4.15 | 1.61 | 2.02 |
| 300 | Pd–Pd | 2.73 | 24.2 | 3.35 | 6.00 | 6.00 |
| 550 | Pd–Pd | 2.73 | 19.5 | 3.40 | 6.00 | 6.00 |
| 800 | Pd–Pd | 2.73 | 16.6 | 3.70 | 6.00 | 6.00 |
| 1075 | Pd–Pd | 2.73 | 14.2 | 3.80 | 6.00 | 6.00 |
| 1325 | Pd–Pd | 2.73 | 13.6 | 3.85 | 6.00 | 6.00 |

### Vibrational spectra

Each element's spectrum is the power of the Fourier transform of its velocities, in overlapping windows of 4 ps, with the frequencies corrected for the time step. For comparison the 675 harmonic modes of the same box were found at 0 K by finite displacements, up to 19.9 THz, and none is imaginary beyond 0.3i THz. The difference between the two is from expansion and anharmonic motion.

The spectrum of O in 1/THz, smoothed by a Gaussian of σ = 0.30 THz, up to 22.8 THz and without the empty rows:

| THz | Harmonic | 300 K | 550 K | 800 K | 1075 K | 1325 K |
| --- | --- | --- | --- | --- | --- | --- |
| 0.25 | 0.002 | 0.000 | 0.000 | 0.000 | 0.000 | 0.000 |
| 0.75 | 0.001 | 0.002 | 0.002 | 0.003 | 0.003 | 0.004 |
| 1.25 | 0.011 | 0.012 | 0.011 | 0.014 | 0.014 | 0.015 |
| 1.75 | 0.021 | 0.020 | 0.019 | 0.022 | 0.019 | 0.021 |
| 2.25 | 0.018 | 0.019 | 0.018 | 0.017 | 0.021 | 0.023 |
| 2.75 | 0.016 | 0.016 | 0.016 | 0.016 | 0.022 | 0.022 |
| 3.25 | 0.015 | 0.017 | 0.016 | 0.018 | 0.020 | 0.020 |
| 3.75 | 0.019 | 0.020 | 0.016 | 0.016 | 0.018 | 0.018 |
| 4.25 | 0.013 | 0.012 | 0.012 | 0.012 | 0.015 | 0.016 |
| 4.75 | 0.010 | 0.011 | 0.012 | 0.012 | 0.014 | 0.016 |
| 5.25 | 0.010 | 0.010 | 0.012 | 0.012 | 0.016 | 0.016 |
| 5.75 | 0.013 | 0.011 | 0.013 | 0.012 | 0.015 | 0.015 |
| 6.25 | 0.013 | 0.010 | 0.011 | 0.011 | 0.012 | 0.014 |
| 6.75 | 0.009 | 0.008 | 0.010 | 0.010 | 0.011 | 0.014 |
| 7.25 | 0.008 | 0.007 | 0.009 | 0.009 | 0.011 | 0.014 |
| 7.75 | 0.007 | 0.006 | 0.008 | 0.007 | 0.010 | 0.014 |
| 8.25 | 0.006 | 0.005 | 0.007 | 0.007 | 0.009 | 0.014 |
| 8.75 | 0.005 | 0.004 | 0.005 | 0.006 | 0.010 | 0.016 |
| 9.25 | 0.002 | 0.004 | 0.005 | 0.007 | 0.012 | 0.020 |
| 9.75 | 0.002 | 0.004 | 0.007 | 0.009 | 0.015 | 0.027 |
| 10.25 | 0.004 | 0.005 | 0.009 | 0.011 | 0.018 | 0.034 |
| 10.75 | 0.003 | 0.006 | 0.011 | 0.015 | 0.025 | 0.045 |
| 11.25 | 0.002 | 0.007 | 0.013 | 0.019 | 0.037 | 0.060 |
| 11.75 | 0.002 | 0.009 | 0.019 | 0.030 | 0.059 | 0.087 |
| 12.25 | 0.002 | 0.014 | 0.039 | 0.062 | 0.097 | 0.118 |
| 12.75 | 0.014 | 0.052 | 0.110 | 0.137 | 0.151 | 0.149 |
| 13.25 | 0.098 | 0.183 | 0.224 | 0.208 | 0.197 | 0.163 |
| 13.75 | 0.289 | 0.283 | 0.252 | 0.221 | 0.193 | 0.153 |
| 14.25 | 0.239 | 0.248 | 0.236 | 0.214 | 0.162 | 0.118 |
| 14.75 | 0.247 | 0.223 | 0.174 | 0.150 | 0.102 | 0.080 |
| 15.25 | 0.220 | 0.119 | 0.085 | 0.073 | 0.063 | 0.062 |
| 15.75 | 0.079 | 0.043 | 0.040 | 0.042 | 0.047 | 0.053 |
| 16.25 | 0.016 | 0.020 | 0.026 | 0.037 | 0.045 | 0.050 |
| 16.75 | 0.001 | 0.015 | 0.024 | 0.038 | 0.046 | 0.052 |
| 17.25 | 0.001 | 0.017 | 0.028 | 0.046 | 0.056 | 0.057 |
| 17.75 | 0.004 | 0.026 | 0.043 | 0.064 | 0.064 | 0.060 |
| 18.25 | 0.012 | 0.060 | 0.077 | 0.086 | 0.070 | 0.060 |
| 18.75 | 0.096 | 0.126 | 0.109 | 0.088 | 0.066 | 0.050 |
| 19.25 | 0.237 | 0.151 | 0.092 | 0.063 | 0.048 | 0.041 |
| 19.75 | 0.191 | 0.090 | 0.054 | 0.042 | 0.034 | 0.030 |
| 20.25 | 0.036 | 0.035 | 0.031 | 0.027 | 0.026 | 0.023 |
| 20.75 | 0.001 | 0.017 | 0.020 | 0.017 | 0.019 | 0.018 |
| 21.25 | 0.000 | 0.011 | 0.012 | 0.012 | 0.014 | 0.014 |
| 21.75 | 0.000 | 0.007 | 0.008 | 0.009 | 0.011 | 0.012 |
| 22.25 | 0.000 | 0.005 | 0.006 | 0.008 | 0.009 | 0.010 |
| 22.75 | 0.000 | 0.004 | 0.005 | 0.007 | 0.009 | 0.009 |

The spectrum of F in 1/THz, smoothed by a Gaussian of σ = 0.30 THz, up to 22.8 THz and without the empty rows:

| THz | Harmonic | 300 K | 550 K | 800 K | 1075 K | 1325 K |
| --- | --- | --- | --- | --- | --- | --- |
| 0.25 | 0.002 | 0.003 | 0.003 | 0.002 | 0.001 | 0.002 |
| 0.75 | 0.001 | 0.011 | 0.013 | 0.011 | 0.008 | 0.009 |
| 1.25 | 0.011 | 0.025 | 0.028 | 0.028 | 0.027 | 0.027 |
| 1.75 | 0.036 | 0.043 | 0.043 | 0.048 | 0.051 | 0.052 |
| 2.25 | 0.061 | 0.068 | 0.070 | 0.071 | 0.076 | 0.072 |
| 2.75 | 0.080 | 0.077 | 0.080 | 0.082 | 0.083 | 0.080 |
| 3.25 | 0.084 | 0.078 | 0.075 | 0.079 | 0.083 | 0.087 |
| 3.75 | 0.083 | 0.085 | 0.082 | 0.084 | 0.089 | 0.092 |
| 4.25 | 0.090 | 0.091 | 0.089 | 0.089 | 0.091 | 0.093 |
| 4.75 | 0.097 | 0.098 | 0.099 | 0.097 | 0.098 | 0.098 |
| 5.25 | 0.107 | 0.109 | 0.109 | 0.106 | 0.102 | 0.102 |
| 5.75 | 0.111 | 0.108 | 0.112 | 0.106 | 0.106 | 0.104 |
| 6.25 | 0.112 | 0.101 | 0.106 | 0.105 | 0.105 | 0.105 |
| 6.75 | 0.103 | 0.104 | 0.105 | 0.104 | 0.103 | 0.102 |
| 7.25 | 0.101 | 0.099 | 0.101 | 0.098 | 0.095 | 0.091 |
| 7.75 | 0.067 | 0.076 | 0.078 | 0.078 | 0.076 | 0.077 |
| 8.25 | 0.057 | 0.056 | 0.057 | 0.058 | 0.061 | 0.064 |
| 8.75 | 0.056 | 0.034 | 0.039 | 0.043 | 0.048 | 0.050 |
| 9.25 | 0.026 | 0.025 | 0.030 | 0.035 | 0.040 | 0.041 |
| 9.75 | 0.022 | 0.027 | 0.030 | 0.033 | 0.035 | 0.037 |
| 10.25 | 0.032 | 0.028 | 0.029 | 0.030 | 0.031 | 0.034 |
| 10.75 | 0.026 | 0.025 | 0.025 | 0.028 | 0.029 | 0.032 |
| 11.25 | 0.023 | 0.021 | 0.024 | 0.027 | 0.029 | 0.033 |
| 11.75 | 0.016 | 0.022 | 0.024 | 0.028 | 0.032 | 0.034 |
| 12.25 | 0.011 | 0.024 | 0.026 | 0.032 | 0.035 | 0.037 |
| 12.75 | 0.032 | 0.028 | 0.033 | 0.037 | 0.038 | 0.038 |
| 13.25 | 0.038 | 0.041 | 0.042 | 0.041 | 0.042 | 0.039 |
| 13.75 | 0.053 | 0.053 | 0.049 | 0.045 | 0.044 | 0.040 |
| 14.25 | 0.059 | 0.056 | 0.052 | 0.048 | 0.044 | 0.039 |
| 14.75 | 0.063 | 0.056 | 0.056 | 0.050 | 0.041 | 0.037 |
| 15.25 | 0.076 | 0.064 | 0.056 | 0.046 | 0.036 | 0.033 |
| 15.75 | 0.090 | 0.059 | 0.041 | 0.035 | 0.030 | 0.029 |
| 16.25 | 0.035 | 0.031 | 0.026 | 0.026 | 0.026 | 0.025 |
| 16.75 | 0.002 | 0.016 | 0.021 | 0.023 | 0.024 | 0.023 |
| 17.25 | 0.003 | 0.017 | 0.022 | 0.023 | 0.022 | 0.021 |
| 17.75 | 0.023 | 0.025 | 0.024 | 0.023 | 0.019 | 0.018 |
| 18.25 | 0.037 | 0.031 | 0.024 | 0.020 | 0.016 | 0.016 |
| 18.75 | 0.046 | 0.030 | 0.022 | 0.017 | 0.014 | 0.014 |
| 19.25 | 0.020 | 0.019 | 0.015 | 0.013 | 0.011 | 0.011 |
| 19.75 | 0.003 | 0.010 | 0.010 | 0.010 | 0.009 | 0.009 |
| 20.25 | 0.000 | 0.006 | 0.006 | 0.007 | 0.007 | 0.008 |
| 20.75 | 0.000 | 0.004 | 0.005 | 0.006 | 0.006 | 0.006 |
| 21.25 | 0.000 | 0.003 | 0.004 | 0.004 | 0.005 | 0.005 |
| 21.75 | 0.000 | 0.002 | 0.003 | 0.004 | 0.004 | 0.004 |
| 22.25 | 0.000 | 0.002 | 0.002 | 0.003 | 0.003 | 0.004 |
| 22.75 | 0.000 | 0.001 | 0.002 | 0.002 | 0.003 | 0.003 |

The spectrum of Fe in 1/THz, smoothed by a Gaussian of σ = 0.30 THz, up to 22.8 THz and without the empty rows:

| THz | Harmonic | 300 K | 550 K | 800 K | 1075 K | 1325 K |
| --- | --- | --- | --- | --- | --- | --- |
| 0.25 | 0.006 | 0.001 | 0.001 | 0.001 | 0.001 | 0.001 |
| 0.75 | 0.003 | 0.004 | 0.006 | 0.007 | 0.006 | 0.008 |
| 1.25 | 0.018 | 0.022 | 0.023 | 0.028 | 0.026 | 0.031 |
| 1.75 | 0.058 | 0.053 | 0.053 | 0.058 | 0.058 | 0.063 |
| 2.25 | 0.086 | 0.077 | 0.075 | 0.073 | 0.083 | 0.082 |
| 2.75 | 0.074 | 0.067 | 0.068 | 0.067 | 0.074 | 0.078 |
| 3.25 | 0.063 | 0.057 | 0.055 | 0.061 | 0.073 | 0.081 |
| 3.75 | 0.059 | 0.063 | 0.063 | 0.070 | 0.081 | 0.084 |
| 4.25 | 0.067 | 0.066 | 0.070 | 0.072 | 0.079 | 0.083 |
| 4.75 | 0.066 | 0.068 | 0.073 | 0.072 | 0.080 | 0.086 |
| 5.25 | 0.082 | 0.081 | 0.086 | 0.082 | 0.092 | 0.093 |
| 5.75 | 0.100 | 0.096 | 0.101 | 0.098 | 0.101 | 0.102 |
| 6.25 | 0.100 | 0.097 | 0.099 | 0.103 | 0.102 | 0.107 |
| 6.75 | 0.084 | 0.090 | 0.096 | 0.100 | 0.104 | 0.104 |
| 7.25 | 0.069 | 0.086 | 0.095 | 0.097 | 0.098 | 0.094 |
| 7.75 | 0.056 | 0.077 | 0.084 | 0.084 | 0.087 | 0.086 |
| 8.25 | 0.060 | 0.077 | 0.080 | 0.080 | 0.080 | 0.081 |
| 8.75 | 0.076 | 0.076 | 0.076 | 0.080 | 0.082 | 0.080 |
| 9.25 | 0.056 | 0.079 | 0.081 | 0.088 | 0.087 | 0.082 |
| 9.75 | 0.066 | 0.097 | 0.097 | 0.101 | 0.091 | 0.078 |
| 10.25 | 0.116 | 0.111 | 0.111 | 0.100 | 0.084 | 0.069 |
| 10.75 | 0.108 | 0.121 | 0.105 | 0.091 | 0.069 | 0.061 |
| 11.25 | 0.128 | 0.099 | 0.084 | 0.069 | 0.053 | 0.049 |
| 11.75 | 0.111 | 0.064 | 0.053 | 0.047 | 0.040 | 0.038 |
| 12.25 | 0.051 | 0.029 | 0.029 | 0.032 | 0.031 | 0.032 |
| 12.75 | 0.010 | 0.016 | 0.021 | 0.025 | 0.026 | 0.028 |
| 13.25 | 0.012 | 0.019 | 0.021 | 0.022 | 0.024 | 0.024 |
| 13.75 | 0.022 | 0.022 | 0.021 | 0.021 | 0.022 | 0.022 |
| 14.25 | 0.023 | 0.022 | 0.021 | 0.021 | 0.021 | 0.021 |
| 14.75 | 0.023 | 0.022 | 0.023 | 0.022 | 0.020 | 0.019 |
| 15.25 | 0.030 | 0.027 | 0.024 | 0.020 | 0.017 | 0.017 |
| 15.75 | 0.039 | 0.026 | 0.018 | 0.015 | 0.014 | 0.014 |
| 16.25 | 0.015 | 0.014 | 0.011 | 0.011 | 0.012 | 0.012 |
| 16.75 | 0.001 | 0.007 | 0.009 | 0.010 | 0.011 | 0.011 |
| 17.25 | 0.002 | 0.007 | 0.009 | 0.010 | 0.010 | 0.010 |
| 17.75 | 0.010 | 0.010 | 0.009 | 0.009 | 0.009 | 0.009 |
| 18.25 | 0.013 | 0.012 | 0.010 | 0.009 | 0.008 | 0.008 |
| 18.75 | 0.016 | 0.012 | 0.009 | 0.008 | 0.007 | 0.007 |
| 19.25 | 0.010 | 0.008 | 0.007 | 0.006 | 0.006 | 0.005 |
| 19.75 | 0.004 | 0.005 | 0.004 | 0.004 | 0.004 | 0.005 |
| 20.25 | 0.001 | 0.003 | 0.003 | 0.003 | 0.004 | 0.004 |
| 20.75 | 0.000 | 0.002 | 0.002 | 0.003 | 0.003 | 0.003 |
| 21.25 | 0.000 | 0.001 | 0.002 | 0.002 | 0.002 | 0.003 |
| 21.75 | 0.000 | 0.001 | 0.001 | 0.002 | 0.002 | 0.002 |
| 22.25 | 0.000 | 0.001 | 0.001 | 0.002 | 0.002 | 0.002 |
| 22.75 | 0.000 | 0.001 | 0.001 | 0.001 | 0.002 | 0.002 |

The spectrum of Pd in 1/THz, smoothed by a Gaussian of σ = 0.30 THz, up to 22.8 THz and without the empty rows:

| THz | Harmonic | 300 K | 550 K | 800 K | 1075 K | 1325 K |
| --- | --- | --- | --- | --- | --- | --- |
| 0.25 | 0.011 | 0.001 | 0.001 | 0.001 | 0.001 | 0.007 |
| 0.75 | 0.009 | 0.014 | 0.016 | 0.019 | 0.019 | 0.038 |
| 1.25 | 0.065 | 0.079 | 0.073 | 0.098 | 0.087 | 0.113 |
| 1.75 | 0.112 | 0.125 | 0.114 | 0.141 | 0.124 | 0.155 |
| 2.25 | 0.101 | 0.123 | 0.126 | 0.129 | 0.173 | 0.192 |
| 2.75 | 0.131 | 0.173 | 0.192 | 0.205 | 0.248 | 0.228 |
| 3.25 | 0.240 | 0.257 | 0.245 | 0.234 | 0.224 | 0.199 |
| 3.75 | 0.230 | 0.216 | 0.178 | 0.163 | 0.166 | 0.166 |
| 4.25 | 0.145 | 0.148 | 0.141 | 0.139 | 0.147 | 0.139 |
| 4.75 | 0.125 | 0.131 | 0.129 | 0.124 | 0.118 | 0.118 |
| 5.25 | 0.101 | 0.105 | 0.115 | 0.107 | 0.121 | 0.115 |
| 5.75 | 0.110 | 0.108 | 0.125 | 0.123 | 0.123 | 0.114 |
| 6.25 | 0.121 | 0.115 | 0.117 | 0.117 | 0.105 | 0.097 |
| 6.75 | 0.112 | 0.094 | 0.104 | 0.096 | 0.081 | 0.071 |
| 7.25 | 0.110 | 0.072 | 0.079 | 0.071 | 0.057 | 0.049 |
| 7.75 | 0.067 | 0.045 | 0.052 | 0.046 | 0.038 | 0.033 |
| 8.25 | 0.041 | 0.032 | 0.038 | 0.029 | 0.023 | 0.021 |
| 8.75 | 0.022 | 0.017 | 0.020 | 0.016 | 0.014 | 0.014 |
| 9.25 | 0.010 | 0.009 | 0.009 | 0.009 | 0.010 | 0.010 |
| 9.75 | 0.003 | 0.006 | 0.007 | 0.007 | 0.008 | 0.008 |
| 10.25 | 0.003 | 0.005 | 0.005 | 0.005 | 0.006 | 0.007 |
| 10.75 | 0.003 | 0.004 | 0.004 | 0.005 | 0.005 | 0.006 |
| 11.25 | 0.003 | 0.003 | 0.003 | 0.004 | 0.005 | 0.006 |
| 11.75 | 0.002 | 0.002 | 0.003 | 0.004 | 0.005 | 0.007 |
| 12.25 | 0.000 | 0.002 | 0.003 | 0.005 | 0.007 | 0.008 |
| 12.75 | 0.000 | 0.002 | 0.005 | 0.008 | 0.009 | 0.010 |
| 13.25 | 0.001 | 0.006 | 0.010 | 0.012 | 0.013 | 0.013 |
| 13.75 | 0.006 | 0.015 | 0.018 | 0.018 | 0.016 | 0.013 |
| 14.25 | 0.014 | 0.027 | 0.025 | 0.022 | 0.014 | 0.010 |
| 14.75 | 0.035 | 0.030 | 0.019 | 0.015 | 0.009 | 0.007 |
| 15.25 | 0.030 | 0.014 | 0.008 | 0.007 | 0.005 | 0.005 |
| 15.75 | 0.011 | 0.005 | 0.004 | 0.003 | 0.003 | 0.003 |
| 16.25 | 0.002 | 0.002 | 0.002 | 0.002 | 0.003 | 0.003 |
| 16.75 | 0.000 | 0.001 | 0.001 | 0.002 | 0.002 | 0.002 |
| 17.25 | 0.000 | 0.001 | 0.001 | 0.001 | 0.002 | 0.002 |
| 17.75 | 0.000 | 0.001 | 0.001 | 0.001 | 0.002 | 0.002 |
| 18.25 | 0.000 | 0.001 | 0.001 | 0.002 | 0.002 | 0.002 |
| 18.75 | 0.001 | 0.002 | 0.002 | 0.002 | 0.001 | 0.001 |
| 19.25 | 0.003 | 0.003 | 0.002 | 0.001 | 0.001 | 0.001 |
| 19.75 | 0.004 | 0.002 | 0.001 | 0.001 | 0.001 | 0.001 |
| 20.25 | 0.001 | 0.001 | 0.001 | 0.001 | 0.001 | 0.001 |
| 20.75 | 0.000 | 0.000 | 0.000 | 0.000 | 0.000 | 0.001 |

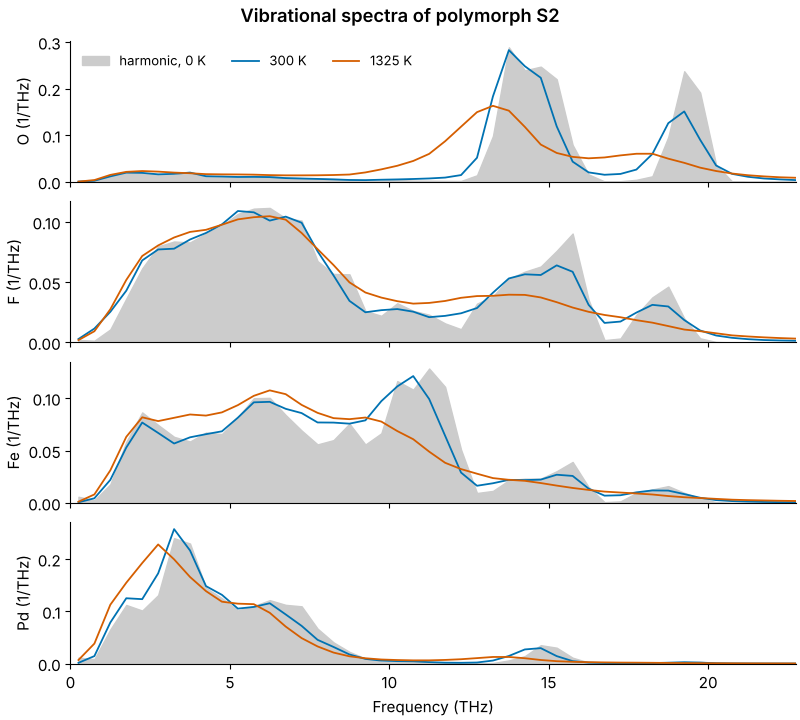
Each element's vibrational spectrum in polymorph S2, from its velocities at 300 and 1325 K, over the harmonic spectrum of the same box at 0 K (grey). Each curve has an area of 1.

Each element's mean frequency is the first moment of its spectrum before smoothing, from 0.2 THz to a quarter above the highest harmonic mode. Broad tails count in it, so it can rise while the peaks fall. The table has it in THz, with the error from the scatter between parts of the run, and its change from the harmonic one.

| Element | Harmonic | 300 K | 550 K | 800 K | 1075 K | 1325 K |
| --- | --- | --- | --- | --- | --- | --- |
| O | 14.81 | 14.60 ± 0.06 (−1.4%) | 14.29 ± 0.10 (−3.5%) | 14.13 ± 0.08 (−4.6%) | 13.75 ± 0.07 (−7.2%) | 13.37 ± 0.06 (−9.7%) |
| F | 8.69 | 8.59 ± 0.12 (−1.2%) | 8.44 ± 0.09 (−2.9%) | 8.37 ± 0.05 (−3.7%) | 8.23 ± 0.09 (−5.3%) | 8.18 ± 0.04 (−5.9%) |
| Fe | 8.17 | 8.18 ± 0.04 (+0.2%) | 8.04 ± 0.05 (−1.6%) | 7.92 ± 0.08 (−3.0%) | 7.70 ± 0.05 (−5.8%) | 7.56 ± 0.08 (−7.5%) |
| Pd | 5.08 | 4.89 ± 0.01 (−3.8%) | 4.93 ± 0.07 (−3.0%) | 4.79 ± 0.05 (−5.8%) | 4.62 ± 0.04 (−9.1%) | 4.45 ± 0.08 (−12.5%) |

In the heating the potential warned, for 47% of the configurations, that its answers are less reliable.

In the runs beside the melt the potential warned, for 54% of the configurations, that its answers are less reliable.

In the runs at fixed temperatures the potential warned, for 57% of the configurations, that its answers are less reliable.

## Ion migration in Fe5Pd4O2F14, polymorph S2

Barriers to a vacancy's hops by the climbing-image nudged elastic band, and its diffusion by molecular dynamics, in a learned interatomic potential that is given the cell's charge. It asks whether any ion moves easily enough to conduct. Only single vacancies are followed. Interstitials, the cost of making a vacancy, its trapping by dopants, grain boundaries and electronic conduction are left out, and the nuclei are classical. In the r²SCAN+rVV10 relaxation this structure had no gap, though another spin order or a hybrid functional may open one. In a true metal the charges are only nominal, and a real vacancy would be screened. Runs with vacancies were made only for F, which needn't be the most mobile ion. No barrier was checked in DFT.

### The cell

The hops below are between the numbered atoms of the cell as the potential relaxed it.

Relaxed again in the learned potential, the cell has 25 atoms, with a = 5.387, b = 5.392 and c = 13.902 Å, α = 85.4°, β = 83.5° and γ = 62.6°. Its volume is 14.236 Å³ per atom, 4.5% more than in r²SCAN+rVV10. This is the smallest cell with its shortest edges, and all directions below refer to it.

(This table is printed above, under “Molecular dynamics of Fe5Pd4O2F14, polymorph S2”.)

### Hops of an F vacancy

Taking out one F ion leaves a cell of charge +1, by the nominal charges, and that was given to the potential. The box was 3×3×1 cells, with 225 sites and a width of 13.8 Å. All energies are differences at one charge. In P-1 the cell's 14 F sites are of 7 kinds, with 179 distinct hops of up to 6.5 Å. The shortest, and any others needed to join the sites, were calculated, 48 in all. A longer hop, or a way through another element's sites, can be easier, so the barriers below are upper bounds in that respect.

For each hop both ends were relaxed, and a band of seven images between them was relaxed with its highest image climbing to the saddle, until no nudged force was over 0.03 eV/Å. Each band follows, with the moving ion's fractional coordinates. Energies are measured from the lowest point of all the bands, which is the vacancy's lowest form and can lie between two sites. A band can settle on a ridge or fail to converge, so those that failed, and those within 0.25 eV of the highest crossing, were tried twice more from other starts. The lowest is kept.

Hop 1 takes the ion from the site of atom 15 in cell [−1 0 0] to that of atom 9. At the highest image its neighbours are Fe at 1.81, F at 2.68, F at 2.68, Fe at 2.97, Fe at 2.99, F at 3.11 Å. The tries that converged had saddles at 1.000, 0.998 and 1.000 eV.

| Path (Å) | x | y | z | Energy (eV) |
| --- | --- | --- | --- | --- |
| 0.00 | 0.006 | 0.442 | 0.225 | 0.421 |
| 0.38 | 0.028 | 0.417 | 0.234 | 0.430 |
| 0.74 | 0.053 | 0.389 | 0.244 | 0.498 |
| 1.08 | 0.096 | 0.340 | 0.250 | 0.730 |
| 1.41 | 0.143 | 0.289 | 0.253 | 0.943 |
| 1.73 | 0.190 | 0.236 | 0.255 | 0.998 |
| 2.18 | 0.256 | 0.168 | 0.257 | 0.859 |
| 2.62 | 0.319 | 0.098 | 0.257 | 0.491 |
| 3.08 | 0.340 | 0.061 | 0.257 | 0.438 |

Hop 2 takes the ion from the site of atom 10 in cell [0 0 1] to that of atom 3. At the highest image its neighbours are Fe at 1.84, F at 2.57, F at 2.67, Fe at 2.79, Fe at 2.79, F at 2.82 Å. The tries that converged had saddles at 0.955, 0.956 and 0.959 eV.

| Path (Å) | x | y | z | Energy (eV) |
| --- | --- | --- | --- | --- |
| 0.00 | 0.856 | 0.284 | 1.044 | 0.502 |
| 0.53 | 0.858 | 0.270 | 1.038 | 0.524 |
| 1.06 | 0.854 | 0.243 | 1.019 | 0.713 |
| 1.61 | 0.826 | 0.225 | 0.990 | 0.955 |
| 2.02 | 0.806 | 0.205 | 0.969 | 0.828 |
| 2.42 | 0.777 | 0.197 | 0.949 | 0.595 |
| 2.84 | 0.742 | 0.208 | 0.934 | 0.503 |
| 3.24 | 0.710 | 0.221 | 0.922 | 0.465 |
| 3.64 | 0.681 | 0.227 | 0.913 | 0.464 |

Hop 3 takes the ion from the site of atom 15 in cell [0 0 0] to that of atom 13. At the highest image its neighbours are Fe at 1.82, Pd at 2.64, F at 2.79, O at 2.85, F at 2.87, F at 3.16 Å. The tries that converged had saddles at 0.645, 0.645 and 0.646 eV.

| Path (Å) | x | y | z | Energy (eV) |
| --- | --- | --- | --- | --- |
| 0.00 | 0.912 | 0.499 | 0.221 | 0.000 |
| 0.43 | 0.891 | 0.486 | 0.231 | 0.024 |
| 0.85 | 0.865 | 0.474 | 0.243 | 0.101 |
| 1.28 | 0.819 | 0.477 | 0.262 | 0.325 |
| 1.73 | 0.766 | 0.493 | 0.285 | 0.562 |
| 2.17 | 0.711 | 0.508 | 0.308 | 0.645 |
| 2.52 | 0.669 | 0.518 | 0.328 | 0.595 |
| 2.88 | 0.626 | 0.526 | 0.346 | 0.475 |
| 3.25 | 0.594 | 0.538 | 0.355 | 0.439 |

Hop 4 takes the ion from the site of atom 13 in cell [0 −1 0] to that of atom 9. At the highest image its neighbours are Fe at 1.84, Pd at 2.50, F at 2.83, O at 2.89, Pd at 3.03, F at 3.09 Å. The tries that converged had saddles at 0.699, 0.700 and 0.699 eV.

| Path (Å) | x | y | z | Energy (eV) |
| --- | --- | --- | --- | --- |
| 0.00 | 0.559 | -0.426 | 0.357 | 0.421 |
| 0.42 | 0.525 | -0.386 | 0.353 | 0.450 |
| 0.84 | 0.485 | -0.325 | 0.342 | 0.597 |
| 1.26 | 0.456 | -0.262 | 0.324 | 0.699 |
| 1.68 | 0.427 | -0.199 | 0.306 | 0.627 |
| 2.10 | 0.400 | -0.139 | 0.287 | 0.415 |
| 2.51 | 0.378 | -0.082 | 0.270 | 0.131 |
| 2.91 | 0.368 | -0.038 | 0.264 | 0.019 |
| 3.28 | 0.355 | -0.006 | 0.263 | 0.002 |

Hop 5 takes the ion from the site of atom 15 in cell [0 −1 0] to that of atom 5. At the highest image its neighbours are Fe at 1.80, F at 2.68, Fe at 2.89, F at 2.92, O at 2.92, F at 3.09 Å. The tries that converged had saddles at 0.980, 0.978 and 0.978 eV.

| Path (Å) | x | y | z | Energy (eV) |
| --- | --- | --- | --- | --- |
| 0.00 | 0.941 | -0.480 | 0.209 | 0.421 |
| 0.43 | 0.947 | -0.456 | 0.206 | 0.466 |
| 0.84 | 0.948 | -0.402 | 0.204 | 0.671 |
| 1.25 | 0.940 | -0.333 | 0.203 | 0.899 |
| 1.67 | 0.933 | -0.261 | 0.203 | 0.978 |
| 2.08 | 0.934 | -0.194 | 0.203 | 0.894 |
| 2.49 | 0.937 | -0.129 | 0.203 | 0.610 |
| 2.90 | 0.915 | -0.064 | 0.209 | 0.463 |
| 3.30 | 0.890 | -0.017 | 0.215 | 0.439 |

Hop 6 takes the ion from the site of atom 11 in cell [0 0 0] to that of atom 8. At the highest image its neighbours are Fe at 1.84, F at 2.60, Fe at 2.62, F at 2.66, F at 2.70, Fe at 2.80 Å. The tries that converged had saddles at 0.959, 0.960 and 0.961 eV.

| Path (Å) | x | y | z | Energy (eV) |
| --- | --- | --- | --- | --- |
| 0.00 | 0.147 | 0.668 | 0.934 | 0.438 |
| 0.47 | 0.162 | 0.633 | 0.921 | 0.456 |
| 0.93 | 0.178 | 0.597 | 0.905 | 0.550 |
| 1.38 | 0.175 | 0.562 | 0.883 | 0.809 |
| 1.81 | 0.160 | 0.536 | 0.860 | 0.959 |
| 2.23 | 0.150 | 0.511 | 0.837 | 0.798 |
| 2.63 | 0.131 | 0.495 | 0.818 | 0.552 |
| 3.03 | 0.102 | 0.495 | 0.808 | 0.476 |
| 3.42 | 0.081 | 0.495 | 0.801 | 0.459 |

Hop 7 takes the ion from the site of atom 10 in cell [0 0 0] to that of atom 5. At the highest image its neighbours are Fe at 1.80, F at 2.67, F at 2.70, F at 2.74, F at 2.98, Fe at 3.00 Å. The tries that converged had saddles at 0.903, 0.902 and 0.902 eV.

| Path (Å) | x | y | z | Energy (eV) |
| --- | --- | --- | --- | --- |
| 0.00 | 0.852 | 0.279 | 0.061 | 0.422 |
| 0.49 | 0.835 | 0.260 | 0.078 | 0.445 |
| 0.98 | 0.819 | 0.230 | 0.098 | 0.569 |
| 1.47 | 0.826 | 0.177 | 0.121 | 0.818 |
| 1.96 | 0.837 | 0.124 | 0.147 | 0.902 |
| 2.32 | 0.843 | 0.089 | 0.166 | 0.835 |
| 2.68 | 0.848 | 0.058 | 0.185 | 0.641 |
| 3.05 | 0.855 | 0.036 | 0.203 | 0.480 |
| 3.42 | 0.864 | 0.028 | 0.212 | 0.460 |

Hop 8 takes the ion from the site of atom 4 in cell [0 −1 0] to that of atom 3. At the highest image its neighbours are Fe at 1.80, F at 2.63, F at 2.67, F at 2.70, Fe at 3.05, F at 3.07 Å. The tries that converged had saddles at 1.049, 1.050 and 1.049 eV.

| Path (Å) | x | y | z | Energy (eV) |
| --- | --- | --- | --- | --- |
| 0.00 | 0.623 | -0.241 | 0.928 | 0.503 |
| 0.41 | 0.615 | -0.210 | 0.930 | 0.546 |
| 0.80 | 0.609 | -0.147 | 0.928 | 0.779 |
| 1.19 | 0.605 | -0.082 | 0.925 | 0.996 |
| 1.56 | 0.605 | -0.018 | 0.921 | 1.049 |
| 2.02 | 0.612 | 0.055 | 0.919 | 0.964 |
| 2.47 | 0.622 | 0.121 | 0.916 | 0.736 |
| 2.91 | 0.636 | 0.171 | 0.910 | 0.580 |
| 3.34 | 0.653 | 0.202 | 0.903 | 0.547 |

Hop 9 takes the ion from the site of atom 14 in cell [0 −1 0] to that of atom 9. At the highest image its neighbours are Fe at 1.83, Fe at 2.56, F at 2.61, F at 2.69, F at 2.76, Fe at 2.90 Å. The tries that converged had saddles at 0.860, 0.859 and 0.860 eV.

| Path (Å) | x | y | z | Energy (eV) |
| --- | --- | --- | --- | --- |
| 0.00 | 0.363 | -0.233 | 0.105 | 0.420 |
| 0.45 | 0.377 | -0.231 | 0.114 | 0.463 |
| 0.91 | 0.393 | -0.215 | 0.134 | 0.706 |
| 1.38 | 0.407 | -0.190 | 0.159 | 0.859 |
| 1.81 | 0.423 | -0.162 | 0.181 | 0.751 |
| 2.24 | 0.420 | -0.123 | 0.201 | 0.599 |
| 2.68 | 0.403 | -0.083 | 0.219 | 0.537 |
| 3.13 | 0.384 | -0.041 | 0.235 | 0.509 |
| 3.57 | 0.368 | 0.006 | 0.248 | 0.503 |

Hop 10 takes the ion from the site of atom 8 in cell [1 0 0] to that of atom 4. At the highest image its neighbours are Fe at 1.81, F at 2.58, F at 2.60, F at 2.69, Fe at 2.87, F at 2.89 Å. The tries that converged had saddles at 1.195, 1.196 and 1.196 eV.

| Path (Å) | x | y | z | Energy (eV) |
| --- | --- | --- | --- | --- |
| 0.00 | 1.043 | 0.495 | 0.797 | 0.548 |
| 0.50 | 1.007 | 0.495 | 0.805 | 0.589 |
| 0.99 | 0.942 | 0.519 | 0.826 | 0.974 |
| 1.49 | 0.873 | 0.552 | 0.849 | 1.195 |
| 1.90 | 0.814 | 0.580 | 0.868 | 1.070 |
| 2.30 | 0.756 | 0.612 | 0.886 | 0.771 |
| 2.72 | 0.704 | 0.656 | 0.900 | 0.556 |
| 3.15 | 0.665 | 0.697 | 0.911 | 0.465 |
| 3.59 | 0.636 | 0.732 | 0.921 | 0.437 |

Hop 11 takes the ion from the site of atom 6 in cell [0 0 1] to that of atom 3. At the highest image its neighbours are Fe at 1.81, F at 2.59, F at 2.63, F at 2.67, Fe at 2.90, F at 3.03 Å. The tries that converged had saddles at 1.107, 1.107 and 1.107 eV.

| Path (Å) | x | y | z | Energy (eV) |
| --- | --- | --- | --- | --- |
| 0.00 | 0.380 | 0.254 | 1.066 | 0.503 |
| 0.42 | 0.384 | 0.249 | 1.054 | 0.540 |
| 0.83 | 0.408 | 0.235 | 1.033 | 0.751 |
| 1.23 | 0.447 | 0.225 | 1.011 | 1.021 |
| 1.62 | 0.487 | 0.216 | 0.988 | 1.107 |
| 2.09 | 0.541 | 0.202 | 0.963 | 0.968 |
| 2.55 | 0.591 | 0.197 | 0.939 | 0.686 |
| 3.00 | 0.618 | 0.214 | 0.920 | 0.568 |
| 3.46 | 0.638 | 0.224 | 0.905 | 0.547 |

Hop 12 takes the ion from the site of atom 11 in cell [0 0 0] to that of atom 4. At the highest image its neighbours are Fe at 1.80, F at 2.61, F at 2.63, F at 2.64, Fe at 2.92, F at 3.05 Å. The tries that converged had saddles at 1.128, 1.125 and 1.125 eV.

| Path (Å) | x | y | z | Energy (eV) |
| --- | --- | --- | --- | --- |
| 0.00 | 0.154 | 0.709 | 0.945 | 0.545 |
| 0.47 | 0.192 | 0.722 | 0.937 | 0.570 |
| 0.95 | 0.239 | 0.741 | 0.927 | 0.690 |
| 1.42 | 0.312 | 0.750 | 0.921 | 1.002 |
| 1.89 | 0.388 | 0.755 | 0.920 | 1.125 |
| 2.32 | 0.461 | 0.756 | 0.917 | 1.016 |
| 2.74 | 0.531 | 0.752 | 0.916 | 0.712 |
| 3.17 | 0.588 | 0.743 | 0.919 | 0.497 |
| 3.59 | 0.614 | 0.738 | 0.923 | 0.463 |

Hop 13 takes the ion from the site of atom 12 in cell [0 0 0] to that of atom 7. At the highest image its neighbours are Fe at 1.80, F at 2.73, F at 2.80, Fe at 2.88, F at 2.88, O at 2.90 Å. The tries that converged had saddles at 1.075, 1.073 and 1.078 eV.

| Path (Å) | x | y | z | Energy (eV) |
| --- | --- | --- | --- | --- |
| 0.00 | 0.608 | 0.969 | 0.748 | 0.422 |
| 0.40 | 0.577 | 0.965 | 0.756 | 0.440 |
| 0.81 | 0.538 | 0.958 | 0.766 | 0.523 |
| 1.24 | 0.484 | 0.947 | 0.773 | 0.733 |
| 1.69 | 0.417 | 0.938 | 0.774 | 0.988 |
| 2.13 | 0.342 | 0.935 | 0.777 | 1.073 |
| 2.66 | 0.253 | 0.938 | 0.783 | 0.844 |
| 3.20 | 0.175 | 0.950 | 0.783 | 0.478 |
| 3.73 | 0.137 | 0.966 | 0.777 | 0.420 |

Hop 14 takes the ion from the site of atom 10 in cell [−1 0 0] to that of atom 6. At the highest image its neighbours are Fe at 1.79, F at 2.61, F at 2.72, F at 2.74, Fe at 3.06, F at 3.11 Å. The tries that converged had saddles at 1.061, 1.061 and 1.056 eV.

| Path (Å) | x | y | z | Energy (eV) |
| --- | --- | --- | --- | --- |
| 0.00 | -0.124 | 0.300 | 0.051 | 0.547 |
| 0.52 | -0.083 | 0.302 | 0.047 | 0.640 |
| 1.04 | 0.003 | 0.285 | 0.043 | 0.944 |
| 1.55 | 0.093 | 0.272 | 0.041 | 1.056 |
| 1.95 | 0.159 | 0.276 | 0.043 | 0.992 |
| 2.34 | 0.219 | 0.282 | 0.047 | 0.774 |
| 2.71 | 0.276 | 0.281 | 0.052 | 0.548 |
| 3.08 | 0.322 | 0.267 | 0.061 | 0.471 |
| 3.43 | 0.354 | 0.257 | 0.068 | 0.460 |

Hop 15 takes the ion from the site of atom 9 in cell [0 0 0] to that of atom 6. At the highest image its neighbours are Fe at 1.82, F at 2.58, F at 2.58, Fe at 2.60, F at 2.62, F at 2.96 Å. The tries that converged had saddles at 1.166, 1.166 and 1.164 eV.

| Path (Å) | x | y | z | Energy (eV) |
| --- | --- | --- | --- | --- |
| 0.00 | 0.363 | 0.039 | 0.250 | 0.547 |
| 0.52 | 0.392 | 0.052 | 0.233 | 0.584 |
| 1.02 | 0.427 | 0.061 | 0.211 | 0.693 |
| 1.52 | 0.450 | 0.084 | 0.182 | 0.953 |
| 2.01 | 0.443 | 0.128 | 0.154 | 1.164 |
| 2.47 | 0.431 | 0.176 | 0.128 | 1.003 |
| 2.92 | 0.415 | 0.220 | 0.105 | 0.634 |
| 3.36 | 0.396 | 0.242 | 0.087 | 0.458 |
| 3.79 | 0.383 | 0.251 | 0.078 | 0.421 |

Hop 16 takes the ion from the site of atom 14 in cell [1 −1 0] to that of atom 5. At the highest image its neighbours are Fe at 1.79, F at 2.60, F at 2.63, F at 2.71, Fe at 2.98, F at 3.02 Å. The tries that converged had saddles at 0.995, 0.994 and 0.992 eV.

| Path (Å) | x | y | z | Energy (eV) |
| --- | --- | --- | --- | --- |
| 0.00 | 1.337 | -0.234 | 0.105 | 0.421 |
| 0.44 | 1.298 | -0.219 | 0.110 | 0.473 |
| 0.88 | 1.244 | -0.200 | 0.124 | 0.700 |
| 1.32 | 1.183 | -0.174 | 0.143 | 0.921 |
| 1.76 | 1.118 | -0.145 | 0.162 | 0.992 |
| 2.23 | 1.053 | -0.116 | 0.181 | 0.881 |
| 2.69 | 0.988 | -0.079 | 0.200 | 0.613 |
| 3.14 | 0.930 | -0.030 | 0.211 | 0.520 |
| 3.59 | 0.884 | 0.014 | 0.217 | 0.501 |

Hop 17 takes the ion from the site of atom 10 in cell [0 0 1] to that of atom 4. At the highest image its neighbours are Fe at 1.80, F at 2.62, F at 2.66, F at 2.68, F at 2.93, Fe at 2.96 Å. The tries that converged had saddles at 1.100, 1.103 and 1.100 eV.

| Path (Å) | x | y | z | Energy (eV) |
| --- | --- | --- | --- | --- |
| 0.00 | 0.867 | 0.311 | 1.048 | 0.548 |
| 0.50 | 0.853 | 0.353 | 1.042 | 0.609 |
| 1.01 | 0.830 | 0.424 | 1.024 | 0.929 |
| 1.53 | 0.799 | 0.498 | 1.002 | 1.100 |
| 1.96 | 0.773 | 0.558 | 0.983 | 1.013 |
| 2.38 | 0.743 | 0.616 | 0.964 | 0.740 |
| 2.80 | 0.700 | 0.669 | 0.950 | 0.546 |
| 3.20 | 0.660 | 0.708 | 0.941 | 0.476 |
| 3.59 | 0.629 | 0.733 | 0.932 | 0.460 |

Hop 18 takes the ion from the site of atom 9 in cell [1 0 0] to that of atom 5. At the highest image its neighbours are Fe at 1.79, F at 2.61, F at 2.62, O at 2.79, F at 2.85, Fe at 3.06 Å. The tries that converged had saddles at 1.077, 1.077 and 1.078 eV.

| Path (Å) | x | y | z | Energy (eV) |
| --- | --- | --- | --- | --- |
| 0.00 | 1.351 | 0.025 | 0.259 | 0.422 |
| 0.40 | 1.331 | 0.004 | 0.262 | 0.461 |
| 0.81 | 1.279 | -0.010 | 0.263 | 0.702 |
| 1.21 | 1.214 | -0.006 | 0.264 | 1.019 |
| 1.60 | 1.150 | -0.003 | 0.263 | 1.077 |
| 2.13 | 1.074 | -0.013 | 0.257 | 0.978 |
| 2.65 | 1.005 | -0.019 | 0.249 | 0.634 |
| 3.16 | 0.944 | -0.005 | 0.236 | 0.458 |
| 3.68 | 0.894 | 0.015 | 0.223 | 0.421 |

Hop 19 takes the ion from the site of atom 4 in cell [0 0 0] to that of atom 3. At the highest image its neighbours are Fe at 1.80, F at 2.61, F at 2.67, F at 2.69, F at 3.09, Fe at 3.10 Å. The tries that converged had saddles at 1.139, 1.140 and 1.140 eV.

| Path (Å) | x | y | z | Energy (eV) |
| --- | --- | --- | --- | --- |
| 0.00 | 0.624 | 0.724 | 0.925 | 0.503 |
| 0.49 | 0.635 | 0.678 | 0.913 | 0.543 |
| 0.97 | 0.644 | 0.613 | 0.900 | 0.745 |
| 1.44 | 0.636 | 0.543 | 0.894 | 1.048 |
| 1.91 | 0.630 | 0.467 | 0.889 | 1.139 |
| 2.32 | 0.636 | 0.396 | 0.889 | 1.069 |
| 2.73 | 0.649 | 0.325 | 0.891 | 0.839 |
| 3.14 | 0.657 | 0.265 | 0.895 | 0.595 |
| 3.56 | 0.656 | 0.237 | 0.896 | 0.547 |

Hop 20 takes the ion from the site of atom 15 in cell [0 0 0] to that of atom 5. At the highest image its neighbours are Fe at 1.79, F at 2.52, F at 2.57, F at 2.60, Fe at 2.85, O at 3.22 Å. The tries that converged had saddles at 1.203, 1.203 and 1.203 eV.

| Path (Å) | x | y | z | Energy (eV) |
| --- | --- | --- | --- | --- |
| 0.00 | 0.942 | 0.500 | 0.209 | 0.421 |
| 0.51 | 0.909 | 0.469 | 0.215 | 0.455 |
| 1.03 | 0.876 | 0.421 | 0.223 | 0.585 |
| 1.56 | 0.853 | 0.346 | 0.228 | 0.995 |
| 2.08 | 0.846 | 0.265 | 0.228 | 1.203 |
| 2.53 | 0.846 | 0.192 | 0.229 | 1.088 |
| 2.96 | 0.850 | 0.124 | 0.230 | 0.773 |
| 3.40 | 0.862 | 0.062 | 0.228 | 0.491 |
| 3.86 | 0.876 | 0.027 | 0.223 | 0.440 |

Hop 21 takes the ion from the site of atom 11 in cell [0 0 0] to that of atom 3. At the highest image its neighbours are Fe at 1.80, F at 2.65, F at 2.67, F at 2.70, F at 2.95, Fe at 2.95 Å. The tries that converged had saddles at 1.106, 1.107 and 1.109 eV.

| Path (Å) | x | y | z | Energy (eV) |
| --- | --- | --- | --- | --- |
| 0.00 | 0.138 | 0.710 | 0.953 | 0.502 |
| 0.55 | 0.177 | 0.658 | 0.938 | 0.547 |
| 1.10 | 0.229 | 0.598 | 0.921 | 0.678 |
| 1.65 | 0.305 | 0.523 | 0.909 | 0.971 |
| 2.20 | 0.393 | 0.442 | 0.903 | 1.106 |
| 2.68 | 0.474 | 0.369 | 0.898 | 1.030 |
| 3.17 | 0.552 | 0.297 | 0.896 | 0.766 |
| 3.67 | 0.619 | 0.248 | 0.897 | 0.507 |
| 4.18 | 0.654 | 0.232 | 0.897 | 0.460 |

Hop 22 takes the ion from the site of atom 14 in cell [1 −1 0] to that of atom 10. At the highest image its neighbours are Fe at 1.78, F at 2.56, F at 2.63, F at 2.63, F at 2.96, F at 2.97 Å. The tries that converged had saddles at 1.311, 1.312 and 1.311 eV.

| Path (Å) | x | y | z | Energy (eV) |
| --- | --- | --- | --- | --- |
| 0.00 | 1.381 | -0.255 | 0.111 | 0.460 |
| 0.61 | 1.325 | -0.216 | 0.096 | 0.538 |
| 1.22 | 1.254 | -0.154 | 0.078 | 0.769 |
| 1.82 | 1.169 | -0.069 | 0.065 | 1.152 |
| 2.42 | 1.080 | 0.027 | 0.055 | 1.311 |
| 2.95 | 1.001 | 0.117 | 0.050 | 1.198 |
| 3.48 | 0.924 | 0.201 | 0.048 | 0.851 |
| 4.00 | 0.871 | 0.276 | 0.049 | 0.559 |
| 4.53 | 0.852 | 0.322 | 0.052 | 0.503 |

Hop 23 takes the ion from the site of atom 16 in cell [0 0 0] to that of atom 7. At the highest image its neighbours are Fe at 1.89, F at 2.43, Fe at 2.54, F at 2.62, F at 2.73, O at 3.10 Å. The tries that converged had saddles at 1.665, 1.162 and 1.667 eV.

| Path (Å) | x | y | z | Energy (eV) |
| --- | --- | --- | --- | --- |
| 0.00 | 0.429 | 0.454 | 0.643 | 0.421 |
| 0.66 | 0.377 | 0.488 | 0.652 | 0.484 |
| 1.32 | 0.305 | 0.533 | 0.673 | 0.776 |
| 2.00 | 0.234 | 0.580 | 0.704 | 1.084 |
| 2.67 | 0.178 | 0.629 | 0.735 | 1.040 |
| 3.33 | 0.179 | 0.705 | 0.747 | 1.162 |
| 4.14 | 0.167 | 0.826 | 0.754 | 0.741 |
| 4.94 | 0.149 | 0.925 | 0.765 | 0.087 |
| 5.73 | 0.136 | 0.974 | 0.776 | 0.002 |

Hop 24 takes the ion from the site of atom 12 in cell [0 −1 0] to that of atom 8. At the highest image its neighbours are Fe at 1.83, F at 2.51, F at 2.67, F at 2.74, F at 2.76, Fe at 2.78 Å. The tries that converged had saddles at 1.525, 1.530 and 1.525 eV.

| Path (Å) | x | y | z | Energy (eV) |
| --- | --- | --- | --- | --- |
| 0.00 | 0.688 | -0.060 | 0.740 | 0.438 |
| 0.65 | 0.647 | -0.001 | 0.751 | 0.502 |
| 1.29 | 0.596 | 0.057 | 0.769 | 0.624 |
| 1.95 | 0.532 | 0.115 | 0.791 | 0.759 |
| 2.60 | 0.446 | 0.192 | 0.811 | 1.108 |
| 3.25 | 0.337 | 0.292 | 0.818 | 1.525 |
| 3.93 | 0.229 | 0.398 | 0.818 | 1.057 |
| 4.61 | 0.131 | 0.469 | 0.813 | 0.511 |
| 5.31 | 0.075 | 0.494 | 0.810 | 0.420 |

Hop 25 takes the ion from the site of atom 11 in cell [1 −1 −1] to that of atom 10. At the highest image its neighbours are Fe at 1.89, F at 2.47, Fe at 2.51, F at 2.72, F at 2.75, F at 2.77 Å.

| Path (Å) | x | y | z | Energy (eV) |
| --- | --- | --- | --- | --- |
| 0.00 | 1.138 | -0.292 | -0.045 | 0.460 |
| 0.59 | 1.138 | -0.261 | -0.038 | 0.509 |
| 1.16 | 1.133 | -0.218 | -0.024 | 0.751 |
| 1.73 | 1.145 | -0.180 | 0.001 | 1.295 |
| 2.30 | 1.154 | -0.137 | 0.028 | 1.388 |
| 2.85 | 1.154 | -0.113 | 0.034 | 1.365 |
| 3.38 | 1.099 | -0.044 | 0.032 | 1.444 |
| 4.68 | 0.929 | 0.165 | 0.037 | 0.888 |
| 5.99 | 0.861 | 0.292 | 0.045 | 0.459 |

Hop 28 takes the ion from the site of atom 8 in cell [1 0 0] to that of atom 3. At the highest image its neighbours are Fe at 1.92, Fe at 2.33, F at 2.42, F at 2.69, F at 2.91, F at 2.91 Å. The tries that converged had saddles at 1.762 and 1.975 eV.

| Path (Å) | x | y | z | Energy (eV) |
| --- | --- | --- | --- | --- |
| 0.00 | 1.059 | 0.495 | 0.793 | 0.503 |
| 0.65 | 1.026 | 0.469 | 0.797 | 0.569 |
| 1.30 | 0.996 | 0.417 | 0.804 | 0.928 |
| 1.95 | 0.975 | 0.331 | 0.809 | 1.441 |
| 2.62 | 0.953 | 0.241 | 0.816 | 1.656 |
| 3.29 | 0.887 | 0.210 | 0.834 | 1.762 |
| 4.09 | 0.789 | 0.224 | 0.867 | 1.272 |
| 4.91 | 0.699 | 0.235 | 0.890 | 0.583 |
| 5.74 | 0.636 | 0.236 | 0.898 | 0.438 |

Hop 29 takes the ion from the site of atom 8 in cell [0 0 0] to that of atom 3. At the highest image its neighbours are Fe at 1.86, F at 2.60, F at 2.62, Fe at 2.72, F at 2.75, F at 2.82 Å. The tries that converged had saddles at 1.448, 1.448 and 1.448 eV.

| Path (Å) | x | y | z | Energy (eV) |
| --- | --- | --- | --- | --- |
| 0.00 | 0.069 | 0.491 | 0.797 | 0.503 |
| 0.60 | 0.118 | 0.477 | 0.804 | 0.536 |
| 1.22 | 0.199 | 0.436 | 0.814 | 0.792 |
| 1.84 | 0.300 | 0.357 | 0.820 | 1.283 |
| 2.45 | 0.406 | 0.275 | 0.825 | 1.448 |
| 3.17 | 0.519 | 0.196 | 0.828 | 1.200 |
| 3.88 | 0.572 | 0.211 | 0.858 | 1.071 |
| 4.60 | 0.619 | 0.225 | 0.885 | 0.553 |
| 5.32 | 0.664 | 0.222 | 0.895 | 0.437 |

Hop 30 takes the ion from the site of atom 11 in cell [1 0 −1] to that of atom 10. At the highest image its neighbours are Fe at 1.91, F at 2.40, Fe at 2.45, F at 2.73, F at 2.73, F at 2.74 Å. The tries that converged had saddles at 1.823 and 1.823 eV.

| Path (Å) | x | y | z | Energy (eV) |
| --- | --- | --- | --- | --- |
| 0.00 | 1.133 | 0.709 | -0.051 | 0.462 |
| 0.61 | 1.132 | 0.666 | -0.046 | 0.539 |
| 1.23 | 1.133 | 0.605 | -0.034 | 0.902 |
| 1.83 | 1.150 | 0.527 | -0.013 | 1.540 |
| 2.42 | 1.161 | 0.451 | 0.010 | 1.823 |
| 3.22 | 1.103 | 0.369 | 0.029 | 1.722 |
| 4.01 | 0.993 | 0.344 | 0.037 | 1.225 |
| 4.79 | 0.901 | 0.327 | 0.047 | 0.587 |
| 5.56 | 0.867 | 0.291 | 0.051 | 0.460 |

Hop 31 takes the ion from the site of atom 14 in cell [0 0 0] to that of atom 13. At the highest image its neighbours are Fe at 1.83, F at 2.47, F at 2.55, F at 2.77, Fe at 2.89, F at 3.17 Å. The tries that converged had saddles at 1.502, 1.503 and 1.502 eV.

| Path (Å) | x | y | z | Energy (eV) |
| --- | --- | --- | --- | --- |
| 0.00 | 0.346 | 0.767 | 0.101 | 0.000 |
| 0.68 | 0.371 | 0.769 | 0.113 | 0.124 |
| 1.38 | 0.401 | 0.783 | 0.140 | 0.661 |
| 2.08 | 0.431 | 0.799 | 0.174 | 0.870 |
| 2.79 | 0.424 | 0.763 | 0.212 | 1.194 |
| 3.52 | 0.457 | 0.684 | 0.250 | 1.502 |
| 4.37 | 0.483 | 0.634 | 0.303 | 1.223 |
| 5.22 | 0.527 | 0.587 | 0.347 | 0.632 |
| 6.07 | 0.574 | 0.544 | 0.359 | 0.503 |

Hop 32 takes the ion from the site of atom 10 in cell [−1 0 1] to that of atom 8. At the highest image its neighbours are Fe at 1.89, Fe at 2.35, F at 2.36, F at 2.49, F at 2.51, F at 2.87 Å. The tries that converged had saddles at 2.355 and 2.354 eV.

| Path (Å) | x | y | z | Energy (eV) |
| --- | --- | --- | --- | --- |
| 0.00 | -0.135 | 0.294 | 1.050 | 0.440 |
| 0.89 | -0.133 | 0.337 | 1.033 | 0.725 |
| 1.79 | -0.147 | 0.415 | 0.993 | 1.823 |
| 2.71 | -0.156 | 0.499 | 0.947 | 2.229 |
| 3.64 | -0.105 | 0.494 | 0.896 | 2.354 |
| 4.24 | -0.041 | 0.481 | 0.866 | 2.047 |
| 4.85 | 0.015 | 0.469 | 0.835 | 1.210 |
| 5.47 | 0.052 | 0.477 | 0.809 | 0.563 |
| 6.10 | 0.059 | 0.491 | 0.794 | 0.463 |

Hop 33 takes the ion from the site of atom 6 in cell [0 0 1] to that of atom 4. At the highest image its neighbours are Fe at 2.03, Fe at 2.07, F at 2.34, F at 2.43, F at 2.48, F at 2.49 Å.

| Path (Å) | x | y | z | Energy (eV) |
| --- | --- | --- | --- | --- |
| 0.00 | 0.386 | 0.216 | 1.081 | 0.547 |
| 1.41 | 0.281 | 0.279 | 1.029 | 1.055 |
| 2.84 | 0.242 | 0.348 | 0.944 | 2.736 |
| 4.27 | 0.213 | 0.398 | 0.862 | 2.619 |
| 5.72 | 0.223 | 0.448 | 0.833 | 2.451 |
| 7.18 | 0.313 | 0.517 | 0.853 | 2.905 |
| 8.55 | 0.487 | 0.575 | 0.857 | 2.464 |
| 9.94 | 0.603 | 0.694 | 0.886 | 0.930 |
| 11.33 | 0.613 | 0.784 | 0.919 | 0.547 |

Hop 35 takes the ion from the site of atom 13 in cell [0 0 0] to that of atom 9. At the highest image its neighbours are Pd at 2.11, Fe at 2.13, F at 2.57, O at 2.60, Pd at 2.83, F at 3.16 Å. The tries that converged had saddles at 1.825, 1.826 and 1.831 eV.

| Path (Å) | x | y | z | Energy (eV) |
| --- | --- | --- | --- | --- |
| 0.00 | 0.575 | 0.545 | 0.360 | 0.421 |
| 0.82 | 0.582 | 0.505 | 0.356 | 0.618 |
| 1.64 | 0.557 | 0.404 | 0.357 | 1.400 |
| 2.46 | 0.543 | 0.290 | 0.348 | 1.825 |
| 3.14 | 0.487 | 0.234 | 0.331 | 1.619 |
| 3.80 | 0.431 | 0.190 | 0.314 | 1.259 |
| 4.47 | 0.388 | 0.142 | 0.290 | 0.785 |
| 5.14 | 0.361 | 0.087 | 0.264 | 0.134 |
| 5.81 | 0.355 | 0.035 | 0.259 | 0.002 |

Hop 36 takes the ion from the site of atom 8 in cell [1 −1 0] to that of atom 3. At the highest image its neighbours are Fe at 1.93, Fe at 2.01, F at 2.28, F at 2.42, F at 2.43, F at 2.70 Å.

| Path (Å) | x | y | z | Energy (eV) |
| --- | --- | --- | --- | --- |
| 0.00 | 1.059 | -0.547 | 0.785 | 0.503 |
| 1.29 | 0.956 | -0.470 | 0.751 | 0.650 |
| 2.59 | 0.757 | -0.337 | 0.747 | 1.883 |
| 3.89 | 0.563 | -0.212 | 0.763 | 2.531 |
| 5.19 | 0.488 | -0.151 | 0.803 | 2.789 |
| 6.42 | 0.454 | 0.010 | 0.835 | 2.393 |
| 7.65 | 0.481 | 0.156 | 0.842 | 1.543 |
| 8.88 | 0.556 | 0.237 | 0.884 | 0.792 |
| 10.12 | 0.625 | 0.263 | 0.896 | 0.438 |

Hop 37 takes the ion from the site of atom 10 in cell [−1 0 0] to that of atom 9. At the highest image its neighbours are Fe at 1.88, Fe at 2.00, F at 2.33, F at 2.43, F at 2.52, F at 2.79 Å.

| Path (Å) | x | y | z | Energy (eV) |
| --- | --- | --- | --- | --- |
| 0.00 | -0.146 | 0.317 | 0.047 | 0.421 |
| 1.86 | 0.042 | 0.366 | 0.051 | 2.510 |
| 3.73 | 0.273 | 0.322 | 0.064 | 2.988 |
| 5.59 | 0.360 | 0.331 | 0.113 | 3.301 |
| 6.65 | 0.390 | 0.340 | 0.139 | 3.275 |
| 7.70 | 0.429 | 0.295 | 0.148 | 2.527 |
| 8.74 | 0.445 | 0.176 | 0.195 | 1.773 |
| 9.77 | 0.422 | 0.084 | 0.245 | 0.631 |
| 10.81 | 0.370 | 0.047 | 0.274 | 0.459 |

Hop 38 takes the ion from the site of atom 11 in cell [0 0 −1] to that of atom 10. At the highest image its neighbours are Fe at 1.84, F at 2.55, F at 2.60, Fe at 2.77, F at 2.78, F at 2.80 Å.

| Path (Å) | x | y | z | Energy (eV) |
| --- | --- | --- | --- | --- |
| 0.00 | 0.094 | 0.728 | -0.051 | 0.460 |
| 1.87 | 0.157 | 0.535 | -0.029 | 1.681 |
| 3.74 | 0.230 | 0.352 | 0.023 | 2.440 |
| 5.59 | 0.254 | 0.320 | 0.031 | 2.289 |
| 7.43 | 0.370 | 0.259 | 0.068 | 2.441 |
| 9.26 | 0.603 | 0.242 | 0.098 | 3.268 |
| 10.78 | 0.818 | 0.230 | 0.077 | 2.079 |
| 12.31 | 0.892 | 0.232 | 0.059 | 1.215 |
| 13.83 | 0.906 | 0.272 | 0.051 | 0.459 |

Hop 40 takes the ion from the site of atom 16 in cell [0 1 0] to that of atom 7. At the highest image its neighbours are Fe at 1.92, Fe at 2.00, F at 2.30, F at 2.40, F at 2.52, F at 2.53 Å. The tries that converged had saddles at 1.939, 1.939 and 2.064 eV.

| Path (Å) | x | y | z | Energy (eV) |
| --- | --- | --- | --- | --- |
| 0.00 | 0.474 | 1.498 | 0.641 | 0.421 |
| 0.86 | 0.511 | 1.514 | 0.665 | 0.627 |
| 1.72 | 0.522 | 1.523 | 0.714 | 0.933 |
| 2.59 | 0.426 | 1.534 | 0.752 | 1.398 |
| 3.47 | 0.331 | 1.527 | 0.785 | 1.779 |
| 4.34 | 0.275 | 1.469 | 0.811 | 1.939 |
| 6.25 | 0.113 | 1.407 | 0.815 | 1.611 |
| 8.16 | 0.087 | 1.147 | 0.801 | 0.718 |
| 10.06 | 0.144 | 0.931 | 0.786 | 0.002 |

Hop 41 takes the ion from the site of atom 16 in cell [0 0 0] to that of atom 13. At the highest image its neighbours are Pd at 1.99, Pd at 2.34, Pd at 2.42, Fe at 2.42, F at 2.68, O at 2.71 Å. The tries that converged had saddles at 2.184, 2.081 and 2.081 eV.

| Path (Å) | x | y | z | Energy (eV) |
| --- | --- | --- | --- | --- |
| 0.00 | 0.418 | 0.452 | 0.658 | 0.005 |
| 1.01 | 0.403 | 0.457 | 0.629 | 0.201 |
| 2.02 | 0.420 | 0.519 | 0.577 | 1.509 |
| 3.04 | 0.424 | 0.574 | 0.527 | 1.963 |
| 4.06 | 0.434 | 0.621 | 0.478 | 1.875 |
| 5.08 | 0.427 | 0.698 | 0.419 | 2.081 |
| 6.42 | 0.444 | 0.708 | 0.357 | 1.452 |
| 7.75 | 0.447 | 0.688 | 0.331 | 0.441 |
| 9.08 | 0.583 | 0.548 | 0.342 | 0.000 |

Hop 42 takes the ion from the site of atom 13 in cell [−1 0 0] to that of atom 9. At the highest image its neighbours are Fe at 1.84, F at 2.45, O at 2.63, F at 2.64, Pd at 2.70, Fe at 2.90 Å. The tries that converged had saddles at 1.525, 1.523 and 1.523 eV.

| Path (Å) | x | y | z | Energy (eV) |
| --- | --- | --- | --- | --- |
| 0.00 | -0.428 | 0.538 | 0.358 | 0.421 |
| 0.66 | -0.379 | 0.509 | 0.358 | 0.512 |
| 1.31 | -0.290 | 0.465 | 0.352 | 0.869 |
| 1.97 | -0.178 | 0.418 | 0.339 | 1.354 |
| 2.63 | -0.062 | 0.380 | 0.323 | 1.523 |
| 3.58 | 0.056 | 0.342 | 0.282 | 1.252 |
| 4.52 | 0.194 | 0.214 | 0.269 | 1.278 |
| 5.44 | 0.316 | 0.092 | 0.263 | 0.211 |
| 6.35 | 0.356 | 0.034 | 0.259 | 0.000 |

Hop 44 takes the ion from the site of atom 10 in cell [−1 1 1] to that of atom 4. At the highest image its neighbours are Fe at 1.92, Fe at 2.12, F at 2.37, F at 2.43, F at 2.55, F at 2.91 Å. The tries that converged had saddles at 2.136, 2.138 and 2.137 eV.

| Path (Å) | x | y | z | Energy (eV) |
| --- | --- | --- | --- | --- |
| 0.00 | -0.134 | 1.299 | 1.050 | 0.547 |
| 0.74 | -0.098 | 1.256 | 1.043 | 0.694 |
| 1.48 | -0.002 | 1.172 | 1.034 | 1.394 |
| 2.22 | 0.106 | 1.074 | 1.028 | 1.973 |
| 2.96 | 0.208 | 0.969 | 1.026 | 2.136 |
| 3.87 | 0.345 | 0.906 | 1.007 | 2.117 |
| 4.78 | 0.477 | 0.839 | 0.970 | 1.692 |
| 5.67 | 0.585 | 0.781 | 0.940 | 0.660 |
| 6.54 | 0.623 | 0.745 | 0.927 | 0.462 |

Hop 46 takes the ion from the site of atom 11 in cell [1 −1 −1] to that of atom 5. At the highest image its neighbours are Fe at 1.83, F at 2.40, F at 2.48, Fe at 2.61, F at 2.68, F at 2.73 Å. The tries that converged had saddles at 2.234, 2.234 and 2.234 eV.

| Path (Å) | x | y | z | Energy (eV) |
| --- | --- | --- | --- | --- |
| 0.00 | 1.136 | -0.297 | -0.052 | 0.422 |
| 1.12 | 1.128 | -0.244 | -0.025 | 0.895 |
| 2.24 | 1.150 | -0.199 | 0.030 | 1.929 |
| 3.33 | 1.072 | -0.155 | 0.092 | 2.234 |
| 3.97 | 1.005 | -0.120 | 0.127 | 2.024 |
| 4.61 | 0.954 | -0.091 | 0.161 | 1.495 |
| 5.25 | 0.914 | -0.056 | 0.191 | 0.797 |
| 5.89 | 0.884 | -0.007 | 0.210 | 0.526 |
| 6.54 | 0.863 | 0.030 | 0.221 | 0.460 |

Hop 47 takes the ion from the site of atom 15 in cell [0 −1 0] to that of atom 6. At the highest image its neighbours are Fe at 1.84, F at 2.44, Fe at 2.49, F at 2.49, F at 2.53, F at 2.87 Å. The tries that converged had saddles at 2.235, 2.235 and 2.235 eV.

| Path (Å) | x | y | z | Energy (eV) |
| --- | --- | --- | --- | --- |
| 0.00 | 0.940 | -0.493 | 0.208 | 0.547 |
| 0.68 | 0.895 | -0.451 | 0.195 | 0.656 |
| 1.35 | 0.814 | -0.363 | 0.182 | 1.319 |
| 2.00 | 0.726 | -0.262 | 0.172 | 1.939 |
| 2.64 | 0.632 | -0.166 | 0.167 | 2.235 |
| 3.51 | 0.525 | -0.016 | 0.153 | 1.882 |
| 4.36 | 0.462 | 0.115 | 0.124 | 1.503 |
| 5.20 | 0.412 | 0.218 | 0.094 | 0.661 |
| 6.03 | 0.373 | 0.259 | 0.076 | 0.439 |

Hop 48 takes the ion from the site of atom 7 in cell [0 −1 0] to that of atom 3. At the highest image its neighbours are Fe at 1.82, F at 2.46, F at 2.49, F at 2.49, Fe at 2.80, F at 2.98 Å. The tries that converged had saddles at 2.193, 2.185 and 2.186 eV.

| Path (Å) | x | y | z | Energy (eV) |
| --- | --- | --- | --- | --- |
| 0.00 | 0.131 | -0.028 | 0.776 | 0.501 |
| 0.73 | 0.140 | -0.006 | 0.790 | 0.610 |
| 1.46 | 0.169 | 0.033 | 0.812 | 1.083 |
| 2.18 | 0.238 | 0.083 | 0.828 | 1.906 |
| 2.90 | 0.318 | 0.134 | 0.840 | 2.185 |
| 3.80 | 0.453 | 0.156 | 0.842 | 1.680 |
| 4.70 | 0.545 | 0.205 | 0.843 | 1.167 |
| 5.59 | 0.599 | 0.232 | 0.879 | 0.665 |
| 6.47 | 0.651 | 0.237 | 0.895 | 0.422 |

A hop's forward barrier is its saddle less its start, and its backward one the saddle less its end. The last column is the furthest that any other atom ends from where it began, which is large when the hop rearranges its surroundings.

| Hop | Length (Å) | Start (eV) | Saddle (eV) | End (eV) | Forward (eV) | Back (eV) | Steps | Others move (Å) |
| --- | --- | --- | --- | --- | --- | --- | --- | --- |
| 1 | 2.61 | 0.421 | 0.998 | 0.438 | 0.578 | 0.560 | 62 | 0.42 |
| 2 | 2.66 | 0.502 | 0.955 | 0.464 | 0.453 | 0.491 | 69 | 0.39 |
| 3 | 2.67 | 0.000 | 0.645 | 0.439 | 0.645 | 0.206 | 67 | 0.42 |
| 4 | 2.68 | 0.421 | 0.699 | 0.002 | 0.278 | 0.697 | 74 | 0.45 |
| 5 | 2.68 | 0.421 | 0.978 | 0.439 | 0.557 | 0.539 | 53 | 0.58 |
| 6 | 2.69 | 0.438 | 0.959 | 0.459 | 0.521 | 0.500 | 60 | 0.35 |
| 7 | 2.70 | 0.422 | 0.902 | 0.460 | 0.480 | 0.442 | 72 | 0.49 |
| 8 | 2.70 | 0.503 | 1.049 | 0.547 | 0.546 | 0.502 | 55 | 0.39 |
| 9 | 2.70 | 0.420 | 0.859 | 0.503 | 0.439 | 0.356 | 72 | 0.54 |
| 10 | 2.70 | 0.548 | 1.195 | 0.437 | 0.647 | 0.758 | 54 | 0.35 |
| 11 | 2.71 | 0.503 | 1.107 | 0.547 | 0.604 | 0.560 | 70 | 0.39 |
| 12 | 2.71 | 0.545 | 1.125 | 0.463 | 0.579 | 0.662 | 92 | 0.36 |
| 13 | 2.73 | 0.422 | 1.073 | 0.420 | 0.651 | 0.653 | 74 | 0.62 |
| 14 | 2.73 | 0.547 | 1.056 | 0.460 | 0.510 | 0.596 | 73 | 0.40 |
| 15 | 2.74 | 0.547 | 1.164 | 0.421 | 0.617 | 0.744 | 57 | 0.44 |
| 16 | 2.75 | 0.421 | 0.992 | 0.501 | 0.571 | 0.491 | 57 | 0.49 |
| 17 | 2.75 | 0.548 | 1.100 | 0.460 | 0.552 | 0.640 | 71 | 0.37 |
| 18 | 2.75 | 0.422 | 1.077 | 0.421 | 0.655 | 0.656 | 60 | 0.47 |
| 19 | 2.76 | 0.503 | 1.139 | 0.547 | 0.636 | 0.591 | 65 | 0.38 |
| 20 | 2.77 | 0.421 | 1.203 | 0.440 | 0.782 | 0.763 | 63 | 0.46 |
| 21 | 2.84 | 0.502 | 1.106 | 0.460 | 0.604 | 0.646 | 65 | 0.51 |
| 22 | 2.95 | 0.460 | 1.311 | 0.503 | 0.851 | 0.808 | 65 | 0.46 |
| 23 | 3.14 | 0.421 | 1.162 | 0.002 | 0.740 | 1.160 | 131 | 0.44 |
| 24 | 3.17 | 0.438 | 1.525 | 0.420 | 1.087 | 1.105 | 84 | 0.62 |
| 25 | 3.21 | 0.460 | 1.444 | 0.459 | 0.984 | 0.984 | 388 | 0.46 |
| 26 | 3.24 | did not converge |  |  |  |  |  |  |
| 27 | 3.24 | did not converge |  |  |  |  |  |  |
| 28 | 3.26 | 0.503 | 1.762 | 0.438 | 1.260 | 1.325 | 83 | 0.33 |
| 29 | 3.28 | 0.503 | 1.448 | 0.437 | 0.945 | 1.011 | 63 | 0.38 |
| 30 | 3.29 | 0.462 | 1.823 | 0.460 | 1.361 | 1.363 | 242 | 0.30 |
| 31 | 3.79 | 0.000 | 1.502 | 0.503 | 1.502 | 1.000 | 63 | 0.32 |
| 32 | 3.81 | 0.440 | 2.354 | 0.463 | 1.914 | 1.891 | 244 | 0.31 |
| 33 | 3.84 | 0.547 | 2.905 | 0.547 | 2.358 | 2.358 | 269 | 0.46 |
| 34 | 3.84 | did not converge |  |  |  |  |  |  |
| 35 | 3.85 | 0.421 | 1.825 | 0.002 | 1.404 | 1.824 | 97 | 0.44 |
| 36 | 3.87 | 0.503 | 2.789 | 0.438 | 2.287 | 2.351 | 162 | 0.51 |
| 37 | 3.87 | 0.421 | 3.301 | 0.459 | 2.880 | 2.841 | 262 | 0.58 |
| 38 | 3.88 | 0.460 | 3.268 | 0.459 | 2.808 | 2.809 | 201 | 0.56 |
| 39 | 3.89 | did not converge |  |  |  |  |  |  |
| 40 | 3.90 | 0.421 | 1.939 | 0.002 | 1.518 | 1.937 | 263 | 0.73 |
| 41 | 3.98 | 0.005 | 2.081 | 0.000 | 2.076 | 2.081 | 209 | 0.44 |
| 42 | 3.99 | 0.421 | 1.523 | 0.000 | 1.102 | 1.523 | 90 | 0.46 |
| 43 | 4.01 | did not converge |  |  |  |  |  |  |
| 44 | 4.05 | 0.547 | 2.136 | 0.462 | 1.589 | 1.675 | 223 | 0.28 |
| 45 | 4.06 | did not converge |  |  |  |  |  |  |
| 46 | 4.14 | 0.422 | 2.234 | 0.460 | 1.812 | 1.774 | 96 | 0.46 |
| 47 | 4.19 | 0.547 | 2.235 | 0.439 | 1.687 | 1.796 | 78 | 0.31 |
| 48 | 4.20 | 0.501 | 2.185 | 0.422 | 1.684 | 1.763 | 73 | 0.46 |

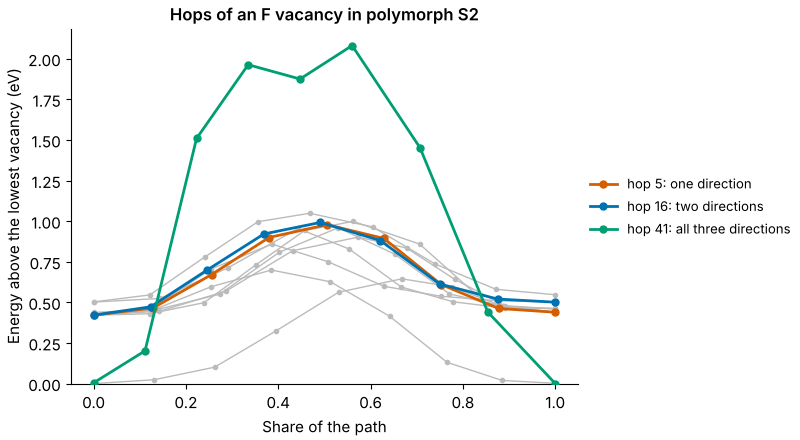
The energy along the ten lowest hops of an F vacancy in polymorph S2, and 1 more that opens a way across, with a point for each image of the band. The coloured ones are those that first open a way across the crystal.

The ends also give a vacancy's energy on each kind of site. Where the lowest and highest differ, the vacancy can relax in more than one way.

| Atoms | Lowest end (eV) | Highest end (eV) |
| --- | --- | --- |
| 13 and 16 | 0.000 | 0.005 |
| 9 and 12 | 0.420 | 0.421 |
| 5 and 7 | 0.421 | 0.422 |
| 8 and 15 | 0.437 | 0.440 |
| 10 and 11 | 0.459 | 0.464 |
| 3 and 14 | 0.501 | 0.503 |
| 4 and 6 | 0.545 | 0.548 |

An easy hop may only rattle a vacancy between two sites. So the hops and their copies under the symmetry were added in order of their saddles, until they joined a site to its own image in another cell. That saddle, measured from the lowest vacancy, is the barrier to crossing the crystal.

| Crosses | Barrier (eV) | Set by hop |
| --- | --- | --- |
| along [0 1 0] | 0.978 | 5 |
| within the (0 0 1) planes | 0.992 | 16 |
| in all three directions | 2.081 | 41 |

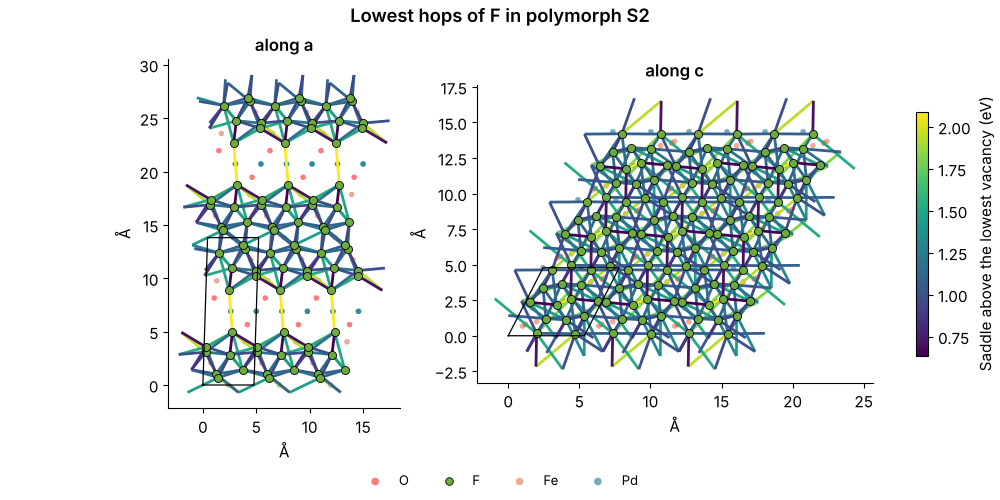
The F sites of polymorph S2 (outlined) and the hops between them whose saddles lie at most 2.08 eV above the lowest vacancy, drawn as straight lines and coloured by that height. They cross the crystal in all three directions. The black outline is the smallest cell (a, b, c = 5.39, 5.39, 13.90 Å; α, β, γ = 85°, 84°, 63°), whose axes needn't be the conventional cell's. Hops that overlap in projection may lie at different depths.

A vacancy's strain and charge reach its images, so the limiting hops were found again in 4×4×2 cells (800 sites, 19.1 Å wide). The largest of the changes in a hop's forward barrier, its backward barrier and its saddle's height above the band's lowest point is taken as the error, or 0.01 eV if it's less.

| Hop | The band's energies in the larger box (eV) | Forward and back there (eV) | In the first box (eV) |
| --- | --- | --- | --- |
| 5 | 0.000, 0.040, 0.240, 0.481, 0.565, 0.459, 0.156, 0.039, 0.020 | 0.565, 0.545 | 0.557, 0.539 |
| 16 | 0.000, 0.048, 0.283, 0.512, 0.597, 0.496, 0.223, 0.115, 0.099 | 0.597, 0.498 | 0.571, 0.491 |
| 41 | 0.000, 0.333, 1.839, 1.881, 2.091, 1.637, 1.037, 0.191, 0.002 | 2.091, 2.089 | 2.076, 2.081 |

An F vacancy crosses the crystal along [0 1 0] over 0.98 ± 0.01 eV, within the (0 0 1) planes over 0.99 ± 0.03 eV and in all three directions over 2.08 ± 0.01 eV. The error is the change in the limiting hop's own barrier in a larger box,
  though a way in more directions may need an earlier row's hop too, and share its error. It leaves out any change in that hop's height above the lowest vacancy, and the potential's own error. Of the 48 bands, 6 did not converge and are left out, so an easier way may exist.

With no vacancies put in, no diffusion of F through the framework was resolved in 40 ps at up to 1325 K.

### Diffusion of F with vacancies

A perfect crystal this small has no vacancies, so 3 of its 126 F ions were taken out, the first at random and the rest far from it, and the cell was given a charge of +3. That stands for a doped sample whose dopants don't trap the vacancies. Each run had the lattice of the perfect crystal at its temperature, settled for 10 ps and was followed for 120 ps. D is a sixth of the slope of the mean squared displacement, between a tenth and four tenths of the run, with an error from resampling the ions. A hop is a move of over 1.8 Å in 2 ps. A run counts if under a tenth of the other atoms ended over 2 Å from where they began, and either D is over three times its error with ten ions beyond 2 Å, or over twice its error with five beyond 6 Å.

| Time (ps) | 950 K (Å²) | 1050 K (Å²) | 1140 K (Å²) | 1230 K (Å²) | 1320 K (Å²) |
| --- | --- | --- | --- | --- | --- |
| 0.1 | 0.354 | 0.390 | 0.424 | 0.459 | 0.494 |
| 0.2 | 0.452 | 0.499 | 0.537 | 0.593 | 0.656 |
| 0.3 | 0.447 | 0.493 | 0.533 | 0.590 | 0.671 |
| 0.6 | 0.405 | 0.445 | 0.472 | 0.519 | 0.599 |
| 1.1 | 0.398 | 0.435 | 0.471 | 0.529 | 0.631 |
| 2.0 | 0.405 | 0.437 | 0.475 | 0.520 | 0.646 |
| 3.6 | 0.411 | 0.448 | 0.484 | 0.550 | 0.695 |
| 6.6 | 0.438 | 0.461 | 0.502 | 0.568 | 0.784 |
| 12.0 | 0.464 | 0.469 | 0.529 | 0.622 | 0.931 |
| 18.0 | 0.480 | 0.509 | 0.557 | 0.644 | 1.067 |
| 24.0 | 0.508 | 0.540 | 0.587 | 0.654 | 1.194 |
| 30.0 | 0.529 | 0.547 | 0.613 | 0.690 | 1.390 |
| 36.0 | 0.536 | 0.552 | 0.654 | 0.743 | 1.540 |
| 42.0 | 0.552 | 0.571 | 0.663 | 0.791 | 1.670 |
| 48.0 | 0.599 | 0.602 | 0.696 | 0.830 | 1.805 |

The Nernst–Einstein conductivity is σ = n q² D / kT, which takes the ions to move independently. The second conductivity uses the displacement of all the ions together over 5 ps, which includes their correlations but is noisier, and counts hops that are later undone. Where under two ions went beyond 6 Å, the motion may be only local, and both are upper limits.

| T (K) | Hops | Ions beyond 2 Å | Beyond 6 Å | Other atoms moved (%) | D (cm²/s) | Principal values of D (cm²/s) | σ, independent (S/cm) | σ, together (S/cm) |
| --- | --- | --- | --- | --- | --- | --- | --- | --- |
| 950 | 10 | 12 | 0 | 0 | at most 5.75e-8 ± 1.65e-8 | 9.71e-8, 5.93e-8, 1.62e-8 | 4.13e-3 | 2.43e-2 ± 4.70e-3 |
| 1050 | 10 | 10 | 0 | 0 | not resolved |  |  |  |
| 1140 | 11 | 10 | 0 | 0 | not resolved |  |  |  |
| 1230 | 13 | 13 | 0 | 0 | not resolved |  |  |  |
| 1320 | 42 | 35 | 1 | 12 | not given |  |  |  |

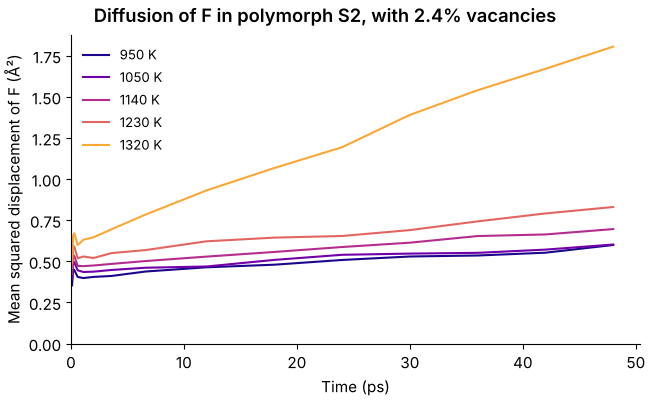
The mean squared displacement of F in polymorph S2 with 2.4% of its sites empty.

At 950 K the slope is 0.003451 Å²/ps, so D = 0.003451/6 Å²/ps = 5.75 × 10⁻⁸ cm²/s. There n = 123/3355 Å³ = 3.67 × 10²² cm⁻³, q = e and kT = 0.0819 eV. So σ = 3.67 × 10²² × 1.602 × 10⁻¹⁹ × 5.75 × 10⁻⁸ / 0.0819 = 4.13 × 10⁻³ S/cm.

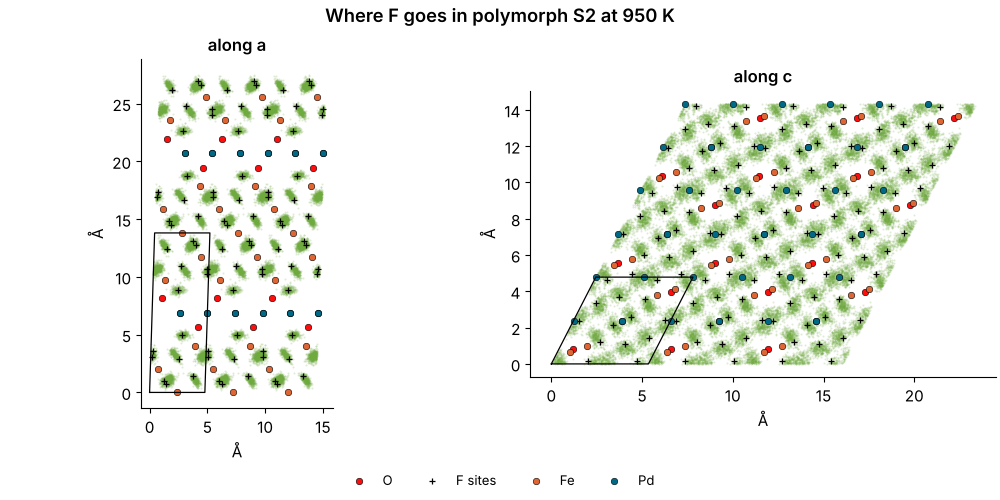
The positions that F took in polymorph S2 at 950 K (small dots), from 40 frames folded into one cell and repeated. Crosses are its sites at rest, and circles the other atoms.

With 3 vacancies on 126 F sites (2.4%), F has a D of at most 5.8 × 10⁻⁸ cm²/s at 950 K, which by Nernst and Einstein is a conductivity of at most 4.1 × 10⁻³ S/cm. Under three of the runs that count showed ions travelling beyond 6 Å, which is too few for an activation energy. In no run that counts did two ions go beyond 6 Å, so transport over long distances wasn't shown, and the conductivity may be only an upper limit. The number of vacancies was chosen and not calculated, and an undoped crystal would usually have far fewer and conduct less.

In the bands of F the potential warned, for 6% of the configurations, that its answers are less reliable.

In the runs with vacancies the potential warned, for 5% of the configurations, that its answers are less reliable.

## Field gradients and hyperfine fields at the nuclei of Fe5Pd4O2F14, polymorph S2

A nucleus with a spin above 1/2 isn't spherical, so its energy depends on its direction in the gradient of the electric field at its site. That gradient is a traceless tensor, zero at a cubic site, and comes mostly from the atom's own p and d electrons close to the nucleus. It is therefore a sensitive mark of how a site is bonded. Its principal values are ordered so that |Vxx| ≤ |Vyy| ≤ |Vzz|, and it is described by Vzz and the asymmetry η = |Vxx − Vyy|/|Vzz|. The sign of Vzz means little where η is near 1.

VASP finds the tensor from the all-electron density that the PAW method rebuilds inside each atom. The structures are held as they were relaxed in r²SCAN+rVV10, and the dispersion term, which hardly touches the density, is left out here. Each run is made in r²SCAN and again in LAK, a meta-GGA of another design, and the difference is the error bar. Each functional has its own zero of total energy, so the two energies can't be compared. The bar shows how far a value hangs on the functional, and leaves out the error of the structure, vibrations and spin–orbit coupling. Like atoms' values are averaged. A gradient under 0.005×10²¹ V/m² is within the numerical noise, and gets no η or coupling.

The coupling C_Q = eQVzz/h sets the levels of H = h C_Q [3Iz² − I(I + 1) + η(Ix² − Iy²)]/(4I(2I − 1)), whose transitions in no magnetic field are the lines of quadrupole resonance. Nuclear constants, which are inputs: ¹⁷O, spin 5/2, Q = -25.6 mb; ⁵⁷Fe's excited level, Q = 160 mb, Eγ = 14.41 keV. The usual NMR nuclei of F have no quadrupole moment, so their gradients split no NMR line.

In a magnet, the spin density at and around a nucleus gives it a field. The contact part has a share from the valence electrons and one from the core, which their exchange polarises. VASP estimates the core's share afterwards, and in PBE whatever the valence's functional. The field at an ion with a large moment also hangs strongly on how exchange is treated, so it is far less sure than the change between two meta-GGAs says. The core here is only what the PAW file freezes, so a semicore s shell that the file treats as valence counts in the valence share. The two shares have opposite signs at an ion with a large moment. The dipolar part, from the spin density round the nucleus, is a traceless tensor, of which the principal value of largest size is given. The orbital part is left out.

Polymorph S2 has the space group P-1 and 50 atoms in its cell. Taken as metals: Fe5Pd4O2F14, PdO, Pd.

Spins in S2 are parallel (ferromagnetic), as relaxed, which need not be the lowest order; in FeF3 are parallel (ferromagnetic), as relaxed, which need not be the lowest order; in FeOF are parallel (ferromagnetic), as relaxed, which need not be the lowest order. No phase here has a Hubbard U.

For reference, FeF3, PdO, Pd and FeOF are relaxed in the same way and put through the same calculation. They made up the lowest mixture of competing phases at 0 K in the learned potential of the structure search. DFT may favour another mixture, so a sample that split could hold other phases, with other spectra.

Values at Pd are in VASP's tables but aren't used, since they hang on shells that this calculation treats poorly.

### Fe5Pd4O2F14, polymorph S2

Within 0.02 Å its space group is P-1, and its cell of 50 atoms has these vectors in Å, which fix x, y and z: a₁ = (5.3711, 0.0042, 0.0061); a₂ = (2.5245, 4.7725, -0.0022); a₃ = (2.0772, -0.5699, 26.5839). Each atom's number in VASP's tables for this cell (a supercell has its own), its site and its fractional coordinates are:

```
  1 O1    0.77630 0.59604 0.04084
  2 O1    0.66287 0.93801 0.44535
  3 O2    0.27438 0.59641 0.54064
  4 O2    0.16466 0.93753 0.94557
  5 F1    0.14634 0.51464 0.18501
  6 F2    0.67092 0.99010 0.70600
  7 F3    0.64590 0.51466 0.68487
  8 F4    0.27874 0.70272 0.85121
  9 F5    0.26877 0.54293 0.28036
 10 F6    0.66106 0.83112 0.13520
 11 F7    0.25309 0.29812 0.64682
 12 F8    0.76467 0.70293 0.87781
 13 F9    0.81132 0.47779 0.26012
 14 F9    0.62976 0.05513 0.22617
 15 F6    0.78005 0.70131 0.35114
 16 F10   0.75432 0.29823 0.14698
 17 F8    0.67467 0.83069 0.60835
 18 F11   0.47260 0.22316 0.91890
 19 F12   0.26576 0.70225 0.37790
 20 F13   0.12916 0.05483 0.72606
 21 F5    0.17200 0.98947 0.20610
 22 F3    0.79435 0.01834 0.80130
 23 F13   0.31120 0.47817 0.76018
 24 F14   0.97172 0.22325 0.41884
 25 F2    0.76907 0.54294 0.78014
 26 F1    0.29494 0.01760 0.30135
 27 F10   0.68701 0.23394 0.33925
 28 F14   0.46844 0.31026 0.06736
 29 F7    0.18650 0.23499 0.83930
 30 F4    0.16076 0.83040 0.63506
 31 F11   0.96628 0.31078 0.56729
 32 F12   0.17554 0.83021 0.10847
 33 Fe1   0.87199 0.95654 0.38597
 34 Fe1   0.56926 0.57591 0.10035
 35 Fe2   0.37116 0.95772 0.88600
 36 Fe2   0.06806 0.57586 0.60021
 37 Fe3   0.52517 0.62216 0.31571
 38 Fe4   0.72021 0.26636 0.74307
 39 Fe5   0.02440 0.62309 0.81568
 40 Fe3   0.91618 0.90996 0.17061
 41 Fe6   0.22074 0.26608 0.24317
 42 Fe5   0.41543 0.90995 0.67049
 43 Pd1   0.47051 0.76681 0.99320
 44 Pd2   0.46869 0.26719 0.49299
 45 Pd2   0.97052 0.26678 0.99320
 46 Pd1   0.96864 0.76714 0.49300
 47 Pd3   0.97047 0.76683 0.99320
 48 Pd4   0.96878 0.26705 0.49306
 49 Pd3   0.46872 0.76713 0.49301
 50 Pd4   0.47048 0.26683 0.99313
```

| Site | Atoms in the cell | Neighbours (within 1.2 times either atom's nearest, as they are or scaled by covalent radii, with no atom but hydrogen between; a cation among anions lists only those) |
| --- | --- | --- |
| O1 | 2 | 1 Fe at 1.90 Å; 3 Pd at 2.00–2.05 Å |
| O2 | 2 | 1 Fe at 1.90 Å; 3 Pd at 2.00–2.05 Å |
| F1 | 2 | 2 Fe at 1.95–1.97 Å |
| F2 | 2 | 2 Fe at 1.93 Å |
| F3 | 2 | 2 Fe at 1.95–1.97 Å |
| F4 | 2 | 2 Fe at 1.93–1.94 Å |
| F5 | 2 | 2 Fe at 1.93 Å |
| F6 | 2 | 2 Fe at 1.93–1.94 Å |
| F7 | 2 | 2 Fe at 1.88–1.97 Å |
| F8 | 2 | 2 Fe at 1.90–1.99 Å |
| F9 | 2 | 2 Fe at 1.93–1.96 Å |
| F10 | 2 | 2 Fe at 1.88–1.97 Å |
| F11 | 2 | 1 Fe at 1.99 Å; 1 Pd at 2.00 Å |
| F12 | 2 | 2 Fe at 1.90–1.99 Å |
| F13 | 2 | 2 Fe at 1.93–1.96 Å |
| F14 | 2 | 1 Fe at 1.99 Å; 1 Pd at 2.00 Å |
| Fe1 | 2 | 4 F at 1.88–1.99 Å; 1 O at 1.90 Å |
| Fe2 | 2 | 4 F at 1.88–1.99 Å; 1 O at 1.90 Å |
| Fe3 | 2 | 6 F at 1.93–1.99 Å |
| Fe4 | 1 | 6 F at 1.93–1.97 Å |
| Fe5 | 2 | 6 F at 1.93–1.99 Å |
| Fe6 | 1 | 6 F at 1.93–1.97 Å |
| Pd1 | 2 | 2 O at 2.01 Å |
| Pd2 | 2 | 2 O at 2.00 Å |
| Pd3 | 2 | 2 O at 2.05 Å |
| Pd4 | 2 | 2 F at 2.00 Å |

The main run is in r²SCAN, on a 5×5×1 mesh of k-points. Its settings, its last cycles and its gradients are:

```
ENCUT = 600
LASPH = True
EDIFF = 9.999999999999999e-06
ISMEAR = 0
SIGMA = 0.1
ISPIN = 2
METAGGA = R2SCAN
LEFG = True
LHYPERFINE = True
NGYROMAG = 1 1 1 1

       N       E                     dE             d eps       ncg     rms          rms(c)
DAV:  31    -0.536351909440E+03   -0.44871E-04   -0.98962E-05 20096   0.201E-01    0.545E-02
DAV:  32    -0.536351947079E+03   -0.37639E-04   -0.70772E-05 17248   0.168E-01    0.361E-02
DAV:  33    -0.536351952233E+03   -0.51533E-05   -0.34666E-05 12544   0.125E-01
   1 F= -.53635195E+03 E0= -.53631201E+03  d E =-.798932E-01  mag=    47.1422

Electric field gradients (V/A^2)
---------------------------------------------------------------------
 ion       V_xx      V_yy      V_zz      V_xy      V_xz      V_yz
---------------------------------------------------------------------
   1       4.575    -0.681    -3.894    -7.498   -14.008    -7.130
   2       4.802    -0.756    -4.047    -7.638   -14.060    -7.058
   3       4.554    -0.672    -3.882    -7.416   -14.007    -7.124
   4       4.604    -0.695    -3.909    -7.442   -14.002    -7.112
   5     -58.075    61.274    -3.199   -14.130    -5.915   -56.921
   6      30.056   -14.375   -15.682    45.261    56.675    37.979
   7     -58.039    61.166    -3.128   -14.169    -5.993   -56.886
   8      39.897   -19.839   -20.058    45.605    61.834    31.310
   9      30.109   -14.346   -15.764    45.006    56.512    38.051
  10      39.902   -19.784   -20.118    45.380    61.787    31.224
  11     -54.209    59.725    -5.516   -12.642    10.175   -69.264
  12      20.595   -24.908     4.313   -59.758   -47.214    13.548
  13      25.087   -21.847    -3.241   -59.525   -51.552    30.417
  14      25.175   -21.790    -3.385   -59.470   -51.525    30.592
  15      39.972   -19.780   -20.193    45.532    61.889    31.204
  16     -54.169    59.750    -5.581   -12.543    10.156   -69.244
  17      20.621   -24.960     4.339   -59.632   -47.131    13.336
  18     -55.288   -62.318   117.606    43.000    48.827    39.022
  19      20.813   -25.095     4.282   -59.736   -47.091    13.567
  20      25.040   -21.722    -3.318   -59.450   -51.515    30.537
  21      30.044   -14.321   -15.722    45.085    56.592    37.958
  22     -58.098    61.193    -3.095   -14.065    -5.956   -56.807
  23      25.022   -21.699    -3.323   -59.548   -51.690    30.607
  24     -55.898   -61.850   117.749    43.075    48.189    39.216
  25      29.962   -14.343   -15.619    45.278    56.631    38.033
  26     -58.077    61.320    -3.243   -14.150    -6.057   -56.881
  27     -54.195    59.806    -5.611   -12.560    10.133   -69.123
  28     -55.518   -62.266   117.784    42.963    48.824    38.923
  29     -54.227    59.631    -5.405   -12.561    10.155   -69.152
  30      40.036   -19.985   -20.050    45.496    61.788    31.272
  31     -55.222   -62.444   117.666    43.018    48.708    38.975
  32      20.851   -25.122     4.271   -59.660   -47.122    13.431
  33       5.153    15.721   -20.874   -10.286    16.370     0.260
  34       5.651    15.694   -21.345   -10.633    16.306     0.707
  35       5.818    15.896   -21.714   -10.619    16.284     0.869
  36       5.731    15.668   -21.398   -10.633    16.151     0.918
  37     -12.250     5.757     6.494    -8.040   -17.516     1.107
  38       7.567    -8.948     1.381   -21.827   -16.537    -0.003
  39     -12.007     5.556     6.451    -8.103   -17.478     1.041
  40     -12.226     6.128     6.098    -8.074   -17.552     1.153
  41       7.967    -9.301     1.334   -21.926   -16.499    -0.100
  42     -12.037     5.865     6.172    -8.069   -17.412     1.053
  43     -26.925    -8.700    35.625    27.354     6.918   -23.414
  44      27.132   -46.355    19.223     7.702   -12.661    27.122
  45      27.071   -46.320    19.249     7.649   -12.646    27.108
  46     -26.978    -8.840    35.818    27.341     6.676   -23.295
  47     -19.009    -5.845    24.854    -8.232   -35.870   -19.626
  48     -40.751   -65.299   106.050    15.827    13.345    11.133
  49     -19.045    -5.803    24.848    -8.193   -36.012   -19.661
  50     -40.820   -65.347   106.167    15.830    13.468    11.064
```

For an error bar it is repeated in LAK, on a 5×5×1 mesh of k-points. Its settings, its last cycles and its gradients are:

```
ENCUT = 600
LASPH = True
EDIFF = 9.999999999999999e-06
ISMEAR = 0
SIGMA = 0.1
ISPIN = 2
METAGGA = LAK
LEFG = True
LHYPERFINE = True
NGYROMAG = 1 1 1 1

       N       E                     dE             d eps       ncg     rms          rms(c)
DAV:  32     0.595016903585E+02   -0.34939E-04   -0.45097E-05 16032   0.101E-01    0.248E-02
DAV:  33     0.595017073507E+02    0.16992E-04   -0.15260E-05 10664   0.661E-02    0.121E-02
DAV:  34     0.595016981948E+02   -0.91558E-05   -0.76741E-06 10440   0.512E-02
   1 F= 0.59501698E+02 E0= 0.59541300E+02  d E =-.792036E-01  mag=    47.1376

Electric field gradients (V/A^2)
---------------------------------------------------------------------
 ion       V_xx      V_yy      V_zz      V_xy      V_xz      V_yz
---------------------------------------------------------------------
   1       3.910     0.105    -4.016    -8.047   -12.678    -6.863
   2       4.160     0.024    -4.183    -8.150   -12.714    -6.784
   3       3.876     0.126    -4.002    -7.978   -12.672    -6.852
   4       3.946     0.092    -4.038    -7.964   -12.642    -6.843
   5     -54.178    57.829    -3.651   -14.288    -5.686   -52.629
   6      28.263   -13.301   -14.962    42.315    52.441    35.626
   7     -54.133    57.737    -3.604   -14.323    -5.764   -52.585
   8      38.076   -18.348   -19.728    42.232    57.748    28.417
   9      28.391   -13.258   -15.133    42.114    52.311    35.713
  10      38.098   -18.221   -19.877    42.012    57.706    28.346
  11     -50.025    55.531    -5.506   -11.986     8.042   -63.968
  12      19.628   -23.608     3.980   -55.308   -44.216    11.756
  13      23.152   -19.169    -3.983   -56.522   -47.628    28.399
  14      23.164   -19.150    -4.015   -56.453   -47.565    28.567
  15      38.162   -18.307   -19.855    42.173    57.809    28.297
  16     -49.981    55.568    -5.587   -11.903     8.015   -63.946
  17      19.661   -23.656     3.995   -55.172   -44.101    11.551
  18     -48.994   -55.608   104.602    40.168    45.447    36.704
  19      19.841   -23.771     3.929   -55.290   -44.106    11.784
  20      23.012   -19.079    -3.933   -56.419   -47.549    28.520
  21      28.278   -13.242   -15.035    42.172    52.372    35.623
  22     -54.262    57.769    -3.507   -14.207    -5.713   -52.488
  23      23.054   -19.028    -4.026   -56.525   -47.765    28.594
  24     -49.591   -55.140   104.731    40.242    44.833    36.886
  25      28.221   -13.245   -14.976    42.353    52.410    35.692
  26     -54.241    57.898    -3.656   -14.297    -5.809   -52.559
  27     -50.064    55.640    -5.575   -11.901     7.969   -63.810
  28     -49.177   -55.519   104.696    40.149    45.459    36.620
  29     -50.085    55.438    -5.353   -11.894     7.984   -63.836
  30      38.225   -18.411   -19.814    42.115    57.711    28.393
  31     -48.887   -55.690   104.577    40.189    45.358    36.652
  32      19.862   -23.793     3.931   -55.210   -44.109    11.648
  33       1.037    10.788   -11.825   -10.014     9.255    -1.821
  34       1.395    10.685   -12.080   -10.311     9.279    -1.331
  35       1.692    10.899   -12.591   -10.389     9.242    -1.235
  36       1.495    10.655   -12.151   -10.378     9.117    -1.138
  37      -9.005     2.341     6.664    -6.497   -12.157    -0.835
  38       5.821    -7.911     2.091   -15.964   -12.271     1.809
  39      -8.834     2.349     6.486    -6.555   -12.167    -0.883
  40      -8.915     2.716     6.199    -6.324   -12.124    -0.919
  41       5.747    -8.014     2.267   -15.980   -12.373     1.954
  42      -8.770     2.696     6.075    -6.421   -12.127    -0.854
  43     -34.234    -5.031    39.265    39.280    -3.331   -17.798
  44      36.471   -60.507    24.036     9.722   -12.918    17.934
  45      36.430   -60.501    24.070     9.658   -12.908    17.892
  46     -34.280    -5.157    39.437    39.275    -3.575   -17.659
  47     -26.486    -3.138    29.623   -17.518   -24.253   -12.663
  48     -33.164   -60.481    93.646    17.565    10.394     9.403
  49     -26.509    -3.098    29.608   -17.445   -24.402   -12.702
  50     -33.220   -60.485    93.705    17.563    10.467     9.331
```

In r²SCAN, every nucleus was given a gyromagnetic ratio of 1 MHz/T, so a coupling in MHz, times half of the cell's moment of 47.142 μB, is a field in tesla.

```
Fermi contact (isotropic) hyperfine coupling parameter (MHz)
 -------------------------------------------------------------
  ion      A_pw      A_1PS     A_1AE     A_1c      A_tot
 -------------------------------------------------------------
   1       0.073     0.073     0.349    -0.059     0.349
   2       0.073     0.073     0.348    -0.059     0.348
   3       0.073     0.073     0.349    -0.059     0.349
   4       0.073     0.072     0.349    -0.059     0.349
   5       0.164     0.164     0.578    -0.126     0.578
   6       0.170     0.170     0.608    -0.130     0.608
   7       0.164     0.164     0.578    -0.126     0.578
   8       0.165     0.165     0.612    -0.125     0.612
   9       0.170     0.170     0.608    -0.130     0.608
  10       0.165     0.165     0.612    -0.125     0.612
  11       0.170     0.170     0.612    -0.129     0.612
  12       0.163     0.163     0.555    -0.126     0.556
  13       0.171     0.171     0.602    -0.131     0.602
  14       0.171     0.171     0.602    -0.131     0.602
  15       0.165     0.165     0.612    -0.125     0.612
  16       0.170     0.170     0.612    -0.129     0.612
  17       0.163     0.163     0.556    -0.126     0.556
  18       0.070     0.070     0.259    -0.053     0.259
  19       0.163     0.163     0.555    -0.126     0.555
  20       0.171     0.171     0.602    -0.131     0.602
  21       0.170     0.170     0.608    -0.130     0.608
  22       0.164     0.164     0.578    -0.126     0.578
  23       0.171     0.171     0.602    -0.131     0.603
  24       0.070     0.070     0.258    -0.053     0.259
  25       0.170     0.170     0.608    -0.130     0.608
  26       0.164     0.164     0.578    -0.126     0.578
  27       0.170     0.170     0.612    -0.130     0.612
  28       0.070     0.070     0.258    -0.053     0.259
  29       0.170     0.170     0.611    -0.129     0.612
  30       0.165     0.165     0.612    -0.125     0.613
  31       0.070     0.070     0.259    -0.053     0.259
  32       0.163     0.163     0.555    -0.126     0.555
  33       2.677     2.676     3.203    -4.529     3.205
  34       2.677     2.676     3.205    -4.529     3.206
  35       2.677     2.676     3.206    -4.529     3.207
  36       2.677     2.676     3.206    -4.530     3.207
  37       2.798     2.797     3.360    -4.743     3.362
  38       2.802     2.801     3.348    -4.751     3.349
  39       2.798     2.797     3.357    -4.743     3.359
  40       2.798     2.797     3.358    -4.742     3.360
  41       2.802     2.801     3.343    -4.750     3.345
  42       2.798     2.796     3.358    -4.742     3.360
  43      -0.023    -0.023     0.338     0.028     0.339
  44      -0.026    -0.027     0.567     0.034     0.567
  45      -0.027    -0.027     0.568     0.034     0.568
  46      -0.022    -0.022     0.335     0.028     0.335
  47      -0.076    -0.076     1.177     0.094     1.177
  48      -0.010    -0.010     0.444     0.015     0.444
  49      -0.076    -0.076     1.179     0.094     1.179
  50      -0.010    -0.011     0.443     0.015     0.443

Dipolar hyperfine coupling parameters (MHz)
 ---------------------------------------------------------------------
  ion      A_xx      A_yy      A_zz      A_xy      A_xz      A_yz
 ---------------------------------------------------------------------
   1      -0.035    -0.048     0.084    -0.004    -0.037    -0.012
   2      -0.035    -0.049     0.083    -0.005    -0.037    -0.012
   3      -0.035    -0.048     0.084    -0.004    -0.037    -0.012
   4      -0.035    -0.049     0.084    -0.004    -0.037    -0.012
   5      -0.083     0.091    -0.008    -0.013    -0.009    -0.090
   6       0.049    -0.021    -0.028     0.065     0.085     0.052
   7      -0.083     0.090    -0.008    -0.013    -0.009    -0.090
   8       0.057    -0.023    -0.034     0.064     0.087     0.044
   9       0.049    -0.021    -0.028     0.065     0.085     0.052
  10       0.057    -0.023    -0.034     0.063     0.086     0.044
  11      -0.075     0.094    -0.020    -0.016     0.012    -0.096
  12       0.026    -0.037     0.011    -0.084    -0.073     0.025
  13       0.042    -0.036    -0.005    -0.079    -0.084     0.041
  14       0.042    -0.036    -0.006    -0.079    -0.083     0.041
  15       0.057    -0.023    -0.034     0.063     0.086     0.044
  16      -0.075     0.094    -0.020    -0.015     0.012    -0.097
  17       0.026    -0.037     0.011    -0.084    -0.073     0.025
  18       0.016     0.026    -0.041     0.060     0.025     0.021
  19       0.026    -0.037     0.011    -0.083    -0.073     0.025
  20       0.042    -0.036    -0.005    -0.079    -0.083     0.041
  21       0.049    -0.021    -0.028     0.065     0.085     0.052
  22      -0.083     0.091    -0.008    -0.013    -0.009    -0.090
  23       0.042    -0.036    -0.006    -0.079    -0.084     0.041
  24       0.015     0.026    -0.041     0.060     0.025     0.021
  25       0.048    -0.021    -0.028     0.065     0.085     0.052
  26      -0.083     0.091    -0.008    -0.013    -0.009    -0.090
  27      -0.075     0.094    -0.020    -0.015     0.012    -0.097
  28       0.015     0.026    -0.041     0.060     0.025     0.021
  29      -0.075     0.094    -0.019    -0.015     0.012    -0.096
  30       0.058    -0.023    -0.034     0.063     0.086     0.044
  31       0.016     0.025    -0.041     0.060     0.025     0.021
  32       0.026    -0.037     0.011    -0.084    -0.073     0.025
  33       0.035     0.041    -0.076    -0.029     0.056    -0.015
  34       0.035     0.040    -0.075    -0.029     0.056    -0.016
  35       0.035     0.041    -0.075    -0.029     0.055    -0.016
  36       0.035     0.040    -0.075    -0.030     0.056    -0.016
  37       0.014     0.021    -0.035    -0.040    -0.032     0.050
  38       0.028     0.033    -0.061    -0.064    -0.012     0.020
  39       0.013     0.022    -0.035    -0.040    -0.032     0.050
  40       0.014     0.022    -0.036    -0.040    -0.032     0.050
  41       0.029     0.033    -0.062    -0.064    -0.011     0.020
  42       0.014     0.022    -0.035    -0.040    -0.033     0.050
  43      -0.044     0.017     0.026    -0.011    -0.036     0.075
  44       0.013    -0.034     0.021    -0.034     0.045    -0.027
  45       0.013    -0.034     0.021    -0.034     0.045    -0.027
  46      -0.043     0.017     0.027    -0.012    -0.036     0.075
  47      -0.030     0.042    -0.012    -0.051     0.099     0.079
  48      -0.011    -0.041     0.052     0.005     0.019     0.022
  49      -0.030     0.042    -0.012    -0.051     0.099     0.079
  50      -0.012    -0.041     0.052     0.005     0.019     0.022
```

In LAK, every nucleus was given a gyromagnetic ratio of 1 MHz/T, so a coupling in MHz, times half of the cell's moment of 47.138 μB, is a field in tesla.

```
Fermi contact (isotropic) hyperfine coupling parameter (MHz)
 -------------------------------------------------------------
  ion      A_pw      A_1PS     A_1AE     A_1c      A_tot
 -------------------------------------------------------------
   1       0.080     0.080     0.380    -0.065     0.381
   2       0.080     0.080     0.380    -0.065     0.380
   3       0.080     0.080     0.380    -0.065     0.381
   4       0.080     0.080     0.380    -0.065     0.380
   5       0.168     0.168     0.626    -0.127     0.626
   6       0.173     0.173     0.657    -0.130     0.657
   7       0.168     0.168     0.626    -0.127     0.626
   8       0.170     0.170     0.664    -0.126     0.664
   9       0.174     0.173     0.657    -0.130     0.657
  10       0.170     0.170     0.664    -0.126     0.664
  11       0.175     0.175     0.668    -0.131     0.668
  12       0.169     0.169     0.610    -0.129     0.610
  13       0.175     0.175     0.654    -0.132     0.654
  14       0.175     0.175     0.654    -0.132     0.654
  15       0.170     0.170     0.664    -0.126     0.665
  16       0.175     0.175     0.668    -0.131     0.668
  17       0.169     0.169     0.610    -0.129     0.610
  18       0.074     0.074     0.275    -0.056     0.275
  19       0.169     0.169     0.609    -0.128     0.610
  20       0.175     0.175     0.654    -0.132     0.654
  21       0.174     0.173     0.657    -0.130     0.657
  22       0.168     0.168     0.626    -0.127     0.626
  23       0.175     0.175     0.654    -0.132     0.654
  24       0.074     0.074     0.275    -0.056     0.275
  25       0.174     0.173     0.657    -0.130     0.657
  26       0.168     0.168     0.626    -0.127     0.626
  27       0.176     0.175     0.668    -0.131     0.668
  28       0.074     0.074     0.275    -0.056     0.275
  29       0.176     0.175     0.667    -0.131     0.668
  30       0.170     0.170     0.664    -0.126     0.665
  31       0.074     0.074     0.275    -0.056     0.275
  32       0.169     0.169     0.610    -0.129     0.610
  33       2.745     2.741     3.743    -4.619     3.747
  34       2.745     2.741     3.740    -4.619     3.745
  35       2.745     2.741     3.740    -4.619     3.745
  36       2.745     2.741     3.740    -4.619     3.744
  37       2.853     2.849     3.852    -4.814     3.856
  38       2.854     2.850     3.831    -4.815     3.835
  39       2.853     2.849     3.853    -4.813     3.857
  40       2.853     2.849     3.854    -4.812     3.858
  41       2.853     2.850     3.834    -4.814     3.837
  42       2.853     2.849     3.853    -4.812     3.857
  43      -0.031    -0.031     0.320     0.036     0.320
  44      -0.032    -0.032     0.536     0.039     0.536
  45      -0.032    -0.032     0.536     0.039     0.536
  46      -0.030    -0.030     0.317     0.036     0.317
  47      -0.091    -0.092     1.113     0.110     1.113
  48      -0.017    -0.017     0.546     0.022     0.546
  49      -0.092    -0.092     1.116     0.110     1.116
  50      -0.017    -0.017     0.545     0.022     0.545

Dipolar hyperfine coupling parameters (MHz)
 ---------------------------------------------------------------------
  ion      A_xx      A_yy      A_zz      A_xy      A_xz      A_yz
 ---------------------------------------------------------------------
   1      -0.035    -0.050     0.085    -0.007    -0.043    -0.014
   2      -0.035    -0.050     0.085    -0.008    -0.043    -0.014
   3      -0.036    -0.050     0.085    -0.007    -0.043    -0.014
   4      -0.035    -0.050     0.085    -0.007    -0.043    -0.014
   5      -0.087     0.096    -0.009    -0.015    -0.010    -0.093
   6       0.051    -0.021    -0.030     0.068     0.089     0.056
   7      -0.087     0.095    -0.009    -0.015    -0.010    -0.093
   8       0.061    -0.025    -0.037     0.067     0.092     0.047
   9       0.052    -0.022    -0.030     0.068     0.089     0.056
  10       0.061    -0.025    -0.037     0.067     0.092     0.047
  11      -0.078     0.098    -0.020    -0.017     0.010    -0.101
  12       0.028    -0.040     0.012    -0.086    -0.077     0.025
  13       0.043    -0.036    -0.007    -0.084    -0.086     0.044
  14       0.044    -0.036    -0.008    -0.084    -0.086     0.044
  15       0.061    -0.025    -0.037     0.067     0.092     0.047
  16      -0.078     0.098    -0.020    -0.017     0.010    -0.101
  17       0.027    -0.040     0.012    -0.086    -0.077     0.025
  18       0.016     0.025    -0.041     0.064     0.030     0.026
  19       0.028    -0.040     0.012    -0.086    -0.077     0.025
  20       0.043    -0.036    -0.008    -0.084    -0.086     0.044
  21       0.051    -0.021    -0.030     0.068     0.089     0.056
  22      -0.087     0.096    -0.009    -0.015    -0.010    -0.093
  23       0.043    -0.036    -0.008    -0.084    -0.086     0.044
  24       0.015     0.025    -0.041     0.064     0.030     0.027
  25       0.051    -0.021    -0.030     0.068     0.089     0.056
  26      -0.087     0.096    -0.009    -0.015    -0.010    -0.093
  27      -0.078     0.098    -0.020    -0.017     0.010    -0.101
  28       0.016     0.025    -0.041     0.064     0.030     0.027
  29      -0.078     0.098    -0.020    -0.017     0.010    -0.101
  30       0.062    -0.025    -0.037     0.067     0.092     0.047
  31       0.016     0.025    -0.041     0.064     0.030     0.026
  32       0.028    -0.040     0.012    -0.086    -0.077     0.025
  33       0.025     0.029    -0.054    -0.015     0.040    -0.009
  34       0.025     0.029    -0.054    -0.015     0.040    -0.009
  35       0.025     0.029    -0.054    -0.015     0.040    -0.010
  36       0.025     0.028    -0.054    -0.015     0.040    -0.009
  37       0.014     0.017    -0.032    -0.033    -0.023     0.041
  38       0.023     0.032    -0.055    -0.053    -0.004     0.017
  39       0.014     0.018    -0.032    -0.033    -0.023     0.041
  40       0.015     0.018    -0.033    -0.033    -0.023     0.041
  41       0.023     0.033    -0.055    -0.053    -0.004     0.017
  42       0.015     0.018    -0.033    -0.033    -0.023     0.041
  43      -0.032     0.024     0.008    -0.007    -0.047     0.087
  44       0.024    -0.030     0.005    -0.029     0.049    -0.038
  45       0.025    -0.030     0.005    -0.028     0.049    -0.038
  46      -0.032     0.023     0.009    -0.008    -0.047     0.087
  47      -0.019     0.059    -0.040    -0.053     0.128     0.095
  48      -0.000    -0.046     0.046     0.014     0.012     0.016
  49      -0.020     0.059    -0.040    -0.053     0.128     0.095
  50      -0.000    -0.046     0.047     0.014     0.012     0.016
```

At O1, atom 1 of the table, the tensor's principal values are 4.48, 15.33 and -19.81 V/Å². As 1 V/Å² is 10²⁰ V/m², Vzz = -1.981×10²¹ V/m², and η = |0.448 − (1.533)|/1.981 = 0.55. Its coupling is C_Q = eQVzz/h = 0.02418 × (-25.6) × (-1.981) = 1.226 MHz. At Fe1 the Mössbauer line splits by (e|QVzz|/2)√(1 + η²/3) c/Eγ = (160×10⁻³¹ × 2.946×10²¹/2) × 1.064 × c/(14.41×10³) = 0.52 mm/s.

| Site | Atoms | Vzz (10²¹ V/m²) | η |
| --- | --- | --- | --- |
| O1 | 2 | -1.981 ± 0.083 | 0.55 ± 0.08 |
| O2 | 2 | -1.972 ± 0.083 | 0.54 ± 0.08 |
| F1 | 2 | +9.500 ± 0.633 | 0.35 ± 0.01 |
| F2 | 2 | +9.885 ± 0.672 | 0.14 ± <0.01 |
| F3 | 2 | +9.490 ± 0.633 | 0.35 ± 0.01 |
| F4 | 2 | +10.340 ± 0.710 | 0.14 ± 0.01 |
| F5 | 2 | +9.864 ± 0.668 | 0.15 ± <0.01 |
| F6 | 2 | +10.331 ± 0.709 | 0.15 ± 0.01 |
| F7 | 2 | +10.522 ± 0.800 | 0.07 ± 0.01 |
| F8 | 2 | +8.803 ± 0.634 | 0.60 ± 0.01 |
| F9 | 2 | +10.017 ± 0.647 | 0.25 ± <0.01 |
| F10 | 2 | +10.522 ± 0.799 | 0.07 ± 0.01 |
| F11 | 2 | +14.228 ± 1.352 | 0.43 ± 0.01 |
| F12 | 2 | +8.809 ± 0.633 | 0.60 ± 0.01 |
| F13 | 2 | +10.022 ± 0.649 | 0.25 ± <0.01 |
| F14 | 2 | +14.227 ± 1.353 | 0.44 ± 0.01 |
| Fe1 | 2 | -2.946 ± 1.086 | 0.63 ± 0.22 |
| Fe2 | 2 | -2.974 ± 1.096 | 0.63 ± 0.23 |
| Fe3 | 2 | -2.416 ± 0.668 | 0.58 ± 0.01 |
| Fe4 | 1 | +2.961 ± 0.693 | 0.86 ± 0.10 |
| Fe5 | 2 | -2.396 ± 0.653 | 0.58 ± 0.02 |
| Fe6 | 1 | +2.978 ± 0.697 | 0.86 ± 0.11 |

| Site | Nucleus | C_Q (MHz) | Lines with no applied or hyperfine field (MHz) |
| --- | --- | --- | --- |
| O1 | ¹⁷O | +1.23 ± 0.05 | 0.24, 0.35 |
| O2 | ¹⁷O | +1.22 ± 0.05 | 0.23, 0.35 |

| Site | Nucleus | Quadrupole splitting (mm/s) |
| --- | --- | --- |
| Fe1 | ⁵⁷Fe | 0.52 ± 0.18 |
| Fe2 | ⁵⁷Fe | 0.53 ± 0.18 |
| Fe3 | ⁵⁷Fe | 0.42 ± 0.12 |
| Fe4 | ⁵⁷Fe | 0.55 ± 0.14 |
| Fe5 | ⁵⁷Fe | 0.42 ± 0.12 |
| Fe6 | ⁵⁷Fe | 0.55 ± 0.14 |

A contact field is the valence coupling A_tot and the core's A_1c together. The table's values are r²SCAN's, but for its last column. At Fe4 the field is (3.349 + (-4.751)) × 23.571 = -33.05 T. A negative field opposes the cell's net magnetic moment. Moments are those inside a sphere round each atom.

| Site | Moment (μB) | Valence part (T) | Core part (T) | Contact field (T) | Largest dipolar part (T) | Contact field in LAK (T) |
| --- | --- | --- | --- | --- | --- | --- |
| O1 | +0.107 | +8.21 | -1.39 | +6.82 ± 0.61 | +2.24 | +7.44 |
| O2 | +0.107 | +8.23 | -1.39 | +6.84 ± 0.60 | +2.25 | +7.44 |
| F1 | +0.172 | +13.62 | -2.97 | +10.65 ± 1.11 | +3.40 | +11.76 |
| F2 | +0.178 | +14.33 | -3.06 | +11.27 ± 1.15 | +3.42 | +12.42 |
| F3 | +0.172 | +13.62 | -2.97 | +10.65 ± 1.11 | +3.40 | +11.76 |
| F4 | +0.172 | +14.44 | -2.95 | +11.49 ± 1.20 | +3.42 | +12.69 |
| F5 | +0.178 | +14.33 | -3.06 | +11.27 ± 1.15 | +3.42 | +12.42 |
| F6 | +0.172 | +14.43 | -2.95 | +11.48 ± 1.21 | +3.39 | +12.69 |
| F7 | +0.178 | +14.43 | -3.04 | +11.38 ± 1.27 | +3.55 | +12.66 |
| F8 | +0.171 | +13.11 | -2.97 | +10.14 ± 1.20 | +3.09 | +11.34 |
| F9 | +0.179 | +14.19 | -3.09 | +11.10 ± 1.20 | +3.47 | +12.30 |
| F10 | +0.178 | +14.43 | -3.05 | +11.37 ± 1.28 | +3.56 | +12.66 |
| F11 | +0.072 | +6.10 | -1.25 | +4.86 ± 0.31 | +2.10 | +5.16 |
| F12 | +0.170 | +13.08 | -2.97 | +10.11 ± 1.24 | +3.08 | +11.35 |
| F13 | +0.179 | +14.20 | -3.09 | +11.11 ± 1.19 | +3.47 | +12.30 |
| F14 | +0.072 | +6.10 | -1.25 | +4.86 ± 0.31 | +2.09 | +5.16 |
| Fe1 | +3.777 | +75.56 | -106.75 | -31.20 ± 10.62 | -2.33 | -20.58 |
| Fe2 | +3.778 | +75.59 | -106.77 | -31.17 ± 10.56 | -2.32 | -20.61 |
| Fe3 | +3.940 | +79.22 | -111.79 | -32.56 ± 10.03 | +2.03 | -22.53 |
| Fe4 | +3.947 | +78.94 | -111.99 | -33.05 ± 9.95 | +2.31 | -23.10 |
| Fe5 | +3.939 | +79.19 | -111.79 | -32.60 ± 10.08 | +2.04 | -22.52 |
| Fe6 | +3.946 | +78.85 | -111.96 | -33.12 ± 10.09 | +2.31 | -23.03 |

### FeF3, a competing phase

Within 0.02 Å its space group is R-3c, and its cell of 8 atoms has these vectors in Å, which fix x, y and z: a₁ = (-4.9453, 0.0000, 0.0000); a₂ = (2.4726, -4.2827, 0.0000); a₃ = (2.4726, 1.4276, 4.4927). Each atom's number in VASP's tables for this cell (a supercell has its own), its site and its fractional coordinates are:

```
  1 F1    0.50000 0.11465 0.25000
  2 F1    0.86465 0.75000 0.25000
  3 F1    0.13535 0.38535 0.25000
  4 F1    0.50000 0.88535 0.75000
  5 F1    0.13535 0.25000 0.75000
  6 F1    0.86465 0.61465 0.75000
  7 Fe1   0.00000 0.00000 0.00000
  8 Fe1   0.00000 0.50000 0.50000
```

| Site | Atoms in the cell | Neighbours (within 1.2 times either atom's nearest, as they are or scaled by covalent radii, with no atom but hydrogen between; a cation among anions lists only those) |
| --- | --- | --- |
| F1 | 6 | 2 Fe at 1.94 Å |
| Fe1 | 2 | 6 F at 1.94 Å |

The main run is in r²SCAN, on a 6×6×5 mesh of k-points. Its settings, its last cycles and its gradients are:

```
ENCUT = 600
LASPH = True
EDIFF = 1.6e-06
ISMEAR = 0
SIGMA = 0.03
ISPIN = 2
METAGGA = R2SCAN
LEFG = True
LHYPERFINE = True
NGYROMAG = 1 1

       N       E                     dE             d eps       ncg     rms          rms(c)
DAV:  21    -0.705825961392E+02    0.27530E-05   -0.79941E-07  8360   0.291E-02    0.347E-03
DAV:  22    -0.705825937045E+02    0.24347E-05   -0.47895E-07  8360   0.434E-02    0.223E-03
DAV:  23    -0.705825928338E+02    0.87069E-06   -0.36849E-07  8360   0.221E-02
   1 F= -.70582593E+02 E0= -.70582593E+02  d E =-.177733E-34  mag=    10.0000

Electric field gradients (V/A^2)
---------------------------------------------------------------------
 ion       V_xx      V_yy      V_zz      V_xy      V_xz      V_yz
---------------------------------------------------------------------
   1      18.874   -17.623    -1.251    31.577   -67.755   -39.116
   2     -35.836    37.089    -1.253    -0.010     0.014    78.263
   3      18.875   -17.624    -1.251   -31.599    67.784   -39.115
   4      18.874   -17.623    -1.251    31.577   -67.755   -39.116
   5     -35.836    37.089    -1.253    -0.010     0.014    78.263
   6      18.875   -17.624    -1.251   -31.599    67.784   -39.115
   7       2.675     2.690    -5.365     0.008    -0.008    -0.008
   8       2.675     2.690    -5.365     0.007    -0.008    -0.008
```

For an error bar it is repeated in LAK, on a 6×6×5 mesh of k-points. Its settings, its last cycles and its gradients are:

```
ENCUT = 600
LASPH = True
EDIFF = 1.6e-06
ISMEAR = 0
SIGMA = 0.03
ISPIN = 2
METAGGA = LAK
LEFG = True
LHYPERFINE = True
NGYROMAG = 1 1

       N       E                     dE             d eps       ncg     rms          rms(c)
DAV:  25    -0.273384624001E+02    0.28948E-05   -0.38709E-07  8344   0.203E-02    0.419E-03
DAV:  26    -0.273384662379E+02   -0.38378E-05   -0.29008E-07  8296   0.184E-02    0.135E-03
DAV:  27    -0.273384649417E+02    0.12962E-05   -0.17402E-07  8296   0.160E-02
   1 F= -.27338465E+02 E0= -.27338465E+02  d E =-.147964E-26  mag=    10.0000

Electric field gradients (V/A^2)
---------------------------------------------------------------------
 ion       V_xx      V_yy      V_zz      V_xy      V_xz      V_yz
---------------------------------------------------------------------
   1      17.539   -16.572    -0.967    29.515   -63.538   -36.682
   2     -33.596    34.566    -0.969    -0.008     0.011    73.387
   3      17.540   -16.572    -0.968   -29.533    63.560   -36.681
   4      17.539   -16.572    -0.967    29.515   -63.538   -36.682
   5     -33.596    34.566    -0.969    -0.008     0.011    73.387
   6      17.540   -16.572    -0.968   -29.533    63.560   -36.681
   7       1.678     1.691    -3.369     0.007    -0.007    -0.007
   8       1.678     1.691    -3.369     0.006    -0.007    -0.007
```

In r²SCAN, every nucleus was given a gyromagnetic ratio of 1 MHz/T, so a coupling in MHz, times half of the cell's moment of 10.000 μB, is a field in tesla.

```
Fermi contact (isotropic) hyperfine coupling parameter (MHz)
 -------------------------------------------------------------
  ion      A_pw      A_1PS     A_1AE     A_1c      A_tot
 -------------------------------------------------------------
   1       0.857     0.856     2.923    -0.661     2.924
   2       0.857     0.856     2.923    -0.661     2.924
   3       0.857     0.856     2.923    -0.661     2.924
   4       0.857     0.856     2.923    -0.661     2.924
   5       0.857     0.856     2.923    -0.661     2.924
   6       0.857     0.856     2.923    -0.661     2.924
   7      13.507    13.500    16.171   -22.931    16.178
   8      13.507    13.500    16.171   -22.931    16.178

Dipolar hyperfine coupling parameters (MHz)
 ---------------------------------------------------------------------
  ion      A_xx      A_yy      A_zz      A_xy      A_xz      A_yz
 ---------------------------------------------------------------------
   1       0.134    -0.126    -0.008     0.226    -0.484    -0.279
   2      -0.257     0.265    -0.008     0.000    -0.000     0.559
   3       0.134    -0.126    -0.008    -0.226     0.484    -0.279
   4       0.134    -0.126    -0.008     0.226    -0.484    -0.279
   5      -0.257     0.265    -0.008     0.000    -0.000     0.559
   6       0.134    -0.126    -0.008    -0.226     0.484    -0.279
   7       0.008     0.008    -0.017     0.000    -0.000    -0.000
   8       0.008     0.008    -0.017     0.000    -0.000    -0.000
```

In LAK, every nucleus was given a gyromagnetic ratio of 1 MHz/T, so a coupling in MHz, times half of the cell's moment of 10.000 μB, is a field in tesla.

```
Fermi contact (isotropic) hyperfine coupling parameter (MHz)
 -------------------------------------------------------------
  ion      A_pw      A_1PS     A_1AE     A_1c      A_tot
 -------------------------------------------------------------
   1       0.871     0.870     3.164    -0.661     3.165
   2       0.871     0.870     3.164    -0.661     3.165
   3       0.871     0.870     3.164    -0.661     3.165
   4       0.871     0.870     3.164    -0.661     3.165
   5       0.871     0.870     3.164    -0.661     3.165
   6       0.871     0.870     3.164    -0.661     3.165
   7      13.744    13.726    18.386   -23.230    18.405
   8      13.744    13.726    18.386   -23.230    18.405

Dipolar hyperfine coupling parameters (MHz)
 ---------------------------------------------------------------------
  ion      A_xx      A_yy      A_zz      A_xy      A_xz      A_yz
 ---------------------------------------------------------------------
   1       0.138    -0.132    -0.006     0.234    -0.504    -0.291
   2      -0.267     0.273    -0.006     0.000    -0.000     0.582
   3       0.138    -0.132    -0.006    -0.234     0.504    -0.291
   4       0.138    -0.132    -0.006     0.234    -0.504    -0.291
   5      -0.267     0.273    -0.006     0.000    -0.000     0.582
   6       0.138    -0.132    -0.006    -0.234     0.504    -0.291
   7       0.003     0.003    -0.005     0.000    -0.000    -0.000
   8       0.003     0.003    -0.005     0.000    -0.000    -0.000
```

At F1, atom 1 of the table, the tensor's principal values are -35.85, -62.64 and 98.49 V/Å². As 1 V/Å² is 10²⁰ V/m², Vzz = 9.849×10²¹ V/m², and η = |-3.585 − (-6.264)|/9.849 = 0.27. At Fe1 the Mössbauer line splits by (e|QVzz|/2)√(1 + η²/3) c/Eγ = (160×10⁻³¹ × 0.537×10²¹/2) × 1.000 × c/(14.41×10³) = 0.09 mm/s.

| Site | Atoms | Vzz (10²¹ V/m²) | η |
| --- | --- | --- | --- |
| F1 | 6 | +9.849 ± 0.619 | 0.27 ± <0.01 |
| Fe1 | 2 | -0.537 ± 0.200 | 0.00 ± <0.01 |

| Site | Nucleus | Quadrupole splitting (mm/s) |
| --- | --- | --- |
| Fe1 | ⁵⁷Fe | 0.09 ± 0.03 |

A contact field is the valence coupling A_tot and the core's A_1c together. The table's values are r²SCAN's, but for its last column. At Fe1 the field is (16.178 + (-22.931)) × 5.000 = -33.77 T. A negative field opposes the cell's net magnetic moment. Moments are those inside a sphere round each atom.

| Site | Moment (μB) | Valence part (T) | Core part (T) | Contact field (T) | Largest dipolar part (T) | Contact field in LAK (T) |
| --- | --- | --- | --- | --- | --- | --- |
| F1 | +0.193 | +14.62 | -3.31 | +11.32 ± 1.20 | +3.52 | +12.52 |
| Fe1 | +4.072 | +80.89 | -114.66 | -33.77 ± 9.64 | -0.09 | -24.12 |

### PdO, a competing phase

Within 0.02 Å its space group is P42/mmc, and its cell of 4 atoms has these vectors in Å, which fix x, y and z: a₁ = (3.0405, 0.0000, 0.0000); a₂ = (0.0000, 3.0405, 0.0000); a₃ = (0.0000, 0.0000, 5.3553). Each atom's number in VASP's tables for this cell (a supercell has its own), its site and its fractional coordinates are:

```
  1 O1    0.00000 0.00000 0.75000
  2 O1    0.00000 0.00000 0.25000
  3 Pd1   0.50000 0.00000 0.50000
  4 Pd1   0.00000 0.50000 0.00000
```

| Site | Atoms in the cell | Neighbours (within 1.2 times either atom's nearest, as they are or scaled by covalent radii, with no atom but hydrogen between; a cation among anions lists only those) |
| --- | --- | --- |
| O1 | 2 | 4 Pd at 2.03 Å |
| Pd1 | 2 | 4 O at 2.03 Å |

The main run is in r²SCAN, on a 14×14×8 mesh of k-points. Its settings, its last cycles and its gradients are:

```
ENCUT = 600
LASPH = True
EDIFF = 8e-07
ISMEAR = 0
SIGMA = 0.1
METAGGA = R2SCAN
LEFG = True

       N       E                     dE             d eps       ncg     rms          rms(c)
DAV:   6    -0.573968302768E+02    0.86745E-05   -0.71861E-05 17996   0.170E-01    0.197E-02
DAV:   7    -0.573968319482E+02   -0.16713E-05   -0.58447E-06 16073   0.367E-02    0.746E-03
DAV:   8    -0.573968321752E+02   -0.22705E-06   -0.33351E-07  9080   0.121E-02
   1 F= -.57396832E+02 E0= -.57395083E+02  d E =-.349877E-02

Electric field gradients (V/A^2)
---------------------------------------------------------------------
 ion       V_xx      V_yy      V_zz      V_xy      V_xz      V_yz
---------------------------------------------------------------------
   1     -10.564   -10.564    21.127     0.000     0.000     0.000
   2     -10.564   -10.564    21.127    -0.000     0.000     0.000
   3      23.085   -89.943    66.859     0.000     0.000    -0.000
   4     -89.943    23.085    66.859     0.000     0.000     0.000
```

For an error bar it is repeated in LAK, on a 14×14×8 mesh of k-points. Its settings, its last cycles and its gradients are:

```
ENCUT = 600
LASPH = True
EDIFF = 8e-07
ISMEAR = 0
SIGMA = 0.1
METAGGA = LAK
LEFG = True

       N       E                     dE             d eps       ncg     rms          rms(c)
DAV:   8     0.392775952305E+02   -0.33430E-05   -0.15006E-06 10381   0.278E-02    0.526E-03
DAV:   9     0.392775914253E+02   -0.38052E-05   -0.84971E-07  9075   0.189E-02    0.183E-03
DAV:  10     0.392775918395E+02    0.41412E-06   -0.55284E-07  8702   0.126E-02
   1 F= 0.39277592E+02 E0= 0.39278960E+02  d E =-.273622E-02

Electric field gradients (V/A^2)
---------------------------------------------------------------------
 ion       V_xx      V_yy      V_zz      V_xy      V_xz      V_yz
---------------------------------------------------------------------
   1     -10.059   -10.059    20.119     0.000    -0.000    -0.000
   2     -10.059   -10.059    20.119     0.000     0.000    -0.000
   3      26.316   -99.620    73.304    -0.000    -0.000    -0.000
   4     -99.620    26.316    73.304     0.000    -0.000     0.000
```

At O1, atom 1 of the table, the tensor's principal values are -10.56, -10.56 and 21.13 V/Å². As 1 V/Å² is 10²⁰ V/m², Vzz = 2.113×10²¹ V/m², and η = |-1.056 − (-1.056)|/2.113 = 0.00. Its coupling is C_Q = eQVzz/h = 0.02418 × (-25.6) × (2.113) = -1.308 MHz.

| Site | Atoms | Vzz (10²¹ V/m²) | η |
| --- | --- | --- | --- |
| O1 | 2 | +2.113 ± 0.101 | 0.00 ± <0.01 |

| Site | Nucleus | C_Q (MHz) | Lines with no applied or hyperfine field (MHz) |
| --- | --- | --- | --- |
| O1 | ¹⁷O | -1.31 ± 0.06 | 0.20, 0.39 |

### Pd, a competing phase

Within 0.02 Å its space group is Fm-3m, and its cell of 1 atom has these vectors in Å, which fix x, y and z: a₁ = (0.0000, 1.9456, 1.9456); a₂ = (1.9456, 0.0000, 1.9456); a₃ = (1.9456, 1.9456, 0.0000). Each atom's number in VASP's tables for this cell (a supercell has its own), its site and its fractional coordinates are:

```
  1 Pd1   0.00000 0.00000 0.00000
```

| Site | Atoms in the cell | Neighbours (within 1.2 times either atom's nearest, as they are or scaled by covalent radii, with no atom but hydrogen between; a cation among anions lists only those) |
| --- | --- | --- |
| Pd1 | 1 | 12 Pd at 2.75 Å |

The main run is in r²SCAN, on a 18×18×18 mesh of k-points. Its settings, its last cycles and its gradients are:

```
ENCUT = 600
LASPH = True
EDIFF = 2e-07
ISMEAR = 0
SIGMA = 0.1
METAGGA = R2SCAN
LEFG = True

       N       E                     dE             d eps       ncg     rms          rms(c)
DAV:   6    -0.214813105459E+02   -0.22894E-05   -0.49931E-06  9096   0.268E-02    0.117E-02
DAV:   7    -0.214813102187E+02    0.32724E-06   -0.66271E-08  6224   0.448E-03    0.668E-03
DAV:   8    -0.214813102749E+02   -0.56218E-07   -0.38362E-08  5000   0.303E-03
   1 F= -.21481310E+02 E0= -.21475932E+02  d E =-.107556E-01

Electric field gradients (V/A^2)
---------------------------------------------------------------------
 ion       V_xx      V_yy      V_zz      V_xy      V_xz      V_yz
---------------------------------------------------------------------
   1      -0.000    -0.000     0.000     0.002     0.002     0.002
```

For an error bar it is repeated in LAK, on a 18×18×18 mesh of k-points. Its settings, its last cycles and its gradients are:

```
ENCUT = 600
LASPH = True
EDIFF = 2e-07
ISMEAR = 0
SIGMA = 0.1
METAGGA = LAK
LEFG = True

       N       E                     dE             d eps       ncg     rms          rms(c)
DAV:   8     0.259166205232E+02    0.79040E-06   -0.56199E-07  7888   0.931E-03    0.901E-04
DAV:   9     0.259166208730E+02    0.34976E-06   -0.14118E-07  5944   0.423E-03    0.937E-04
DAV:  10     0.259166208895E+02    0.16537E-07   -0.16606E-08  4016   0.290E-03
   1 F= 0.25916621E+02 E0= 0.25921881E+02  d E =-.105206E-01

Electric field gradients (V/A^2)
---------------------------------------------------------------------
 ion       V_xx      V_yy      V_zz      V_xy      V_xz      V_yz
---------------------------------------------------------------------
   1      -0.000    -0.000     0.000     0.002     0.002     0.002
```

Every gradient is under 0.005×10²¹ V/m², which is the numerical noise.

| Site | Atoms | Vzz (10²¹ V/m²) | η |
| --- | --- | --- | --- |

### FeOF, a competing phase

Within 0.02 Å its space group is P42/m, and its cell of 12 atoms has these vectors in Å, which fix x, y and z: a₁ = (0.0000, 0.0000, 3.0565); a₂ = (6.5578, 0.0000, 0.0000); a₃ = (0.0000, 6.5578, 0.0000). Each atom's number in VASP's tables for this cell (a supercell has its own), its site and its fractional coordinates are:

```
  1 O1    0.50000 0.45215 0.23684
  2 O1    0.00000 0.23684 0.54785
  3 O1    0.00000 0.76316 0.45215
  4 O1    0.50000 0.54785 0.76316
  5 F1    0.50000 0.94337 0.76638
  6 F1    0.00000 0.76638 0.05663
  7 F1    0.00000 0.23362 0.94337
  8 F1    0.50000 0.05663 0.23362
  9 Fe1   0.50000 0.74458 0.27701
 10 Fe1   0.50000 0.25542 0.72299
 11 Fe1   0.00000 0.72299 0.74458
 12 Fe1   0.00000 0.27701 0.25542
```

| Site | Atoms in the cell | Neighbours (within 1.2 times either atom's nearest, as they are or scaled by covalent radii, with no atom but hydrogen between; a cation among anions lists only those) |
| --- | --- | --- |
| O1 | 4 | 3 Fe at 1.92–1.94 Å |
| F1 | 4 | 3 Fe at 2.07–2.11 Å |
| Fe1 | 4 | 3 O at 1.92–1.94 Å; 3 F at 2.07–2.11 Å |

The main run is in r²SCAN, on a 8×4×4 mesh of k-points. Its settings, its last cycles and its gradients are:

```
ENCUT = 600
LASPH = True
EDIFF = 2.4e-06
ISMEAR = 0
SIGMA = 0.03
ISPIN = 2
METAGGA = R2SCAN
LEFG = True
LHYPERFINE = True
NGYROMAG = 1 1 1

       N       E                     dE             d eps       ncg     rms          rms(c)
DAV:  20    -0.123277148313E+03    0.17020E-04   -0.34384E-06  7504   0.597E-02    0.389E-03
DAV:  21    -0.123277136116E+03    0.12197E-04   -0.19189E-06  6952   0.483E-02    0.219E-03
DAV:  22    -0.123277137927E+03   -0.18110E-05   -0.13792E-06  6960   0.391E-02
   1 F= -.12327714E+03 E0= -.12327714E+03  d E =-.481445E-62  mag=    20.0000

Electric field gradients (V/A^2)
---------------------------------------------------------------------
 ion       V_xx      V_yy      V_zz      V_xy      V_xz      V_yz
---------------------------------------------------------------------
   1      21.676   -31.663     9.988     0.566    -0.000    -0.000
   2     -31.663    21.676     9.988    -0.566     0.000    -0.000
   3     -31.663    21.676     9.988    -0.566    -0.000     0.000
   4      21.676   -31.663     9.988     0.566    -0.000     0.000
   5      61.061   -80.059    18.998    -3.573    -0.000    -0.000
   6     -80.059    61.061    18.998     3.573     0.000    -0.000
   7     -80.059    61.061    18.998     3.573     0.000    -0.000
   8      61.061   -80.059    18.998    -3.573     0.000    -0.000
   9      -9.399    36.830   -27.431   -22.307    -0.000    -0.000
  10      -9.399    36.830   -27.431   -22.307    -0.000    -0.000
  11      36.830    -9.399   -27.431    22.307     0.000    -0.000
  12      36.830    -9.399   -27.431    22.307     0.000    -0.000
```

For an error bar it is repeated in LAK, on a 8×4×4 mesh of k-points. Its settings, its last cycles and its gradients are:

```
ENCUT = 600
LASPH = True
EDIFF = 2.4e-06
ISMEAR = 0
SIGMA = 0.03
ISPIN = 2
METAGGA = LAK
LEFG = True
LHYPERFINE = True
NGYROMAG = 1 1 1

       N       E                     dE             d eps       ncg     rms          rms(c)
DAV:  22    -0.448167151631E+02    0.48845E-04   -0.93068E-06  8856   0.101E-01    0.320E-03
DAV:  23    -0.448167094256E+02    0.57375E-05   -0.17358E-06  6912   0.507E-02    0.169E-03
DAV:  24    -0.448167090919E+02    0.33379E-06   -0.17740E-06  6888   0.361E-02
   1 F= -.44816709E+02 E0= -.44816709E+02  d E =-.922740E-83  mag=    20.0000

Electric field gradients (V/A^2)
---------------------------------------------------------------------
 ion       V_xx      V_yy      V_zz      V_xy      V_xz      V_yz
---------------------------------------------------------------------
   1      20.604   -30.877    10.273     0.740    -0.000    -0.000
   2     -30.877    20.604    10.273    -0.740    -0.000    -0.000
   3     -30.877    20.604    10.273    -0.740     0.000    -0.000
   4      20.604   -30.877    10.273     0.740    -0.000     0.000
   5      56.199   -75.462    19.262    -3.292    -0.000    -0.000
   6     -75.462    56.199    19.262     3.292     0.000    -0.000
   7     -75.462    56.199    19.262     3.292    -0.000     0.000
   8      56.199   -75.462    19.262    -3.292     0.000    -0.000
   9     -13.309    35.385   -22.076   -22.381     0.000    -0.000
  10     -13.309    35.385   -22.076   -22.381    -0.000    -0.000
  11      35.385   -13.309   -22.076    22.381     0.000    -0.000
  12      35.385   -13.309   -22.076    22.381     0.000    -0.000
```

In r²SCAN, every nucleus was given a gyromagnetic ratio of 1 MHz/T, so a coupling in MHz, times half of the cell's moment of 20.000 μB, is a field in tesla.

```
Fermi contact (isotropic) hyperfine coupling parameter (MHz)
 -------------------------------------------------------------
  ion      A_pw      A_1PS     A_1AE     A_1c      A_tot
 -------------------------------------------------------------
   1       0.722     0.721     2.754    -0.632     2.754
   2       0.722     0.721     2.754    -0.632     2.754
   3       0.722     0.721     2.754    -0.632     2.754
   4       0.722     0.721     2.754    -0.632     2.754
   5       0.346     0.346     1.510    -0.248     1.510
   6       0.346     0.346     1.510    -0.248     1.510
   7       0.346     0.346     1.510    -0.248     1.510
   8       0.346     0.346     1.510    -0.248     1.510
   9       6.502     6.498     8.354   -11.013     8.357
  10       6.502     6.498     8.354   -11.013     8.357
  11       6.502     6.498     8.354   -11.013     8.357
  12       6.502     6.498     8.354   -11.013     8.357

Dipolar hyperfine coupling parameters (MHz)
 ---------------------------------------------------------------------
  ion      A_xx      A_yy      A_zz      A_xy      A_xz      A_yz
 ---------------------------------------------------------------------
   1       0.022    -0.004    -0.018    -0.012     0.000    -0.000
   2      -0.004     0.022    -0.018     0.012    -0.000    -0.000
   3      -0.004     0.022    -0.018     0.012    -0.000    -0.000
   4       0.022    -0.004    -0.018    -0.012     0.000    -0.000
   5       0.279    -0.290     0.012    -0.010     0.000    -0.000
   6      -0.290     0.279     0.012     0.010     0.000    -0.000
   7      -0.290     0.279     0.012     0.010     0.000    -0.000
   8       0.279    -0.290     0.012    -0.010     0.000    -0.000
   9      -0.074    -0.056     0.130     0.043     0.000     0.000
  10      -0.074    -0.056     0.130     0.043     0.000     0.000
  11      -0.056    -0.074     0.130    -0.043     0.000     0.000
  12      -0.056    -0.074     0.130    -0.043     0.000     0.000
```

In LAK, every nucleus was given a gyromagnetic ratio of 1 MHz/T, so a coupling in MHz, times half of the cell's moment of 20.000 μB, is a field in tesla.

```
Fermi contact (isotropic) hyperfine coupling parameter (MHz)
 -------------------------------------------------------------
  ion      A_pw      A_1PS     A_1AE     A_1c      A_tot
 -------------------------------------------------------------
   1       0.729     0.728     3.034    -0.625     3.036
   2       0.729     0.728     3.034    -0.625     3.036
   3       0.729     0.728     3.034    -0.625     3.036
   4       0.729     0.728     3.034    -0.625     3.036
   5       0.361     0.361     1.612    -0.256     1.613
   6       0.361     0.361     1.612    -0.256     1.613
   7       0.361     0.361     1.612    -0.256     1.613
   8       0.361     0.361     1.612    -0.256     1.613
   9       6.641     6.630     9.551   -11.186     9.561
  10       6.641     6.630     9.551   -11.186     9.561
  11       6.641     6.630     9.551   -11.186     9.561
  12       6.641     6.630     9.551   -11.186     9.561

Dipolar hyperfine coupling parameters (MHz)
 ---------------------------------------------------------------------
  ion      A_xx      A_yy      A_zz      A_xy      A_xz      A_yz
 ---------------------------------------------------------------------
   1       0.037    -0.039     0.001    -0.008     0.000    -0.000
   2      -0.039     0.037     0.001     0.008    -0.000    -0.000
   3      -0.039     0.037     0.001     0.008    -0.000    -0.000
   4       0.037    -0.039     0.001    -0.008     0.000    -0.000
   5       0.281    -0.303     0.022    -0.011     0.000    -0.000
   6      -0.303     0.281     0.022     0.011     0.000    -0.000
   7      -0.303     0.281     0.022     0.011     0.000    -0.000
   8       0.281    -0.303     0.022    -0.011     0.000    -0.000
   9      -0.077    -0.042     0.119     0.035     0.000     0.000
  10      -0.077    -0.042     0.119     0.035     0.000     0.000
  11      -0.042    -0.077     0.119    -0.035     0.000     0.000
  12      -0.042    -0.077     0.119    -0.035     0.000     0.000
```

At O1, atom 1 of the table, the tensor's principal values are 9.99, 21.68 and -31.67 V/Å². As 1 V/Å² is 10²⁰ V/m², Vzz = -3.167×10²¹ V/m², and η = |0.999 − (2.168)|/3.167 = 0.37. Its coupling is C_Q = eQVzz/h = 0.02418 × (-25.6) × (-3.167) = 1.960 MHz. At Fe1 the Mössbauer line splits by (e|QVzz|/2)√(1 + η²/3) c/Eγ = (160×10⁻³¹ × 4.584×10²¹/2) × 1.006 × c/(14.41×10³) = 0.77 mm/s.

| Site | Atoms | Vzz (10²¹ V/m²) | η |
| --- | --- | --- | --- |
| O1 | 4 | -3.167 ± 0.078 | 0.37 ± 0.03 |
| F1 | 4 | -8.015 ± 0.461 | 0.53 ± 0.04 |
| Fe1 | 4 | +4.584 ± 0.173 | 0.20 ± 0.20 |

| Site | Nucleus | C_Q (MHz) | Lines with no applied or hyperfine field (MHz) |
| --- | --- | --- | --- |
| O1 | ¹⁷O | +1.96 ± 0.05 | 0.33, 0.57 |

| Site | Nucleus | Quadrupole splitting (mm/s) |
| --- | --- | --- |
| Fe1 | ⁵⁷Fe | 0.77 ± 0.03 |

A contact field is the valence coupling A_tot and the core's A_1c together. The table's values are r²SCAN's, but for its last column. At Fe1 the field is (8.357 + (-11.013)) × 10.000 = -26.56 T. A negative field opposes the cell's net magnetic moment. Moments are those inside a sphere round each atom.

| Site | Moment (μB) | Valence part (T) | Core part (T) | Contact field (T) | Largest dipolar part (T) | Contact field in LAK (T) |
| --- | --- | --- | --- | --- | --- | --- |
| O1 | +0.486 | +27.54 | -6.32 | +21.22 ± 2.89 | +0.27 | +24.11 |
| F1 | +0.150 | +15.10 | -2.48 | +12.62 ± 0.95 | -2.90 | +13.57 |
| Fe1 | +3.921 | +83.57 | -110.13 | -26.56 ± 10.31 | +1.30 | -16.25 |

### Mössbauer parameters from our DFT code

A Mössbauer spectrum senses three things at a nucleus. The electrons' density there moves the centre of the lines, which is the isomer shift. An electric field gradient splits them through the nucleus's quadrupole moment, and a magnetic field splits them through its magnetic moment.

The VASP runs don't give the electrons' total density at a nucleus, so a second plane-wave program, our DFT code, was given the same cell and atomic positions for S2, FeF3 and FeOF. It was set to use r²SCAN and HSE06, a cutoff of 500 eV, Gaussian smearing and no spin–orbit coupling, with the atoms held still. Its PAW datasets are its own defaults, not VASP's. It was given no Hubbard U. Spins in S2, FeF3 and FeOF were collinear and started from the same moments as in VASP's runs for the field gradients. HSE06 wasn't run for S2, as this study leaves it out for a phase that is taken as a metal and has more than 12 atoms in its cell.

Our DFT code returns values at every nucleus. Those at Fe, which this study treats as a Mössbauer element, are listed below, rounded and with the atoms numbered as in VASP's tables. The column 'density' is the electrons' density at the nucleus in e/Å³. The column 'spin' is the density of spin-up minus spin-down electrons there, inner shells included, in the same unit, and 'moment' is the atom's spin moment in μB. The last six columns are the Cartesian components of the electric field gradient in 10²¹ V/m².

```
S2, r²SCAN, 7×7×1 k-points, smearing of 0.1 eV
warnings on these values: gradients_without_spin_orbit, stability_check_not_made
atom site       density      spin  moment       xx       yy       zz       xy       xz       yz
  33 Fe1     100463.189   -3.3755   3.776    0.595    1.751   -2.346   -1.262    1.621   -0.082
  34 Fe1     100463.203   -3.3733   3.775    0.650    1.761   -2.411   -1.298    1.606   -0.029
  35 Fe2     100463.211   -3.3718   3.775    0.667    1.771   -2.437   -1.299    1.609   -0.010
  36 Fe2     100463.212   -3.3729   3.775    0.659    1.757   -2.416   -1.300    1.588   -0.006
  37 Fe3     100462.764   -3.4291   3.986   -1.439    0.664    0.776   -0.719   -1.909   -0.064
  38 Fe4     100462.662   -3.4471   3.995    0.797   -1.191    0.394   -2.229   -1.941   -0.082
  39 Fe5     100462.748   -3.4266   3.986   -1.406    0.642    0.763   -0.727   -1.910   -0.066
  40 Fe3     100462.742   -3.4269   3.985   -1.428    0.689    0.740   -0.719   -1.919   -0.059
  41 Fe6     100462.652   -3.4471   3.995    0.826   -1.211    0.386   -2.245   -1.948   -0.073
  42 Fe5     100462.735   -3.4264   3.985   -1.405    0.670    0.735   -0.727   -1.904   -0.059
```

```
FeF3, r²SCAN, 5×5×4 k-points, smearing of 0.03 eV
warnings on these values: symmetry_narrowed_by_mesh, stability_check_not_made
atom site       density      spin  moment       xx       yy       zz       xy       xz       yz
   7 Fe1     100464.961   -3.6260   4.069    0.311    0.311   -0.622    0.000    0.000    0.000
   8 Fe1     100464.961   -3.6260   4.069    0.311    0.311   -0.622    0.000    0.000    0.000

FeF3, HSE06, 5×5×4 k-points, smearing of 0.03 eV
warnings on these values: symmetry_narrowed_by_mesh, stability_check_not_made
atom site       density      spin  moment       xx       yy       zz       xy       xz       yz
   7 Fe1     100458.949   -6.1795   4.160    0.294    0.294   -0.588    0.000    0.000    0.000
   8 Fe1     100458.949   -6.1795   4.160    0.294    0.294   -0.588    0.000    0.000    0.000
```

```
FeOF, r²SCAN, 6×3×3 k-points, smearing of 0.03 eV
warnings on these values: stability_check_not_made
atom site       density      spin  moment       xx       yy       zz       xy       xz       yz
   9 Fe1     100466.822   -2.7364   3.919   -0.939    3.913   -2.974   -2.261    0.000    0.000
  10 Fe1     100466.822   -2.7364   3.919   -0.939    3.913   -2.974   -2.261    0.000    0.000
  11 Fe1     100466.822   -2.7364   3.919    3.913   -0.939   -2.974    2.261    0.000    0.000
  12 Fe1     100466.822   -2.7364   3.919    3.913   -0.939   -2.974    2.261    0.000    0.000

FeOF, HSE06, 6×3×3 k-points, smearing of 0.03 eV
warnings on these values: stability_check_not_made
atom site       density      spin  moment       xx       yy       zz       xy       xz       yz
   9 Fe1     100461.145   -5.3147   4.018   -0.738    4.089   -3.352   -2.367    0.000    0.000
  10 Fe1     100461.145   -5.3147   4.018   -0.738    4.089   -3.352   -2.367    0.000    0.000
  11 Fe1     100461.145   -5.3147   4.018    4.089   -0.738   -3.352    2.367    0.000    0.000
  12 Fe1     100461.145   -5.3147   4.018    4.089   -0.738   -3.352    2.367    0.000    0.000
```

The warning gradients_without_spin_orbit means that spin–orbit coupling, which was left out, can change the field gradients at and near heavy atoms. The warning stability_check_not_made means that the run didn't test whether a lower electronic state lies close to the one that it found. The warning symmetry_narrowed_by_mesh means that the k-mesh has less symmetry than the crystal and the electrons take the mesh's, so like atoms can differ and a gradient can gain parts that the crystal's symmetry forbids.

Where a site has several atoms, its value is their mean. Where r²SCAN gives a and HSE06 gives b, the result is (a + b)/2 ± |a − b|/2. That ± shows how much the choice of functional matters. It leaves out any error that both runs share, such as from the structure or from the atoms' vibrations. A value that rests on one functional names it and has no ±, which doesn't make it more certain.

The isomer shift between two sites of one isotope is δ = α Δρ, where Δρ is the difference between the electrons' densities at their nuclei. The factor α depends on how the nucleus's size changes when it is excited, and can have either sign. These runs don't give α, so no shift is stated in mm/s, and whether a spectrometer would resolve two sites is left open. The ratios between one element's differences in density are still those between its differences in isomer shift. A measured line also moves with the atoms' vibrations (the second-order Doppler shift), which isn't included.

Nearly all of the density at a nucleus comes from the innermost shells, which bonding hardly changes, and its total depends on the functional. So a difference is only taken within one functional, from a calculated site that serves as the element's zero. The zero for Fe is Fe1 of FeF3. There r²SCAN's total minus HSE06's is 100464.961 − 100458.949 = +6.012 e/Å³.

| Phase | Site | Atoms | r²SCAN | HSE06 | Density difference Δρ (e/Å³) |
| --- | --- | --- | --- | --- | --- |
| S2 | Fe1 | 2 | 100463.196 − 100464.961 = -1.765 | none | -1.76 (r²SCAN) |
| S2 | Fe2 | 2 | 100463.212 − 100464.961 = -1.749 | none | -1.75 (r²SCAN) |
| S2 | Fe3 | 2 | 100462.753 − 100464.961 = -2.208 | none | -2.21 (r²SCAN) |
| S2 | Fe4 | 1 | 100462.662 − 100464.961 = -2.299 | none | -2.30 (r²SCAN) |
| S2 | Fe5 | 2 | 100462.742 − 100464.961 = -2.219 | none | -2.22 (r²SCAN) |
| S2 | Fe6 | 1 | 100462.652 − 100464.961 = -2.309 | none | -2.31 (r²SCAN) |
| FeF3 | Fe1 | 2 | 100464.961 − 100464.961 = +0.000 | 100458.949 − 100458.949 = +0.000 | 0 (by definition) |
| FeOF | Fe1 | 4 | 100466.822 − 100464.961 = +1.861 | 100461.145 − 100458.949 = +2.196 | +2.03 ± 0.17 |

Among the sites of Fe in S2, Fe2 and Fe6 lie farthest apart in density, and so in isomer shift. Their difference is 100463.212 − 100462.652 = +0.560 e/Å³ in r²SCAN. Between S2 and a competing phase, the two sites of Fe in the table that an isomer shift would separate least are Fe2 of S2 and Fe1 of FeF3. Their difference is 100463.212 − 100464.961 = -1.749 e/Å³ in r²SCAN.

The field gradient sets the quadrupole splitting, and our DFT code's is a second program's value to set beside VASP's. Each atom's tensor above is diagonalised by itself, and the site's eigenvalues are named so that |Vzz| ≥ |Vyy| ≥ |Vxx|. The asymmetry is η = (Vxx − Vyy)/Vzz. The eigenvalues are in 10²¹ V/m².

| Phase | Site | Functional | Vxx | Vyy | Vzz | η |
| --- | --- | --- | --- | --- | --- | --- |
| S2 | Fe1 | r²SCAN | +0.351 | +2.777 | -3.128 | (0.351 − 2.777)/(-3.128) = 0.776 |
| S2 | Fe2 | r²SCAN | +0.364 | +2.796 | -3.159 | (0.364 − 2.796)/(-3.159) = 0.770 |
| S2 | Fe3 | r²SCAN | +0.724 | +1.948 | -2.671 | (0.724 − 1.948)/(-2.671) = 0.458 |
| S2 | Fe4 | r²SCAN | -0.147 | -3.062 | +3.209 | (-0.147 − (-3.062))/3.209 = 0.908 |
| S2 | Fe5 | r²SCAN | +0.706 | +1.944 | -2.651 | (0.706 − 1.944)/(-2.651) = 0.467 |
| S2 | Fe6 | r²SCAN | -0.163 | -3.076 | +3.239 | (-0.163 − (-3.076))/3.239 = 0.899 |
| FeF3 | Fe1 | r²SCAN | +0.311 | +0.311 | -0.622 | (0.311 − 0.311)/(-0.622) = 0.000 |
| FeF3 | Fe1 | HSE06 | +0.294 | +0.294 | -0.588 | (0.294 − 0.294)/(-0.588) = 0.000 |
| FeOF | Fe1 | r²SCAN | -1.829 | -2.974 | +4.803 | (-1.829 − (-2.974))/4.803 = 0.238 |
| FeOF | Fe1 | HSE06 | -1.705 | -3.352 | +5.056 | (-1.705 − (-3.352))/5.056 = 0.326 |

Fe1 of FeF3 lies on an axis of threefold or higher symmetry, so its η is 0. A run can give another value only because its k-mesh lacks that axis.

Taken together, the runs give these gradients.

| Phase | Site | Atoms | Vzz (10²¹ V/m²) | η |
| --- | --- | --- | --- | --- |
| S2 | Fe1 | 2 | -3.13 (r²SCAN) | 0.78 (r²SCAN) |
| S2 | Fe2 | 2 | -3.16 (r²SCAN) | 0.77 (r²SCAN) |
| S2 | Fe3 | 2 | -2.67 (r²SCAN) | 0.46 (r²SCAN) |
| S2 | Fe4 | 1 | +3.21 (r²SCAN) | 0.91 (r²SCAN) |
| S2 | Fe5 | 2 | -2.65 (r²SCAN) | 0.47 (r²SCAN) |
| S2 | Fe6 | 1 | +3.24 (r²SCAN) | 0.90 (r²SCAN) |
| FeF3 | Fe1 | 2 | -0.60 ± 0.02 | 0 (by symmetry) |
| FeOF | Fe1 | 4 | +4.93 ± 0.13 | 0.28 ± 0.04 |

A spin density s at the nucleus makes the Fermi contact field B = (2/3) μ₀ μB s, which splits the lines magnetically while the spins are ordered. With SciPy's physical constants, 1 e/Å³ gives (2/3) × 1.25664×10⁻⁶ T m/A × 9.27401×10⁻²⁴ A m² × 10³⁰ m⁻³ = 7.769 T. Where a site's atoms have moments of at least 0.5 μB in every run, s is multiplied by the sign of the atom's moment, so that a negative field opposes that moment.

| Phase | Site | Atoms | Cell's starting spins | r²SCAN | HSE06 | Contact field (T) |
| --- | --- | --- | --- | --- | --- | --- |
| S2 | Fe1 | 2 | parallel | 7.769 × (-3.3744) = -26.22 | none | -26.2 (r²SCAN) |
| S2 | Fe2 | 2 | parallel | 7.769 × (-3.3723) = -26.20 | none | -26.2 (r²SCAN) |
| S2 | Fe3 | 2 | parallel | 7.769 × (-3.4280) = -26.63 | none | -26.6 (r²SCAN) |
| S2 | Fe4 | 1 | parallel | 7.769 × (-3.4471) = -26.78 | none | -26.8 (r²SCAN) |
| S2 | Fe5 | 2 | parallel | 7.769 × (-3.4265) = -26.62 | none | -26.6 (r²SCAN) |
| S2 | Fe6 | 1 | parallel | 7.769 × (-3.4471) = -26.78 | none | -26.8 (r²SCAN) |
| FeF3 | Fe1 | 2 | parallel | 7.769 × (-3.6260) = -28.17 | 7.769 × (-6.1795) = -48.01 | -38.1 ± 9.9 |
| FeOF | Fe1 | 4 | parallel | 7.769 × (-2.7364) = -21.26 | 7.769 × (-5.3147) = -41.29 | -31.3 ± 10.0 |

This is only the contact part of the hyperfine field. A measured splitting also holds the orbital and dipolar parts, which aren't included here.

### Pictures

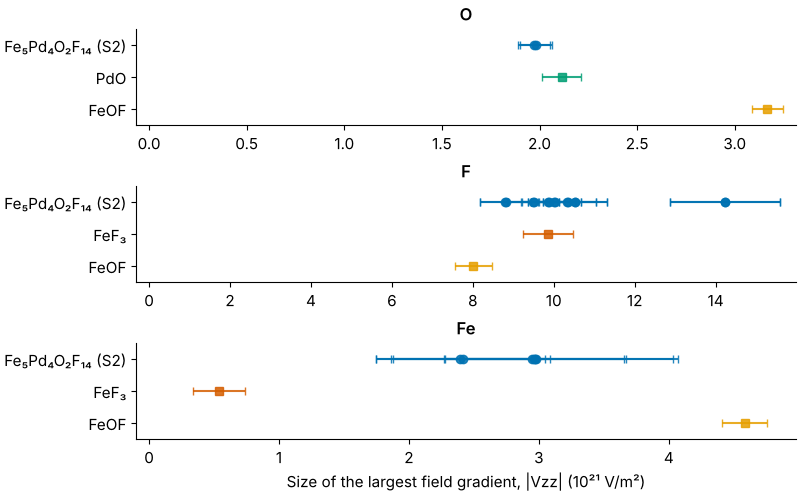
The size of the largest principal field gradient, |Vzz|, at each site of Fe5Pd4O2F14 (S2), as circles, and of its competing phases, as squares, in VASP's r²SCAN. A bar is the change to LAK. Each element has its own scale.

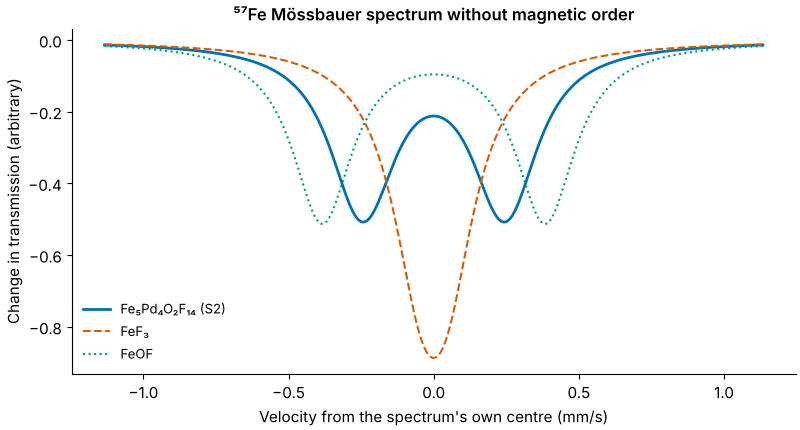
The ⁵⁷Fe Mössbauer spectrum of a powder with no static magnetic field, from VASP's gradients in r²SCAN. Lines are drawn 0.25 mm/s wide. Isomer shifts aren't drawn, so every site is centred on zero.


Each is the whole time from the start to the converged result. Like runs can differ several times over from one machine to another.

```
Our DFT code, r²SCAN, densities at the nuclei, Fe5Pd4O2F14 (S2), 50 atoms, 500 eV, 7×7×1 k-points: 12.7 min on 16 virtual CPU cores (Intel(R) Xeon(R) Processor @ 2.30GHz)
Our DFT code, r²SCAN, densities at the nuclei, FeF3, 8 atoms, 500 eV, 5×5×4 k-points: 0.10 min on 16 virtual CPU cores (Intel(R) Xeon(R) Processor)
Our DFT code, HSE06, densities at the nuclei, FeF3, 8 atoms, 500 eV, 5×5×4 k-points: 1.7 min on 16 virtual CPU cores (Intel(R) Xeon(R) Processor @ 2.50GHz)
Our DFT code, r²SCAN, densities at the nuclei, FeOF, 12 atoms, 500 eV, 6×3×3 k-points: 0.15 min on 16 virtual CPU cores (Intel(R) Xeon(R) Processor @ 2.50GHz)
Our DFT code, HSE06, densities at the nuclei, FeOF, 12 atoms, 500 eV, 6×3×3 k-points: 0.55 min on 16 virtual CPU cores (Intel(R) Xeon(R) Processor)
```

Further known sources of error: the PAW files or their frozen cores.

## Core-level photoemission of Fe5Pd4O2F14, polymorph S2

A core electron's binding energy is the cost of taking it out, and has two parts. The first is the depth of its level in the ground state, which follows the electrostatic potential at the atom. The second is the energy that the other electrons gain as they screen the hole. The second's change between crystals can outweigh the first's, so both are calculated. What the hole adds to the depth is E(hole) − E(ground) + the level in that supercell + the images' correction, or in a metal less the Fermi level in place of that correction. Softer PAW files move the zero of all levels, so a supercell's level differs from that in the crystal's own cell.

The depths come from the crystal's own cell, in r²SCAN at a cutoff of 500 eV, on the structure that r²SCAN+rVV10 relaxed. They are repeated in LAK, a meta-GGA of another design, for an error bar. A level includes exchange and correlation, and feels the potential over its own shell, so its shifts differ from shell to shell, and from those of the electrostatic potential at the core. The holes are made one at a time in supercells, in the same functional at 450 eV with the atoms held, and with softer PAW files for the atoms that only screen. They are made on sites that are picked to differ in depth and in neighbours, and each other site takes the screening of the one that is most like it in both.

Every energy with a hole holds a constant of that atom's PAW file, so the sums below aren't binding energies, and only their differences between crystals or sites have meaning. Each crystal's energies are counted from its own valence top, or from its Fermi level if it has no gap. A spectrometer counts from the Fermi level, whose place in a gap depends on the sample, so a measurement would shift all of one insulator's lines together, and their spacings are the safer test. Spin–orbit partners, multiplets and satellites aren't calculated.

Polymorph S2 has the space group P-1 and 50 atoms in its cell. Taken as metals: Fe5Pd4O2F14, PdO, Pd.

Spins in S2 are parallel (ferromagnetic), as relaxed, which need not be the lowest order; in FeF3 are parallel (ferromagnetic), as relaxed, which need not be the lowest order; in FeOF are parallel (ferromagnetic), as relaxed, which need not be the lowest order. No phase here has a Hubbard U.

For reference, FeF3, PdO, Pd and FeOF are relaxed in the same way and put through the same calculation. They made up the lowest mixture of competing phases at 0 K in the learned potential of the structure search. DFT may favour another mixture, so a sample that split could hold other phases, with other spectra.

### Fe5Pd4O2F14, polymorph S2

Within 0.02 Å its space group is P-1, and its cell of 50 atoms has these vectors in Å, which fix x, y and z: a₁ = (5.3711, 0.0042, 0.0061); a₂ = (2.5245, 4.7725, -0.0022); a₃ = (2.0772, -0.5699, 26.5839). Each atom's number in VASP's tables for this cell (a supercell has its own), its site and its fractional coordinates are:

(This output is printed above, under “Field gradients and hyperfine fields at the nuclei of Fe5Pd4O2F14, polymorph S2”.)

(This table is printed above, under “Field gradients and hyperfine fields at the nuclei of Fe5Pd4O2F14, polymorph S2”.)

The ground state in r²SCAN, on a 7×7×2 mesh, where the Fermi level is at 2.8316 eV. Its core levels, by atom, are:

```
       N       E                     dE             d eps       ncg     rms          rms(c)
DAV:  39    -0.535800590652E+03    0.46564E-05   -0.89476E-05 67635   0.151E-01
   1 F= -.53580059E+03 E0= -.53577010E+03  d E =-.609761E-01  mag=    47.4204

the core state eigenenergies are
   1-  1s   -517.7115
   2-  1s   -517.7106
   3-  1s   -517.7113
   4-  1s   -517.7125
   5-  1s   -667.2782
   6-  1s   -667.2518
   7-  1s   -667.2784
   8-  1s   -667.2923
   9-  1s   -667.2529
  10-  1s   -667.2994
  11-  1s   -667.4653
  12-  1s   -667.5090
  13-  1s   -667.2732
  14-  1s   -667.2772
  15-  1s   -667.2961
  16-  1s   -667.4661
  17-  1s   -667.5138
  18-  1s   -667.5986
  19-  1s   -667.5108
  20-  1s   -667.2769
  21-  1s   -667.2548
  22-  1s   -667.2784
  23-  1s   -667.2722
  24-  1s   -667.6029
  25-  1s   -667.2499
  26-  1s   -667.2758
  27-  1s   -667.4661
  28-  1s   -667.5999
  29-  1s   -667.4687
  30-  1s   -667.2951
  31-  1s   -667.5996
  32-  1s   -667.5130
  33-  1s  -7045.5488  2s   -829.5461  2p   -709.2156
  34-  1s  -7045.5478  2s   -829.5454  2p   -709.2149
  35-  1s  -7045.5473  2s   -829.5450  2p   -709.2144
  36-  1s  -7045.5468  2s   -829.5446  2p   -709.2140
  37-  1s  -7045.9599  2s   -829.9951  2p   -709.6604
  38-  1s  -7045.9381  2s   -829.9730  2p   -709.6383
  39-  1s  -7045.9545  2s   -829.9897  2p   -709.6550
  40-  1s  -7045.9524  2s   -829.9875  2p   -709.6528
  41-  1s  -7045.9428  2s   -829.9776  2p   -709.6430
  42-  1s  -7045.9522  2s   -829.9871  2p   -709.6524
  43-  1s -24265.3837  2s  -3563.1376  2p  -3200.0394  3s   -650.0284  3p   -529.4172
       3d   -337.7638
  44-  1s -24265.2677  2s  -3563.0176  2p  -3199.9196  3s   -649.9073  3p   -529.2961
       3d   -337.6426
  45-  1s -24265.2677  2s  -3563.0175  2p  -3199.9195  3s   -649.9073  3p   -529.2961
       3d   -337.6426
  46-  1s -24265.3855  2s  -3563.1395  2p  -3200.0413  3s   -650.0304  3p   -529.4192
       3d   -337.7657
  47-  1s -24265.0185  2s  -3562.7403  2p  -3199.6438  3s   -649.6295  3p   -529.0181
       3d   -337.3633
  48-  1s -24265.6467  2s  -3563.4005  2p  -3200.3028  3s   -650.2774  3p   -529.6662
       3d   -338.0142
  49-  1s -24265.0175  2s  -3562.7391  2p  -3199.6426  3s   -649.6283  3p   -529.0168
       3d   -337.3620
  50-  1s -24265.6466  2s  -3563.4002  2p  -3200.3026  3s   -650.2770  3p   -529.6659
       3d   -338.0138
```

The ground state in LAK, on a 7×7×2 mesh, where the Fermi level is at 3.1993 eV. Its core levels, by atom, are:

```
       N       E                     dE             d eps       ncg     rms          rms(c)
DAV:  40     0.598948687066E+02   -0.38713E-05   -0.56636E-06 42210   0.423E-02
   1 F= 0.59894869E+02 E0= 0.59926050E+02  d E =-.623616E-01  mag=    47.4333

the core state eigenenergies are
   1-  1s   -517.9194
   2-  1s   -517.9193
   3-  1s   -517.9192
   4-  1s   -517.9209
   5-  1s   -668.2015
   6-  1s   -668.1706
   7-  1s   -668.2036
   8-  1s   -668.1831
   9-  1s   -668.1698
  10-  1s   -668.1870
  11-  1s   -668.3616
  12-  1s   -668.3914
  13-  1s   -668.1928
  14-  1s   -668.1957
  15-  1s   -668.1852
  16-  1s   -668.3615
  17-  1s   -668.3935
  18-  1s   -668.3165
  19-  1s   -668.3918
  20-  1s   -668.1968
  21-  1s   -668.1717
  22-  1s   -668.2037
  23-  1s   -668.1932
  24-  1s   -668.3203
  25-  1s   -668.1688
  26-  1s   -668.1992
  27-  1s   -668.3617
  28-  1s   -668.3169
  29-  1s   -668.3656
  30-  1s   -668.1842
  31-  1s   -668.3174
  32-  1s   -668.3918
  33-  1s  -7055.6701  2s   -834.2218  2p   -714.4820
  34-  1s  -7055.6701  2s   -834.2225  2p   -714.4826
  35-  1s  -7055.6696  2s   -834.2217  2p   -714.4819
  36-  1s  -7055.6694  2s   -834.2220  2p   -714.4820
  37-  1s  -7056.0927  2s   -834.7039  2p   -714.9551
  38-  1s  -7056.0706  2s   -834.6801  2p   -714.9314
  39-  1s  -7056.0918  2s   -834.7027  2p   -714.9539
  40-  1s  -7056.0878  2s   -834.6980  2p   -714.9493
  41-  1s  -7056.0710  2s   -834.6802  2p   -714.9315
  42-  1s  -7056.0877  2s   -834.6979  2p   -714.9492
  43-  1s -24285.6912  2s  -3574.1119  2p  -3212.0250  3s   -654.2581  3p   -533.6243
       3d   -342.1372
  44-  1s -24285.5974  2s  -3574.0154  2p  -3211.9288  3s   -654.1596  3p   -533.5258
       3d   -342.0387
  45-  1s -24285.5970  2s  -3574.0149  2p  -3211.9283  3s   -654.1591  3p   -533.5253
       3d   -342.0383
  46-  1s -24285.6933  2s  -3574.1141  2p  -3212.0272  3s   -654.2603  3p   -533.6266
       3d   -342.1395
  47-  1s -24285.3347  2s  -3573.7260  2p  -3211.6404  3s   -653.8673  3p   -533.2334
       3d   -341.7458
  48-  1s -24286.0187  2s  -3574.4367  2p  -3212.3509  3s   -654.5707  3p   -533.9368
       3d   -342.4502
  49-  1s -24285.3337  2s  -3573.7249  2p  -3211.6393  3s   -653.8661  3p   -533.2322
       3d   -341.7446
  50-  1s -24286.0182  2s  -3574.4361  2p  -3212.3503  3s   -654.5701  3p   -533.9362
       3d   -342.4496
```

A level's depth is the Fermi level less its own energy:

| Site | Shell | Depth in r²SCAN (eV) | Depth in LAK (eV) |
| --- | --- | --- | --- |
| O1 | 1s | 520.543 | 521.119 |
| O2 | 1s | 520.543 | 521.119 |
| F1 | 1s | 670.109 | 671.400 |
| F2 | 1s | 670.082 | 671.369 |
| F3 | 1s | 670.110 | 671.403 |
| F4 | 1s | 670.125 | 671.383 |
| F5 | 1s | 670.085 | 671.370 |
| F6 | 1s | 670.129 | 671.385 |
| F7 | 1s | 670.299 | 671.563 |
| F8 | 1s | 670.343 | 671.592 |
| F9 | 1s | 670.107 | 671.394 |
| F10 | 1s | 670.298 | 671.561 |
| F11 | 1s | 670.431 | 671.516 |
| F12 | 1s | 670.343 | 671.591 |
| F13 | 1s | 670.106 | 671.394 |
| F14 | 1s | 670.433 | 671.518 |
| Fe1 | 2p | 712.047 | 717.682 |
| Fe2 | 2p | 712.046 | 717.681 |
| Fe3 | 2p | 712.488 | 718.152 |
| Fe4 | 2p | 712.470 | 718.131 |
| Fe5 | 2p | 712.485 | 718.151 |
| Fe6 | 2p | 712.475 | 718.131 |
| Pd1 | 3d | 340.596 | 345.338 |
| Pd2 | 3d | 340.474 | 345.238 |
| Pd3 | 3d | 340.194 | 344.945 |
| Pd4 | 3d | 340.846 | 345.649 |

Its holes are made in a supercell of 150 atoms, in which a hole's images lie at least 9.2 Å away. It has no gap, so the electron stays in the cell, at the Fermi level.

The hole in O1 gave nothing, since it ran out of time.

The hole in F4 gave nothing, since it ran out of time.

A hole in F14's 1s shell, on a 4×4×2 mesh, with a net moment of 143 μB before it. The settings with the hole are below, and then the last cycles without it and with it.

```
ENCUT = 450
LREAL = Auto
NBANDS = 698
ISMEAR = 0
SIGMA = 0.1
ISPIN = 2
METAGGA = R2SCAN
ICORELEVEL = 2
CLNT = 2
CLN = 1
CLL = 0
CLZ = 1
NELECT = 1141.0

       N       E                     dE             d eps       ncg     rms          rms(c)
DAV:  43    -0.160111366189E+04   -0.17682E-03   -0.30355E-04 34485   0.623E-02    0.199E-01
DAV:  44    -0.160111368237E+04   -0.20484E-04   -0.14911E-04 30960   0.479E-02
   1 F= -.16011137E+04 E0= -.16010055E+04  d E =-.216292E+00  mag=   143.0715
the core state eigenenergies are
  13-  1s   -668.6916

       N       E                     dE             d eps       ncg     rms          rms(c)
DAV:  36    -0.177746104752E+04    0.53169E-03   -0.16481E-03 40035   0.167E-01    0.139E-01
DAV:  37    -0.177746113519E+04   -0.87674E-04   -0.69314E-04 58230   0.722E-02
   1 F= -.17774611E+04 E0= -.17773548E+04  d E =-.212705E+00  mag=   141.8520
```

VASP's list of core levels for the supercell without the hole has it at -668.6916 eV, and that run has its Fermi level at 1.9498 eV. So the hole adds (-1777.355) − (-1601.006) + (-668.692) − (1.950) = -846.991 eV to the level's depth.

The hole in Fe2 gave nothing, since its run hadn't ended.

The hole in Fe4 gave nothing, since it ran out of time.

A hole in Pd1's 3d shell, on a 4×4×2 mesh, with a net moment of 143 μB before it. The settings with the hole are below, and then the last cycles without it and with it.

```
ENCUT = 450
LREAL = Auto
NBANDS = 702
ISMEAR = 0
SIGMA = 0.1
ISPIN = 2
NELECT = 1149.0
METAGGA = R2SCAN
ICORELEVEL = 2
CLNT = 4
CLN = 3
CLL = 2
CLZ = 1

       N       E                     dE             d eps       ncg     rms          rms(c)
DAV:  37    -0.159965919355E+04    0.18783E-03   -0.94207E-04 59160   0.150E-01    0.222E-01
DAV:  38    -0.159965923633E+04   -0.42781E-04   -0.58892E-04 43560   0.891E-02
   1 F= -.15996592E+04 E0= -.15995514E+04  d E =-.215640E+00  mag=   143.0821
the core state eigenenergies are
 127-  1s -24266.1849  2s  -3563.9552  2p  -3200.8543  3s   -650.8778  3p   -530.2666
       3d   -338.6108

       N       E                     dE             d eps       ncg     rms          rms(c)
DAV:  27    -0.198323348526E+04   -0.55781E-03   -0.22550E-03 76230   0.168E-01    0.258E-01
DAV:  28    -0.198323352840E+04   -0.43135E-04   -0.71134E-04 42030   0.107E-01
   1 F= -.19832335E+04 E0= -.19831276E+04  d E =-.211782E+00  mag=   142.5652
```

VASP's list of core levels for the supercell without the hole has it at -338.6108 eV, and that run has its Fermi level at 1.9340 eV. So the hole adds (-1983.128) − (-1599.551) + (-338.611) − (1.934) = -724.121 eV to the level's depth.

A hole in Pd4's 3d shell, on a 4×4×2 mesh, with a net moment of 143 μB before it. The settings with the hole are below, and then the last cycles without it and with it.

```
ENCUT = 450
LREAL = Auto
NBANDS = 702
ISMEAR = 0
SIGMA = 0.1
ISPIN = 2
NELECT = 1149.0
METAGGA = R2SCAN
ICORELEVEL = 2
CLNT = 4
CLN = 3
CLL = 2
CLZ = 1

       N       E                     dE             d eps       ncg     rms          rms(c)
DAV:  40    -0.159966311127E+04   -0.23866E-03   -0.63440E-04 45780   0.915E-02    0.242E-01
DAV:  41    -0.159966323492E+04   -0.12365E-03   -0.33386E-04 33840   0.881E-02
   1 F= -.15996632E+04 E0= -.15995539E+04  d E =-.218700E+00  mag=   143.0776
the core state eigenenergies are
 127-  1s -24266.4346  2s  -3564.2054  2p  -3201.1050  3s   -651.1141  3p   -530.5030
       3d   -338.8486

       N       E                     dE             d eps       ncg     rms          rms(c)
DAV:  32    -0.198330573956E+04    0.26436E-03   -0.15756E-03 49905   0.159E-01    0.300E-01
DAV:  33    -0.198330576053E+04   -0.20970E-04   -0.77397E-04 41280   0.938E-02
   1 F= -.19833058E+04 E0= -.19831978E+04  d E =-.215897E+00  mag=   142.4963
```

VASP's list of core levels for the supercell without the hole has it at -338.8486 eV, and that run has its Fermi level at 1.9357 eV. So the hole adds (-1983.198) − (-1599.554) + (-338.849) − (1.936) = -724.428 eV to the level's depth.

| Site | Depth (eV) | Hole taken from | What it adds (eV) | Sum (eV) |
| --- | --- | --- | --- | --- |
| F1 | 670.109 | F14 | -846.991 | -176.882 |
| F2 | 670.082 | F14 | -846.991 | -176.908 |
| F3 | 670.110 | F14 | -846.991 | -176.881 |
| F4 | 670.125 | F14 | -846.991 | -176.865 |
| F5 | 670.085 | F14 | -846.991 | -176.905 |
| F6 | 670.129 | F14 | -846.991 | -176.861 |
| F7 | 670.299 | F14 | -846.991 | -176.692 |
| F8 | 670.343 | F14 | -846.991 | -176.648 |
| F9 | 670.107 | F14 | -846.991 | -176.884 |
| F10 | 670.298 | F14 | -846.991 | -176.693 |
| F11 | 670.431 | F14 | -846.991 | -176.560 |
| F12 | 670.343 | F14 | -846.991 | -176.647 |
| F13 | 670.106 | F14 | -846.991 | -176.884 |
| F14 | 670.433 | F14 | -846.991 | -176.558 |
| Pd1 | 340.596 | Pd1 | -724.121 | -383.525 |
| Pd2 | 340.474 | Pd1 | -724.121 | -383.647 |
| Pd3 | 340.194 | Pd1 | -724.121 | -383.927 |
| Pd4 | 340.846 | Pd4 | -724.428 | -383.583 |

### FeF3, a competing phase

Within 0.02 Å its space group is R-3c, and its cell of 8 atoms has these vectors in Å, which fix x, y and z: a₁ = (-4.9453, 0.0000, 0.0000); a₂ = (2.4726, -4.2827, 0.0000); a₃ = (2.4726, 1.4276, 4.4927). Each atom's number in VASP's tables for this cell (a supercell has its own), its site and its fractional coordinates are:

```
  1 F1    0.50000 0.11465 0.25000
  2 F1    0.86465 0.75000 0.25000
  3 F1    0.13535 0.38535 0.25000
  4 F1    0.50000 0.88535 0.75000
  5 F1    0.13535 0.25000 0.75000
  6 F1    0.86465 0.61465 0.75000
  7 Fe1   0.00000 0.00000 0.00000
  8 Fe1   0.00000 0.50000 0.50000
```

| Site | Atoms in the cell | Neighbours (within 1.2 times either atom's nearest, as they are or scaled by covalent radii, with no atom but hydrogen between; a cation among anions lists only those) |
| --- | --- | --- |
| F1 | 6 | 2 Fe at 1.94 Å |
| Fe1 | 2 | 6 F at 1.94 Å |

The ground state in r²SCAN, on a 6×6×5 mesh, where the highest filled level is at 0.5923 and the lowest empty one at 2.1766 eV. Its core levels, by atom, are:

```
       N       E                     dE             d eps       ncg     rms          rms(c)
DAV:  18    -0.704587946385E+02    0.11579E-05   -0.23632E-06  8672   0.394E-02
   1 F= -.70458795E+02 E0= -.70458795E+02  d E =-.438737E-20  mag=    10.0000

the core state eigenenergies are
   1-  1s   -667.7400
   2-  1s   -667.7400
   3-  1s   -667.7400
   4-  1s   -667.7400
   5-  1s   -667.7400
   6-  1s   -667.7400
   7-  1s  -7046.7745  2s   -830.8717  2p   -710.5319
   8-  1s  -7046.7745  2s   -830.8717  2p   -710.5319
```

The ground state in LAK, on a 6×6×5 mesh, where the highest filled level is at 0.4708 and the lowest empty one at 2.5903 eV. Its core levels, by atom, are:

```
       N       E                     dE             d eps       ncg     rms          rms(c)
DAV:  26    -0.272818026799E+02   -0.34331E-06   -0.16163E-07  8192   0.122E-02
   1 F= -.27281803E+02 E0= -.27281803E+02  d E =-.245872E-28  mag=    10.0000

the core state eigenenergies are
   1-  1s   -668.5950
   2-  1s   -668.5950
   3-  1s   -668.5950
   4-  1s   -668.5950
   5-  1s   -668.5950
   6-  1s   -668.5950
   7-  1s  -7056.8340  2s   -835.5157  2p   -715.7600
   8-  1s  -7056.8340  2s   -835.5157  2p   -715.7600
```

A level's depth is the highest filled level less its own energy:

| Site | Shell | Depth in r²SCAN (eV) | Depth in LAK (eV) |
| --- | --- | --- | --- |
| F1 | 1s | 668.332 | 669.066 |
| Fe1 | 2p | 711.124 | 716.231 |

Its holes are made in a supercell of 48 atoms, in which a hole's images lie at least 8.8 Å away. The electron leaves the cell, whose charge a uniform background cancels.

The charge's images are screened by the electrons' permittivity, which r²SCAN gives, for independent particles and at zero frequency, as:

```
  frequency dependent      REAL DIELECTRIC FUNCTION (independent particle, no local field effects) density-density
     E(ev)        X           Y           Z          XY          YZ          ZX
  --------------------------------------------------------------------------------------------------------------
    0.000000    2.972908    2.972908    3.054647   -0.000000   -0.000000    0.000000
```

With it, Ewald's sum for a point charge in this supercell gives 0.832 eV, which the images have taken off the hole's energy and is added back.

A hole in F1's 1s shell, on a 3×3×3 mesh, with a net moment of 60 μB before it. The net moment is held, since making a hole flips no spin. The settings with the hole are below, and then the last cycles without it and with it.

```
ENCUT = 450
LREAL = Auto
NBANDS = 206
ISMEAR = 0
SIGMA = 0.03
ISPIN = 2
METAGGA = R2SCAN
ICORELEVEL = 2
CLNT = 1
CLN = 1
CLL = 0
CLZ = 1
NELECT = 348.0
NUPDOWN = 60

       N       E                     dE             d eps       ncg     rms          rms(c)
DAV:  18    -0.405721102923E+03    0.50164E-04   -0.33845E-04 10036   0.221E-01    0.100E-01
DAV:  19    -0.405721149846E+03   -0.46922E-04   -0.24447E-04  8306   0.708E-02
   1 F= -.40572115E+03 E0= -.40572115E+03  d E =-.962540E-18  mag=    60.0010
the core state eigenenergies are
   1-  1s   -669.3979

       N       E                     dE             d eps       ncg     rms          rms(c)
DAV:  13    -0.582587901876E+03   -0.21849E-04   -0.98783E-04 16144   0.197E-01    0.196E-01
DAV:  14    -0.582587937355E+03   -0.35479E-04   -0.33440E-04 10754   0.608E-02
   1 F= -.58258794E+03 E0= -.58258794E+03  d E =-.295837E-19  mag=    60.0000
```

VASP's list of core levels for the supercell without the hole has it at -669.3979 eV. So the hole adds (-582.588) − (-405.721) + (-669.398) + 0.832 = -845.433 eV to the level's depth.

A hole in Fe1's 2p shell, on a 3×3×3 mesh, with a net moment of 60 μB before it. The atom's own moment goes from 4.07 to 3.28 μB. The net moment is held, since making a hole flips no spin. The settings with the hole are below, and then the last cycles without it and with it.

```
ENCUT = 450
LREAL = Auto
NBANDS = 210
ISMEAR = 0
SIGMA = 0.1
ISPIN = 2
NELECT = 356.0
METAGGA = R2SCAN
ICORELEVEL = 2
CLNT = 2
CLN = 2
CLL = 1
CLZ = 1
NUPDOWN = 60

       N       E                     dE             d eps       ncg     rms          rms(c)
DAV:  18    -0.407109552973E+03   -0.70814E-04   -0.15481E-04  8424   0.220E-01    0.102E-01
DAV:  19    -0.407109566688E+03   -0.13716E-04   -0.20196E-04  9512   0.127E-01
   1 F= -.40710957E+03 E0= -.40710957E+03  d E =-.312391E-24  mag=    60.0003
the core state eigenenergies are
  37-  1s  -7047.8878  2s   -832.0616  2p   -711.7118

       N       E                     dE             d eps       ncg     rms          rms(c)
DAV:  18    -0.847604442077E+03   -0.72100E-04   -0.94556E-05  7344   0.292E-01    0.545E-02
DAV:  19    -0.847604429042E+03    0.13035E-04   -0.78047E-05  6760   0.204E-01
   1 F= -.84760443E+03 E0= -.84760379E+03  d E =-.128278E-02  mag=    60.0000
```

VASP's list of core levels for the supercell without the hole has it at -711.7118 eV. So the hole adds (-847.604) − (-407.110) + (-711.712) + 0.832 = -1151.374 eV to the level's depth.

| Site | Depth (eV) | Hole taken from | What it adds (eV) | Sum (eV) |
| --- | --- | --- | --- | --- |
| F1 | 668.332 | F1 | -845.433 | -177.101 |
| Fe1 | 711.124 | Fe1 | -1151.374 | -440.250 |

### PdO, a competing phase

Within 0.02 Å its space group is P42/mmc, and its cell of 4 atoms has these vectors in Å, which fix x, y and z: a₁ = (3.0405, 0.0000, 0.0000); a₂ = (0.0000, 3.0405, 0.0000); a₃ = (0.0000, 0.0000, 5.3553). Each atom's number in VASP's tables for this cell (a supercell has its own), its site and its fractional coordinates are:

```
  1 O1    0.00000 0.00000 0.75000
  2 O1    0.00000 0.00000 0.25000
  3 Pd1   0.50000 0.00000 0.50000
  4 Pd1   0.00000 0.50000 0.00000
```

| Site | Atoms in the cell | Neighbours (within 1.2 times either atom's nearest, as they are or scaled by covalent radii, with no atom but hydrogen between; a cation among anions lists only those) |
| --- | --- | --- |
| O1 | 2 | 4 Pd at 2.03 Å |
| Pd1 | 2 | 4 O at 2.03 Å |

The ground state in r²SCAN, on a 11×11×6 mesh, where the Fermi level is at 6.6175 eV. Its core levels, by atom, are:

```
       N       E                     dE             d eps       ncg     rms          rms(c)
DAV:   8    -0.573832248150E+02   -0.54510E-06   -0.55823E-07  4221   0.173E-02
   1 F= -.57383225E+02 E0= -.57381274E+02  d E =-.390229E-02

the core state eigenenergies are
   1-  1s   -513.9820
   2-  1s   -513.9820
   3-  1s -24262.0292  2s  -3559.8103  2p  -3196.7103  3s   -646.7037  3p   -526.0926
       3d   -334.4404
   4-  1s -24262.0292  2s  -3559.8103  2p  -3196.7103  3s   -646.7037  3p   -526.0926
       3d   -334.4404
```

The ground state in LAK, on a 11×11×6 mesh, where the Fermi level is at 6.9158 eV. Its core levels, by atom, are:

```
       N       E                     dE             d eps       ncg     rms          rms(c)
DAV:  10     0.393143241829E+02   -0.67373E-06   -0.51950E-07  4060   0.904E-03
   1 F= 0.39314324E+02 E0= 0.39316110E+02  d E =-.357102E-02

the core state eigenenergies are
   1-  1s   -514.1523
   2-  1s   -514.1523
   3-  1s -24282.4813  2s  -3570.9351  2p  -3208.8473  3s   -651.0840  3p   -530.4502
       3d   -338.9633
   4-  1s -24282.4813  2s  -3570.9351  2p  -3208.8473  3s   -651.0840  3p   -530.4502
       3d   -338.9633
```

A level's depth is the Fermi level less its own energy:

| Site | Shell | Depth in r²SCAN (eV) | Depth in LAK (eV) |
| --- | --- | --- | --- |
| O1 | 1s | 520.600 | 521.068 |
| Pd1 | 3d | 341.058 | 345.879 |

Its holes are made in a supercell of 40 atoms, in which a hole's images lie at least 8.7 Å away. It has no gap, so the electron stays in the cell, at the Fermi level.

A hole in O1's 1s shell, on a 5×5×5 mesh. The settings with the hole are below, and then the last cycles without it and with it.

```
ENCUT = 450
LREAL = Auto
NBANDS = 178
ISMEAR = 0
SIGMA = 0.1
METAGGA = R2SCAN
ICORELEVEL = 2
CLNT = 1
CLN = 1
CLL = 0
CLZ = 1
NELECT = 321.0

       N       E                     dE             d eps       ncg     rms          rms(c)
DAV:   7    -0.602995070042E+03    0.96792E-04   -0.86223E-04  8570   0.172E-01    0.742E-02
DAV:   8    -0.602995049825E+03    0.20217E-04   -0.13979E-04  5880   0.440E-02
   1 F= -.60299505E+03 E0= -.60297700E+03  d E =-.360995E-01
the core state eigenenergies are
   1-  1s   -513.7897

       N       E                     dE             d eps       ncg     rms          rms(c)
DAV:  13    -0.728907051860E+03    0.48129E-04   -0.16468E-04  5960   0.554E-02    0.461E-02
DAV:  14    -0.728907048318E+03    0.35421E-05   -0.96368E-05  5040   0.299E-02
   1 F= -.72890705E+03 E0= -.72888750E+03  d E =-.390897E-01
```

VASP's list of core levels for the supercell without the hole has it at -513.7897 eV, and that run has its Fermi level at 6.9816 eV. So the hole adds (-728.888) − (-602.977) + (-513.790) − (6.982) = -646.682 eV to the level's depth.

A hole in Pd1's 3d shell, on a 5×5×5 mesh. The settings with the hole are below, and then the last cycles without it and with it.

```
ENCUT = 450
LREAL = Auto
NBANDS = 182
ISMEAR = 0
SIGMA = 0.1
NELECT = 329.0
METAGGA = R2SCAN
ICORELEVEL = 2
CLNT = 2
CLN = 3
CLL = 2
CLZ = 1

       N       E                     dE             d eps       ncg     rms          rms(c)
DAV:  10    -0.601540300921E+03    0.92808E-04   -0.76347E-04 23408   0.170E-01    0.589E-02
DAV:  11    -0.601540308915E+03   -0.79936E-05   -0.15251E-04 11786   0.822E-02
   1 F= -.60154031E+03 E0= -.60152232E+03  d E =-.359728E-01
the core state eigenenergies are
  21-  1s -24261.6631  2s  -3559.4598  2p  -3196.3572  3s   -646.3844  3p   -525.7733
       3d   -334.1187

       N       E                     dE             d eps       ncg     rms          rms(c)
DAV:  18    -0.984662363277E+03   -0.81401E-04   -0.71433E-04 15810   0.796E-02    0.769E-02
DAV:  19    -0.984662353916E+03    0.93608E-05   -0.26435E-04 11232   0.111E-01
   1 F= -.98466235E+03 E0= -.98463994E+03  d E =-.448220E-01
```

VASP's list of core levels for the supercell without the hole has it at -334.1187 eV, and that run has its Fermi level at 6.9179 eV. So the hole adds (-984.640) − (-601.522) + (-334.119) − (6.918) = -724.154 eV to the level's depth.

| Site | Depth (eV) | Hole taken from | What it adds (eV) | Sum (eV) |
| --- | --- | --- | --- | --- |
| O1 | 520.600 | O1 | -646.682 | -126.082 |
| Pd1 | 341.058 | Pd1 | -724.154 | -383.096 |

### Pd, a competing phase

Within 0.02 Å its space group is Fm-3m, and its cell of 1 atom has these vectors in Å, which fix x, y and z: a₁ = (0.0000, 1.9456, 1.9456); a₂ = (1.9456, 0.0000, 1.9456); a₃ = (1.9456, 1.9456, 0.0000). Each atom's number in VASP's tables for this cell (a supercell has its own), its site and its fractional coordinates are:

```
  1 Pd1   0.00000 0.00000 0.00000
```

| Site | Atoms in the cell | Neighbours (within 1.2 times either atom's nearest, as they are or scaled by covalent radii, with no atom but hydrogen between; a cation among anions lists only those) |
| --- | --- | --- |
| Pd1 | 1 | 12 Pd at 2.75 Å |

The ground state in r²SCAN, on a 15×15×15 mesh, where the Fermi level is at 8.2616 eV. Its core levels, by atom, are:

```
       N       E                     dE             d eps       ncg     rms          rms(c)
DAV:   8    -0.214715652499E+02   -0.19864E-06   -0.34054E-08  2920   0.279E-03
   1 F= -.21471565E+02 E0= -.21466599E+02  d E =-.993151E-02

the core state eigenenergies are
   1-  1s -24259.5294  2s  -3557.2830  2p  -3194.1863  3s   -644.1454  3p   -523.5343
       3d   -331.8838
```

The ground state in LAK, on a 15×15×15 mesh, where the Fermi level is at 8.6071 eV. Its core levels, by atom, are:

```
       N       E                     dE             d eps       ncg     rms          rms(c)
DAV:  10     0.259314478467E+02   -0.51700E-08   -0.10309E-08  2400   0.239E-03
   1 F= 0.25931448E+02 E0= 0.25936354E+02  d E =-.981135E-02

the core state eigenenergies are
   1-  1s -24279.7394  2s  -3568.1538  2p  -3206.0685  3s   -648.2761  3p   -527.6425
       3d   -336.1577
```

A level's depth is the Fermi level less its own energy:

| Site | Shell | Depth in r²SCAN (eV) | Depth in LAK (eV) |
| --- | --- | --- | --- |
| Pd1 | 3d | 340.145 | 344.765 |

Its holes are made in a supercell of 27 atoms, in which a hole's images lie at least 8.3 Å away. It has no gap, so the electron stays in the cell, at the Fermi level.

A hole in Pd1's 3d shell, on a 5×5×6 mesh. The settings with the hole are below, and then the last cycles without it and with it.

```
ENCUT = 450
LREAL = Auto
NBANDS = 152
ISMEAR = 0
SIGMA = 0.1
NELECT = 279.0
METAGGA = R2SCAN
ICORELEVEL = 2
CLNT = 1
CLN = 3
CLL = 2
CLZ = 1

       N       E                     dE             d eps       ncg     rms          rms(c)
DAV:  13    -0.618192042371E+03    0.21079E-04   -0.16961E-03 43848   0.208E-01    0.671E-02
DAV:  14    -0.618192049670E+03   -0.72982E-05   -0.19026E-04 23512   0.663E-02
   1 F= -.61819205E+03 E0= -.61804400E+03  d E =-.296094E+00
the core state eigenenergies are
   1-  1s -24258.1421  2s  -3555.9110  2p  -3192.8117  3s   -642.8060  3p   -522.1950
       3d   -330.5419

       N       E                     dE             d eps       ncg     rms          rms(c)
DAV:  14    -0.100246435249E+04   -0.45962E-04   -0.48776E-04 33832   0.818E-02    0.466E-02
DAV:  15    -0.100246435953E+04   -0.70394E-05   -0.10165E-05 12928   0.512E-02
   1 F= -.10024644E+04 E0= -.10023306E+04  d E =-.267523E+00
```

VASP's list of core levels for the supercell without the hole has it at -330.5419 eV, and that run has its Fermi level at 9.5795 eV. So the hole adds (-1002.331) − (-618.044) + (-330.542) − (9.580) = -724.408 eV to the level's depth.

| Site | Depth (eV) | Hole taken from | What it adds (eV) | Sum (eV) |
| --- | --- | --- | --- | --- |
| Pd1 | 340.145 | Pd1 | -724.408 | -384.263 |

### FeOF, a competing phase

Within 0.02 Å its space group is P42/m, and its cell of 12 atoms has these vectors in Å, which fix x, y and z: a₁ = (0.0000, 0.0000, 3.0565); a₂ = (6.5578, 0.0000, 0.0000); a₃ = (0.0000, 6.5578, 0.0000). Each atom's number in VASP's tables for this cell (a supercell has its own), its site and its fractional coordinates are:

(This output is printed above, under “Field gradients and hyperfine fields at the nuclei of Fe5Pd4O2F14, polymorph S2”.)

(This table is printed above, under “Field gradients and hyperfine fields at the nuclei of Fe5Pd4O2F14, polymorph S2”.)

The ground state in r²SCAN, on a 8×4×4 mesh, where the highest filled level is at 3.8602 and the lowest empty one at 4.7847 eV. Its core levels, by atom, are:

```
       N       E                     dE             d eps       ncg     rms          rms(c)
DAV:  21    -0.123013368229E+03    0.10563E-05   -0.15482E-06  6960   0.300E-02
   1 F= -.12301337E+03 E0= -.12301337E+03  d E =-.460038E-13  mag=    20.0000

the core state eigenenergies are
   1-  1s   -513.9739
   2-  1s   -513.9739
   3-  1s   -513.9739
   4-  1s   -513.9739
   5-  1s   -665.7801
   6-  1s   -665.7801
   7-  1s   -665.7801
   8-  1s   -665.7801
   9-  1s  -7043.7699  2s   -827.8303  2p   -707.4947
  10-  1s  -7043.7699  2s   -827.8303  2p   -707.4947
  11-  1s  -7043.7699  2s   -827.8303  2p   -707.4947
  12-  1s  -7043.7699  2s   -827.8303  2p   -707.4947
```

The ground state in LAK, on a 8×4×4 mesh, where the highest filled level is at 3.8865 and the lowest empty one at 5.2494 eV. Its core levels, by atom, are:

```
       N       E                     dE             d eps       ncg     rms          rms(c)
DAV:  24    -0.445149418918E+02    0.87928E-06   -0.82432E-07  6888   0.232E-02
   1 F= -.44514942E+02 E0= -.44514942E+02  d E =-.390383E-11  mag=    20.0000

the core state eigenenergies are
   1-  1s   -514.3469
   2-  1s   -514.3469
   3-  1s   -514.3469
   4-  1s   -514.3469
   5-  1s   -666.5946
   6-  1s   -666.5946
   7-  1s   -666.5946
   8-  1s   -666.5946
   9-  1s  -7053.8181  2s   -832.4219  2p   -712.6771
  10-  1s  -7053.8181  2s   -832.4219  2p   -712.6771
  11-  1s  -7053.8181  2s   -832.4219  2p   -712.6771
  12-  1s  -7053.8181  2s   -832.4219  2p   -712.6771
```

A level's depth is the highest filled level less its own energy:

| Site | Shell | Depth in r²SCAN (eV) | Depth in LAK (eV) |
| --- | --- | --- | --- |
| O1 | 1s | 517.834 | 518.233 |
| F1 | 1s | 669.640 | 670.481 |
| Fe1 | 2p | 711.355 | 716.564 |

Its holes are made in a supercell of 48 atoms, in which a hole's images lie at least 9.0 Å away. The electron leaves the cell, whose charge a uniform background cancels.

The charge's images are screened by the electrons' permittivity, which r²SCAN gives, for independent particles and at zero frequency, as:

```
  frequency dependent      REAL DIELECTRIC FUNCTION (independent particle, no local field effects) density-density
     E(ev)        X           Y           Z          XY          YZ          ZX
  --------------------------------------------------------------------------------------------------------------
    0.000000    4.526333    4.526333    5.611065   -0.001016    0.000000    0.000000
```

With it, Ewald's sum for a point charge in this supercell gives 0.530 eV, which the images have taken off the hole's energy and is added back.

A hole in O1's 1s shell, on a 3×3×3 mesh, with a net moment of 80 μB before it. The atom's own moment goes from 0.51 to 0.17 μB. The net moment is held, since making a hole flips no spin. The settings with the hole are below, and then the last cycles without it and with it.

```
ENCUT = 450
LREAL = Auto
NBANDS = 208
ISMEAR = 0
SIGMA = 0.03
ISPIN = 2
METAGGA = R2SCAN
ICORELEVEL = 2
CLNT = 1
CLN = 1
CLL = 0
CLZ = 1
NELECT = 336.0
NUPDOWN = 80

       N       E                     dE             d eps       ncg     rms          rms(c)
DAV:  18    -0.470190426477E+03   -0.16740E-03   -0.69876E-04 11750   0.196E-01    0.215E-01
DAV:  19    -0.470190404758E+03    0.21719E-04   -0.10269E-04  5680   0.465E-02
   1 F= -.47019040E+03 E0= -.47019040E+03  d E =-.249150E-23  mag=    79.9996
the core state eigenenergies are
   1-  1s   -515.8939

       N       E                     dE             d eps       ncg     rms          rms(c)
DAV:  14    -0.600299399245E+03   -0.35761E-04   -0.80548E-04  9720   0.239E-01    0.835E-02
DAV:  15    -0.600299395492E+03    0.37527E-05   -0.12161E-04  6350   0.858E-02
   1 F= -.60029940E+03 E0= -.60029940E+03  d E =-.130335E-15  mag=    80.0000
```

VASP's list of core levels for the supercell without the hole has it at -515.8939 eV. So the hole adds (-600.299) − (-470.190) + (-515.894) + 0.530 = -645.473 eV to the level's depth.

A hole in F1's 1s shell, on a 3×3×3 mesh, with a net moment of 80 μB before it. The net moment is held, since making a hole flips no spin. The settings with the hole are below, and then the last cycles without it and with it.

```
ENCUT = 450
LREAL = Auto
NBANDS = 208
ISMEAR = 0
SIGMA = 0.03
ISPIN = 2
METAGGA = R2SCAN
ICORELEVEL = 2
CLNT = 2
CLN = 1
CLL = 0
CLZ = 1
NELECT = 336.0
NUPDOWN = 80

       N       E                     dE             d eps       ncg     rms          rms(c)
DAV:  18    -0.470172383383E+03   -0.12061E-03   -0.61212E-04 11630   0.224E-01    0.160E-01
DAV:  19    -0.470172371001E+03    0.12381E-04   -0.10013E-04  5720   0.816E-02
   1 F= -.47017237E+03 E0= -.47017237E+03  d E =-.337713E-20  mag=    80.0017
the core state eigenenergies are
  17-  1s   -667.7587

       N       E                     dE             d eps       ncg     rms          rms(c)
DAV:  12    -0.648801153612E+03   -0.12213E-04   -0.11873E-03 12170   0.132E-01    0.142E-01
DAV:  13    -0.648801186874E+03   -0.33261E-04   -0.12087E-04  5880   0.583E-02
   1 F= -.64880119E+03 E0= -.64880119E+03  d E =-.577890E-26  mag=    80.0000
```

VASP's list of core levels for the supercell without the hole has it at -667.7587 eV. So the hole adds (-648.801) − (-470.172) + (-667.759) + 0.530 = -845.858 eV to the level's depth.

A hole in Fe1's 2p shell, on a 3×3×3 mesh, with a net moment of 80 μB before it. The atom's own moment goes from 3.92 to 2.95 μB. The net moment is held, since making a hole flips no spin. The hole pulls an empty level down to the valence top or below it, and the gap, which is negative if an empty level of one spin lies under a filled one of the other, goes from 0.86 to -0.84 eV. Electrons flow into that level, and the charge may spread. The settings with the hole are below, and then the last cycles without it and with it.

```
ENCUT = 450
LREAL = Auto
NBANDS = 244
ISMEAR = 0
SIGMA = 0.1
ISPIN = 2
NELECT = 344.0
METAGGA = R2SCAN
ICORELEVEL = 2
CLNT = 3
CLN = 2
CLL = 1
CLZ = 1
NUPDOWN = 80

       N       E                     dE             d eps       ncg     rms          rms(c)
DAV:   4    -0.471523406880E+03   -0.26772E-05   -0.28624E-05  6912   0.612E-02    0.979E-03
DAV:   5    -0.471523406684E+03    0.19628E-06   -0.15195E-05  6928   0.500E-02
   1 F= -.47152341E+03 E0= -.47152341E+03  d E =-.828348E-10  mag=    80.0000
the core state eigenenergies are
  33-  1s  -7045.2493  2s   -829.3938  2p   -709.0471

       N       E                     dE             d eps       ncg     rms          rms(c)
DAV:  22    -0.915808133296E+03   -0.11046E-03   -0.22671E-04  6696   0.169E-01    0.162E-01
DAV:  23    -0.915808156900E+03   -0.23604E-04   -0.16785E-04  6384   0.112E-01
   1 F= -.91580816E+03 E0= -.91579096E+03  d E =-.343861E-01  mag=    80.0000
```

VASP's list of core levels for the supercell without the hole has it at -709.0471 eV. So the hole adds (-915.791) − (-471.523) + (-709.047) + 0.530 = -1152.785 eV to the level's depth.

| Site | Depth (eV) | Hole taken from | What it adds (eV) | Sum (eV) |
| --- | --- | --- | --- | --- |
| O1 | 517.834 | O1 | -645.473 | -127.639 |
| F1 | 669.640 | F1 | -845.858 | -176.217 |
| Fe1 | 711.355 | Fe1 | -1152.785 | -441.430 |

### Shifts

The mean of F's sums in FeF3, weighted by atoms, is -177.101 eV. So F1's line lies at -176.882 − (-177.101) = +0.22 eV from it. The column without the hole is the same difference of the depths alone, and the error bar is how much that changes in LAK.

| Element | Reference | Mean of its sums (eV) |
| --- | --- | --- |
| F | FeF3 | -177.101 |
| Pd | PdO | -383.096 |

| Line | Phase | Site | Atoms | Reference | Shift (eV) | That shell's level, without the hole (eV) | Own hole |
| --- | --- | --- | --- | --- | --- | --- | --- |
| F 1s | S2 | F1 | 2 | FeF3 | +0.22 ± 0.56 | +1.78 | no |
| F 1s | S2 | F2 | 2 | FeF3 | +0.19 ± 0.55 | +1.75 | no |
| F 1s | S2 | F3 | 2 | FeF3 | +0.22 ± 0.56 | +1.78 | no |
| F 1s | S2 | F4 | 2 | FeF3 | +0.24 ± 0.52 | +1.79 | no |
| F 1s | S2 | F5 | 2 | FeF3 | +0.20 ± 0.55 | +1.75 | no |
| F 1s | S2 | F6 | 2 | FeF3 | +0.24 ± 0.52 | +1.80 | no |
| F 1s | S2 | F7 | 2 | FeF3 | +0.41 ± 0.53 | +1.97 | no |
| F 1s | S2 | F8 | 2 | FeF3 | +0.45 ± 0.52 | +2.01 | no |
| F 1s | S2 | F9 | 2 | FeF3 | +0.22 ± 0.55 | +1.77 | no |
| F 1s | S2 | F10 | 2 | FeF3 | +0.41 ± 0.53 | +1.97 | no |
| F 1s | S2 | F11 | 2 | FeF3 | +0.54 ± 0.35 | +2.10 | no |
| F 1s | S2 | F12 | 2 | FeF3 | +0.45 ± 0.51 | +2.01 | no |
| F 1s | S2 | F13 | 2 | FeF3 | +0.22 ± 0.55 | +1.77 | no |
| F 1s | S2 | F14 | 2 | FeF3 | +0.54 ± 0.35 | +2.10 | yes |
| F 1s | FeOF | F1 | 4 | FeF3 | +0.88 ± 0.11 | +1.31 | yes |
| Pd 3d | S2 | Pd1 | 2 | PdO | -0.43 ± 0.08 | -0.46 | yes |
| Pd 3d | S2 | Pd2 | 2 | PdO | -0.55 ± 0.06 | -0.58 | no |
| Pd 3d | S2 | Pd3 | 2 | PdO | -0.83 ± 0.07 | -0.86 | no |
| Pd 3d | S2 | Pd4 | 2 | PdO | -0.49 ± 0.02 | -0.21 | yes |
| Pd 3d | Pd | Pd1 | 1 | PdO | -1.17 ± 0.20 | -0.91 | yes |

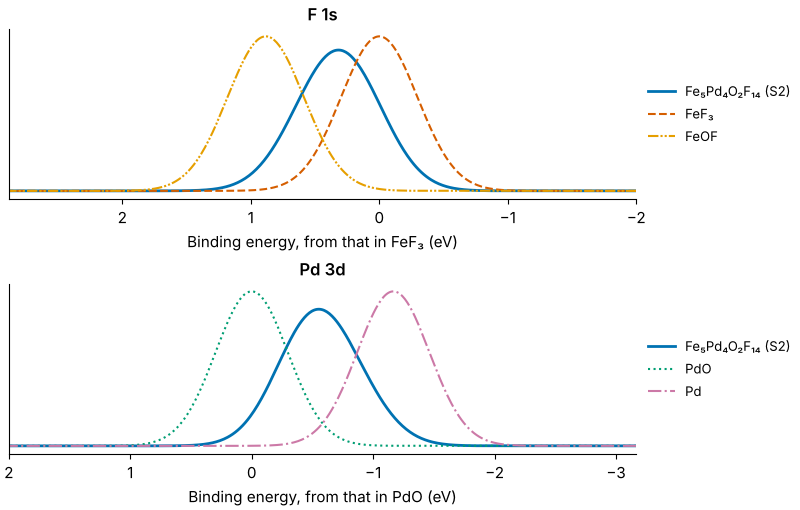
The core-level photoemission lines of Fe5Pd4O2F14 (S2) and of its competing phases, with a core hole, in r²SCAN. Each crystal's energies are counted from its own valence top, or Fermi level if it has no gap, so unless both are metals, an offset between two crystals' lines includes the difference between those zeros. Each panel's zero is the mean line of the phase that its axis names. Lines are drawn 0.7 eV wide, without spin–orbit partners or satellites.


Each is the whole time from the start to the converged result. Like runs can differ several times over from one machine to another.

```
```

## Valence photoemission of Fe5Pd4O2F14, polymorph S2

An X-ray ejects a valence electron from close to a nucleus, where its orbital is much as in the free atom. So the spectrum is the density of filled states, with each element's s, p, d and f parts weighted by that atomic shell's cross-section: I(E) = Σ (σ/s) × D(E), with s the share that is explained below. The weights fall at different rates as the photons harden, so two photon energies tell the orbitals apart.

The states are from r²SCAN, at a cutoff of 500 eV, on the structure that r²SCAN+rVV10 relaxed, and are repeated in LAK, a meta-GGA of another design, for an error bar. Their energies are Kohn–Sham levels, which put localised bands at too small a binding energy. Spin–orbit splitting, satellites, lifetimes and the angle of emission are left out. Spectra are broadened to 0.6 eV at half height.

A cross-section is for a whole electron, while D(E) counts only the part of each state that lies inside the atoms' spheres. So each cross-section is divided by the share of the free atom's orbital that lies inside the same sphere. That is rough where the share is small, as for a cation's empty outer shells.

Nothing bound by more than 34 eV is shown.

Polymorph S2 has the space group P-1 and 50 atoms in its cell. Taken as metals: Fe5Pd4O2F14, PdO, Pd.

Spins in S2 are parallel (ferromagnetic), as relaxed, which need not be the lowest order; in FeF3 are parallel (ferromagnetic), as relaxed, which need not be the lowest order; in FeOF are parallel (ferromagnetic), as relaxed, which need not be the lowest order. No phase here has a Hubbard U.

For reference, FeF3, PdO, Pd and FeOF are relaxed in the same way and put through the same calculation. They made up the lowest mixture of competing phases at 0 K in the learned potential of the structure search. DFT may favour another mixture, so a sample that split could hold other phases, with other spectra.

The cross-sections are calculated for free atoms in their ground configurations, in the Hartree–Fock–Slater model, without relativity. For each electron of a shell l they are σ = (4π²αω/3)[l R(l − 1)² + (l + 1) R(l + 1)²]/(2l + 1), with R the radial dipole integral to the continuum. Each orbital is given the cross-section of the element's outermost shell of that kind. Where the filled s or p shell beneath is in the valence too, states within 6 eV of that deep band's peak are given the deep shell's cross-section instead. A d or f part with no such shell in the valence is mostly the neighbours' tails, and gets no weight.

| Shell | Level in the free atom (eV) | Barns per electron at 1.5 keV | Barns per electron at 6 keV | Radius set for the sphere (Å) | Share inside it |
| --- | --- | --- | --- | --- | --- |
| O 2s | -29.2 | 934 | 18.3 | 0.85 | 0.85 |
| O 2p | -14.2 | 63.5 | 0.31 | 0.85 | 0.778 |
| F 2s | -35.9 | 1400 | 29.8 | 0.85 | 0.908 |
| F 2p | -17.0 | 126 | 0.679 | 0.85 | 0.846 |
| Fe 4s | -7.4 | 330 | 16.4 | 1.32 | 0.387 |
| Fe 4p | -3.6 | 87.4 | 1.55 | 1.32 | 0.124 |
| Fe 3d | -13.1 | 379 | 1.48 | 1.32 | 0.974 |
| Pd 5s | -5.5 | 189 | 12.7 | 1.39 | 0.24 |
| Pd 5p | -3.1 | 56.7 | 2.26 | 1.39 | 0.0542 |
| Pd 4d | -8.0 | 1670 | 18.5 | 1.39 | 0.926 |

### Fe5Pd4O2F14, polymorph S2

In r²SCAN, on a 8×8×2 mesh, the Fermi level is at 2.8233 eV. The settings and the last cycles are below, and then, as a sample of VASP's projections, those of the highest filled band of spin up at the first k-point. The atoms are 4 O, 28 F, 10 Fe, 8 Pd, in that order.

```
ENCUT = 500
ISMEAR = 0
SIGMA = 0.1
ISPIN = 2
METAGGA = R2SCAN
LORBIT = 1
RWIGS = 0.85 0.85 1.32 1.39

       N       E                     dE             d eps       ncg     rms          rms(c)
DAV:  38    -0.535780585840E+03   -0.10862E-03   -0.18199E-04 78705   0.197E-01    0.538E-02
DAV:  39    -0.535780617818E+03   -0.31977E-04   -0.10741E-04 65145   0.120E-01
   1 F= -.53578062E+03 E0= -.53574793E+03  d E =-.653780E-01  mag=    47.9027

band   284 # energy    2.75568085 # occ.  0.83067290
ion      s     py     pz     px    dxy    dyz    dz2    dxz  x2-y2  fy3x2   fxyz   fyz2    fz3   fxz2   fzx2    fx3    tot
    1  0.000  0.000  0.000  0.000  0.000  0.000  0.000  0.000  0.000  0.000  0.000  0.000  0.000  0.000  0.000  0.000  0.000
    2  0.000  0.000  0.000  0.000  0.000  0.000  0.000  0.000  0.000  0.000  0.000  0.000  0.000  0.000  0.000  0.000  0.000
    3  0.000  0.000  0.000  0.000  0.000  0.000  0.000  0.000  0.000  0.000  0.000  0.000  0.000  0.000  0.000  0.000  0.000
    4  0.000  0.000  0.000  0.000  0.000  0.000  0.000  0.000  0.000  0.000  0.000  0.000  0.000  0.000  0.000  0.000  0.000
    5  0.000  0.000  0.000  0.000  0.000  0.000  0.000  0.000  0.000  0.000  0.000  0.000  0.000  0.000  0.000  0.000  0.000
    6  0.000  0.000  0.000  0.000  0.000  0.000  0.000  0.000  0.000  0.000  0.000  0.000  0.000  0.000  0.000  0.000  0.000
    7  0.000  0.000  0.000  0.000  0.000  0.000  0.000  0.000  0.000  0.000  0.000  0.000  0.000  0.000  0.000  0.000  0.000
    8  0.000  0.000  0.000  0.000  0.000  0.000  0.000  0.000  0.000  0.000  0.000  0.000  0.000  0.000  0.000  0.000  0.000
    9  0.000  0.000  0.000  0.000  0.000  0.000  0.000  0.000  0.000  0.000  0.000  0.000  0.000  0.000  0.000  0.000  0.000
   10  0.000  0.000  0.000  0.000  0.000  0.000  0.000  0.000  0.000  0.000  0.000  0.000  0.000  0.000  0.000  0.000  0.000
   11  0.000  0.000  0.000  0.000  0.000  0.000  0.000  0.000  0.000  0.000  0.000  0.000  0.000  0.000  0.000  0.000  0.000
   12  0.000  0.000  0.000  0.000  0.000  0.000  0.000  0.000  0.000  0.000  0.000  0.000  0.000  0.000  0.000  0.000  0.000
   13  0.000  0.000  0.000  0.000  0.000  0.000  0.000  0.000  0.000  0.000  0.000  0.000  0.000  0.000  0.000  0.000  0.000
   14  0.000  0.000  0.000  0.000  0.000  0.000  0.000  0.000  0.000  0.000  0.000  0.000  0.000  0.000  0.000  0.000  0.000
   15  0.000  0.000  0.000  0.000  0.000  0.000  0.000  0.000  0.000  0.000  0.000  0.000  0.000  0.000  0.000  0.000  0.000
   16  0.000  0.000  0.000  0.000  0.000  0.000  0.000  0.000  0.000  0.000  0.000  0.000  0.000  0.000  0.000  0.000  0.000
   17  0.000  0.000  0.000  0.000  0.000  0.000  0.000  0.000  0.000  0.000  0.000  0.000  0.000  0.000  0.000  0.000  0.000
   18  0.000  0.000  0.000  0.000  0.000  0.000  0.000  0.000  0.000  0.000  0.000  0.000  0.000  0.000  0.000  0.000  0.000
   19  0.000  0.000  0.000  0.000  0.000  0.000  0.000  0.000  0.000  0.000  0.000  0.000  0.000  0.000  0.000  0.000  0.000
   20  0.000  0.000  0.000  0.000  0.000  0.000  0.000  0.000  0.000  0.000  0.000  0.000  0.000  0.000  0.000  0.000  0.000
   21  0.000  0.000  0.000  0.000  0.000  0.000  0.000  0.000  0.000  0.000  0.000  0.000  0.000  0.000  0.000  0.000  0.000
   22  0.000  0.000  0.000  0.000  0.000  0.000  0.000  0.000  0.000  0.000  0.000  0.000  0.000  0.000  0.000  0.000  0.000
   23  0.000  0.000  0.000  0.000  0.000  0.000  0.000  0.000  0.000  0.000  0.000  0.000  0.000  0.000  0.000  0.000  0.000
   24  0.000  0.000  0.000  0.000  0.000  0.000  0.000  0.000  0.000  0.000  0.000  0.000  0.000  0.000  0.000  0.000  0.000
   25  0.000  0.000  0.000  0.000  0.000  0.000  0.000  0.000  0.000  0.000  0.000  0.000  0.000  0.000  0.000  0.000  0.000
   26  0.000  0.000  0.000  0.000  0.000  0.000  0.000  0.000  0.000  0.000  0.000  0.000  0.000  0.000  0.000  0.000  0.000
   27  0.000  0.000  0.000  0.000  0.000  0.000  0.000  0.000  0.000  0.000  0.000  0.000  0.000  0.000  0.000  0.000  0.000
   28  0.000  0.000  0.000  0.000  0.000  0.000  0.000  0.000  0.000  0.000  0.000  0.000  0.000  0.000  0.000  0.000  0.000
   29  0.000  0.000  0.000  0.000  0.000  0.000  0.000  0.000  0.000  0.000  0.000  0.000  0.000  0.000  0.000  0.000  0.000
   30  0.000  0.000  0.000  0.000  0.000  0.000  0.000  0.000  0.000  0.000  0.000  0.000  0.000  0.000  0.000  0.000  0.000
   31  0.000  0.000  0.000  0.000  0.000  0.000  0.000  0.000  0.000  0.000  0.000  0.000  0.000  0.000  0.000  0.000  0.000
   32  0.000  0.000  0.000  0.000  0.000  0.000  0.000  0.000  0.000  0.000  0.000  0.000  0.000  0.000  0.000  0.000  0.000
   33  0.000  0.000  0.000  0.000  0.000  0.000  0.000  0.000  0.000  0.000  0.000  0.000  0.000  0.000  0.000  0.000  0.000
   34  0.000  0.000  0.000  0.000  0.000  0.000  0.000  0.000  0.000  0.000  0.000  0.000  0.000  0.000  0.000  0.000  0.000
   35  0.000  0.000  0.000  0.000  0.000  0.000  0.000  0.000  0.000  0.000  0.000  0.000  0.000  0.000  0.000  0.000  0.000
   36  0.000  0.000  0.000  0.000  0.000  0.000  0.000  0.000  0.000  0.000  0.000  0.000  0.000  0.000  0.000  0.000  0.000
   37  0.000  0.000  0.000  0.000  0.000  0.000  0.000  0.000  0.000  0.000  0.000  0.000  0.000  0.000  0.000  0.000  0.000
   38  0.000  0.000  0.000  0.000  0.000  0.000  0.000  0.000  0.000  0.000  0.000  0.000  0.000  0.000  0.000  0.000  0.000
   39  0.000  0.000  0.000  0.000  0.000  0.000  0.000  0.000  0.000  0.000  0.000  0.000  0.000  0.000  0.000  0.000  0.000
   40  0.000  0.000  0.000  0.000  0.000  0.000  0.000  0.000  0.000  0.000  0.000  0.000  0.000  0.000  0.000  0.000  0.000
   41  0.000  0.000  0.000  0.000  0.000  0.000  0.000  0.000  0.000  0.000  0.000  0.000  0.000  0.000  0.000  0.000  0.000
   42  0.000  0.000  0.000  0.000  0.000  0.000  0.000  0.000  0.000  0.000  0.000  0.000  0.000  0.000  0.000  0.000  0.000
   43  0.000  0.000  0.000  0.000  0.000  0.000  0.000  0.002  0.088  0.000  0.000  0.000  0.000  0.000  0.000  0.000  0.090
   44  0.000  0.000  0.000  0.000  0.085  0.004  0.000  0.003  0.057  0.000  0.000  0.000  0.000  0.000  0.000  0.000  0.149
   45  0.000  0.000  0.000  0.000  0.079  0.003  0.000  0.003  0.053  0.000  0.000  0.000  0.000  0.000  0.000  0.000  0.138
   46  0.000  0.000  0.000  0.000  0.000  0.000  0.000  0.002  0.094  0.000  0.000  0.000  0.000  0.000  0.000  0.000  0.097
   47  0.000  0.000  0.000  0.000  0.061  0.006  0.000  0.000  0.112  0.000  0.000  0.000  0.000  0.000  0.000  0.000  0.181
   48  0.000  0.000  0.000  0.000  0.004  0.000  0.000  0.000  0.059  0.000  0.000  0.000  0.000  0.000  0.000  0.000  0.063
   49  0.000  0.000  0.000  0.000  0.067  0.007  0.000  0.000  0.121  0.000  0.000  0.000  0.000  0.000  0.000  0.000  0.195
   50  0.000  0.000  0.000  0.000  0.004  0.000  0.000  0.000  0.055  0.000  0.000  0.000  0.000  0.000  0.000  0.000  0.059
tot    0.000  0.000  0.000  0.000  0.299  0.021  0.000  0.011  0.640  0.000  0.000  0.000  0.000  0.000  0.000  0.000  0.972
```

In LAK, on a 8×8×2 mesh, the Fermi level is at 3.1915 eV. The settings and the last cycles are below, and then, as a sample of VASP's projections, those of the highest filled band of spin up at the first k-point. The atoms are 4 O, 28 F, 10 Fe, 8 Pd, in that order.

```
ENCUT = 500
ISMEAR = 0
SIGMA = 0.1
ISPIN = 2
METAGGA = LAK
LORBIT = 1
RWIGS = 0.85 0.85 1.32 1.39

       N       E                     dE             d eps       ncg     rms          rms(c)
DAV:  35     0.599157029267E+02   -0.58793E-04   -0.32822E-04 72240   0.343E-01    0.105E-01
DAV:  36     0.599156873597E+02   -0.15567E-04   -0.43932E-05 60015   0.163E-01
   1 F= 0.59915687E+02 E0= 0.59947342E+02  d E =-.633098E-01  mag=    47.9112

band   284 # energy    3.03941301 # occ.  0.98424236
ion      s     py     pz     px    dxy    dyz    dz2    dxz  x2-y2  fy3x2   fxyz   fyz2    fz3   fxz2   fzx2    fx3    tot
    1  0.000  0.000  0.000  0.000  0.000  0.000  0.000  0.000  0.000  0.000  0.000  0.000  0.000  0.000  0.000  0.000  0.000
    2  0.000  0.000  0.000  0.000  0.000  0.000  0.000  0.000  0.000  0.000  0.000  0.000  0.000  0.000  0.000  0.000  0.000
    3  0.000  0.000  0.000  0.000  0.000  0.000  0.000  0.000  0.000  0.000  0.000  0.000  0.000  0.000  0.000  0.000  0.000
    4  0.000  0.000  0.000  0.000  0.000  0.000  0.000  0.000  0.000  0.000  0.000  0.000  0.000  0.000  0.000  0.000  0.000
    5  0.000  0.000  0.000  0.000  0.000  0.000  0.000  0.000  0.000  0.000  0.000  0.000  0.000  0.000  0.000  0.000  0.000
    6  0.000  0.000  0.000  0.000  0.000  0.000  0.000  0.000  0.000  0.000  0.000  0.000  0.000  0.000  0.000  0.000  0.000
    7  0.000  0.000  0.000  0.000  0.000  0.000  0.000  0.000  0.000  0.000  0.000  0.000  0.000  0.000  0.000  0.000  0.000
    8  0.000  0.000  0.000  0.000  0.000  0.000  0.000  0.000  0.000  0.000  0.000  0.000  0.000  0.000  0.000  0.000  0.000
    9  0.000  0.000  0.000  0.000  0.000  0.000  0.000  0.000  0.000  0.000  0.000  0.000  0.000  0.000  0.000  0.000  0.000
   10  0.000  0.000  0.000  0.000  0.000  0.000  0.000  0.000  0.000  0.000  0.000  0.000  0.000  0.000  0.000  0.000  0.000
   11  0.000  0.000  0.000  0.000  0.000  0.000  0.000  0.000  0.000  0.000  0.000  0.000  0.000  0.000  0.000  0.000  0.000
   12  0.000  0.000  0.000  0.000  0.000  0.000  0.000  0.000  0.000  0.000  0.000  0.000  0.000  0.000  0.000  0.000  0.000
   13  0.000  0.000  0.000  0.000  0.000  0.000  0.000  0.000  0.000  0.000  0.000  0.000  0.000  0.000  0.000  0.000  0.000
   14  0.000  0.000  0.000  0.000  0.000  0.000  0.000  0.000  0.000  0.000  0.000  0.000  0.000  0.000  0.000  0.000  0.000
   15  0.000  0.000  0.000  0.000  0.000  0.000  0.000  0.000  0.000  0.000  0.000  0.000  0.000  0.000  0.000  0.000  0.000
   16  0.000  0.000  0.000  0.000  0.000  0.000  0.000  0.000  0.000  0.000  0.000  0.000  0.000  0.000  0.000  0.000  0.000
   17  0.000  0.000  0.000  0.000  0.000  0.000  0.000  0.000  0.000  0.000  0.000  0.000  0.000  0.000  0.000  0.000  0.000
   18  0.000  0.000  0.000  0.000  0.000  0.000  0.000  0.000  0.000  0.000  0.000  0.000  0.000  0.000  0.000  0.000  0.000
   19  0.000  0.000  0.000  0.000  0.000  0.000  0.000  0.000  0.000  0.000  0.000  0.000  0.000  0.000  0.000  0.000  0.000
   20  0.000  0.000  0.000  0.000  0.000  0.000  0.000  0.000  0.000  0.000  0.000  0.000  0.000  0.000  0.000  0.000  0.000
   21  0.000  0.000  0.000  0.000  0.000  0.000  0.000  0.000  0.000  0.000  0.000  0.000  0.000  0.000  0.000  0.000  0.000
   22  0.000  0.000  0.000  0.000  0.000  0.000  0.000  0.000  0.000  0.000  0.000  0.000  0.000  0.000  0.000  0.000  0.000
   23  0.000  0.000  0.000  0.000  0.000  0.000  0.000  0.000  0.000  0.000  0.000  0.000  0.000  0.000  0.000  0.000  0.000
   24  0.000  0.000  0.000  0.000  0.000  0.000  0.000  0.000  0.000  0.000  0.000  0.000  0.000  0.000  0.000  0.000  0.000
   25  0.000  0.000  0.000  0.000  0.000  0.000  0.000  0.000  0.000  0.000  0.000  0.000  0.000  0.000  0.000  0.000  0.000
   26  0.000  0.000  0.000  0.000  0.000  0.000  0.000  0.000  0.000  0.000  0.000  0.000  0.000  0.000  0.000  0.000  0.000
   27  0.000  0.000  0.000  0.000  0.000  0.000  0.000  0.000  0.000  0.000  0.000  0.000  0.000  0.000  0.000  0.000  0.000
   28  0.000  0.000  0.000  0.000  0.000  0.000  0.000  0.000  0.000  0.000  0.000  0.000  0.000  0.000  0.000  0.000  0.000
   29  0.000  0.000  0.000  0.000  0.000  0.000  0.000  0.000  0.000  0.000  0.000  0.000  0.000  0.000  0.000  0.000  0.000
   30  0.000  0.000  0.000  0.000  0.000  0.000  0.000  0.000  0.000  0.000  0.000  0.000  0.000  0.000  0.000  0.000  0.000
   31  0.000  0.000  0.000  0.000  0.000  0.000  0.000  0.000  0.000  0.000  0.000  0.000  0.000  0.000  0.000  0.000  0.000
   32  0.000  0.000  0.000  0.000  0.000  0.000  0.000  0.000  0.000  0.000  0.000  0.000  0.000  0.000  0.000  0.000  0.000
   33  0.000  0.000  0.000  0.000  0.000  0.000  0.000  0.000  0.000  0.000  0.000  0.000  0.000  0.000  0.000  0.000  0.000
   34  0.000  0.000  0.000  0.000  0.000  0.000  0.000  0.000  0.000  0.000  0.000  0.000  0.000  0.000  0.000  0.000  0.000
   35  0.000  0.000  0.000  0.000  0.000  0.000  0.000  0.000  0.000  0.000  0.000  0.000  0.000  0.000  0.000  0.000  0.000
   36  0.000  0.000  0.000  0.000  0.000  0.000  0.000  0.000  0.000  0.000  0.000  0.000  0.000  0.000  0.000  0.000  0.000
   37  0.000  0.000  0.000  0.000  0.000  0.000  0.000  0.000  0.000  0.000  0.000  0.000  0.000  0.000  0.000  0.000  0.000
   38  0.000  0.000  0.000  0.000  0.000  0.000  0.000  0.000  0.000  0.000  0.000  0.000  0.000  0.000  0.000  0.000  0.000
   39  0.000  0.000  0.000  0.000  0.000  0.000  0.000  0.000  0.000  0.000  0.000  0.000  0.000  0.000  0.000  0.000  0.000
   40  0.000  0.000  0.000  0.000  0.000  0.000  0.000  0.000  0.000  0.000  0.000  0.000  0.000  0.000  0.000  0.000  0.000
   41  0.000  0.000  0.000  0.000  0.000  0.000  0.000  0.000  0.000  0.000  0.000  0.000  0.000  0.000  0.000  0.000  0.000
   42  0.000  0.000  0.000  0.000  0.000  0.000  0.000  0.000  0.000  0.000  0.000  0.000  0.000  0.000  0.000  0.000  0.000
   43  0.000  0.000  0.000  0.000  0.000  0.000  0.000  0.001  0.026  0.000  0.000  0.000  0.000  0.000  0.000  0.000  0.027
   44  0.000  0.000  0.000  0.000  0.147  0.005  0.000  0.006  0.085  0.000  0.000  0.000  0.000  0.000  0.000  0.000  0.242
   45  0.000  0.000  0.000  0.000  0.022  0.001  0.000  0.001  0.013  0.000  0.000  0.000  0.000  0.000  0.000  0.000  0.037
   46  0.000  0.000  0.000  0.000  0.000  0.001  0.000  0.004  0.169  0.000  0.000  0.000  0.000  0.000  0.000  0.000  0.174
   47  0.000  0.000  0.000  0.000  0.015  0.002  0.000  0.000  0.033  0.000  0.000  0.000  0.000  0.000  0.000  0.000  0.051
   48  0.000  0.000  0.000  0.000  0.008  0.000  0.000  0.000  0.085  0.000  0.000  0.000  0.000  0.000  0.000  0.000  0.093
   49  0.000  0.000  0.000  0.000  0.102  0.012  0.000  0.001  0.217  0.000  0.000  0.000  0.000  0.000  0.000  0.000  0.332
   50  0.000  0.000  0.000  0.000  0.001  0.000  0.000  0.000  0.013  0.000  0.000  0.000  0.000  0.000  0.000  0.000  0.014
tot    0.000  0.000  0.000  0.000  0.296  0.021  0.000  0.012  0.642  0.000  0.000  0.000  0.000  0.000  0.000  0.000  0.972
```

The filled states of r²SCAN, per eV and atom, summed from VASP's projections with a Gaussian of standard deviation 0.15 eV, and the two spectra in barns per eV and atom, are below. Rows with next to no filled states are left out.

| Binding energy (eV) | O s | O p | F s | F p | Fe s | Fe p | Fe d | Fe f | Pd s | Pd p | Pd d | At 1.5 keV | At 6 keV |
| --- | --- | --- | --- | --- | --- | --- | --- | --- | --- | --- | --- | --- | --- |
| -0.4 | 0.000 | 0.000 | 0.000 | 0.000 | 0.000 | 0.000 | 0.001 | 0.000 | 0.000 | 0.000 | 0.000 | 13 | 0.131 |
| -0.2 | 0.000 | 0.001 | 0.000 | 0.001 | 0.000 | 0.000 | 0.017 | 0.000 | 0.000 | 0.000 | 0.008 | 47.1 | 0.497 |
| 0.0 | 0.000 | 0.003 | 0.000 | 0.003 | 0.000 | 0.000 | 0.050 | 0.000 | 0.001 | 0.001 | 0.045 | 110 | 1.21 |
| 0.2 | 0.000 | 0.006 | 0.000 | 0.003 | 0.000 | 0.000 | 0.045 | 0.000 | 0.002 | 0.003 | 0.101 | 176 | 1.99 |
| 0.4 | 0.000 | 0.005 | 0.000 | 0.002 | 0.000 | 0.000 | 0.017 | 0.000 | 0.002 | 0.003 | 0.122 | 212 | 2.46 |
| 0.6 | 0.000 | 0.004 | 0.000 | 0.002 | 0.000 | 0.000 | 0.007 | 0.000 | 0.002 | 0.003 | 0.111 | 229 | 2.69 |
| 0.8 | 0.000 | 0.006 | 0.000 | 0.002 | 0.000 | 0.000 | 0.004 | 0.000 | 0.002 | 0.003 | 0.120 | 284 | 3.37 |
| 1.0 | 0.000 | 0.016 | 0.000 | 0.005 | 0.000 | 0.001 | 0.007 | 0.000 | 0.005 | 0.005 | 0.193 | 427 | 5.08 |
| 1.2 | 0.000 | 0.027 | 0.000 | 0.011 | 0.000 | 0.001 | 0.014 | 0.000 | 0.009 | 0.006 | 0.345 | 649 | 7.66 |
| 1.4 | 0.000 | 0.029 | 0.000 | 0.019 | 0.001 | 0.001 | 0.019 | 0.000 | 0.011 | 0.006 | 0.511 | 856 | 10 |
| 1.6 | 0.000 | 0.025 | 0.000 | 0.032 | 0.000 | 0.001 | 0.031 | 0.000 | 0.012 | 0.006 | 0.546 | 945 | 11 |
| 1.8 | 0.000 | 0.024 | 0.000 | 0.053 | 0.000 | 0.001 | 0.053 | 0.000 | 0.011 | 0.006 | 0.507 | 890 | 10.3 |
| 2.0 | 0.000 | 0.018 | 0.000 | 0.069 | 0.001 | 0.002 | 0.066 | 0.000 | 0.008 | 0.005 | 0.375 | 741 | 8.49 |
| 2.2 | 0.000 | 0.011 | 0.001 | 0.082 | 0.001 | 0.002 | 0.079 | 0.000 | 0.005 | 0.004 | 0.256 | 613 | 6.94 |
| 2.4 | 0.000 | 0.010 | 0.001 | 0.085 | 0.001 | 0.002 | 0.082 | 0.000 | 0.004 | 0.004 | 0.273 | 580 | 6.52 |
| 2.6 | 0.000 | 0.012 | 0.001 | 0.091 | 0.001 | 0.002 | 0.081 | 0.001 | 0.005 | 0.006 | 0.330 | 588 | 6.61 |
| 2.8 | 0.000 | 0.011 | 0.001 | 0.091 | 0.001 | 0.003 | 0.087 | 0.001 | 0.004 | 0.006 | 0.274 | 558 | 6.26 |
| 3.0 | 0.000 | 0.011 | 0.001 | 0.086 | 0.001 | 0.003 | 0.094 | 0.001 | 0.004 | 0.005 | 0.239 | 498 | 5.55 |
| 3.2 | 0.000 | 0.013 | 0.001 | 0.096 | 0.001 | 0.003 | 0.110 | 0.001 | 0.004 | 0.005 | 0.203 | 435 | 4.79 |
| 3.4 | 0.000 | 0.015 | 0.001 | 0.114 | 0.001 | 0.003 | 0.124 | 0.001 | 0.004 | 0.004 | 0.157 | 383 | 4.11 |
| 3.6 | 0.000 | 0.015 | 0.001 | 0.171 | 0.001 | 0.003 | 0.152 | 0.001 | 0.004 | 0.004 | 0.131 | 364 | 3.77 |
| 3.8 | 0.001 | 0.018 | 0.001 | 0.357 | 0.001 | 0.003 | 0.177 | 0.002 | 0.005 | 0.004 | 0.129 | 390 | 3.91 |
| 4.0 | 0.000 | 0.023 | 0.001 | 0.719 | 0.001 | 0.004 | 0.205 | 0.005 | 0.008 | 0.005 | 0.140 | 437 | 4.32 |
| 4.2 | 0.000 | 0.022 | 0.001 | 0.899 | 0.002 | 0.005 | 0.212 | 0.008 | 0.011 | 0.005 | 0.139 | 463 | 4.62 |
| 4.4 | 0.000 | 0.019 | 0.002 | 0.836 | 0.003 | 0.007 | 0.188 | 0.008 | 0.012 | 0.005 | 0.131 | 454 | 4.64 |
| 4.6 | 0.000 | 0.021 | 0.002 | 0.762 | 0.004 | 0.008 | 0.155 | 0.008 | 0.012 | 0.006 | 0.122 | 425 | 4.47 |
| 4.8 | 0.000 | 0.031 | 0.003 | 0.704 | 0.003 | 0.009 | 0.136 | 0.007 | 0.010 | 0.008 | 0.111 | 394 | 4.23 |
| 5.0 | 0.000 | 0.049 | 0.003 | 0.640 | 0.003 | 0.010 | 0.133 | 0.006 | 0.009 | 0.010 | 0.102 | 363 | 3.96 |
| 5.2 | 0.000 | 0.058 | 0.003 | 0.550 | 0.003 | 0.010 | 0.142 | 0.005 | 0.009 | 0.010 | 0.090 | 326 | 3.54 |
| 5.4 | 0.000 | 0.050 | 0.003 | 0.453 | 0.002 | 0.009 | 0.151 | 0.004 | 0.005 | 0.008 | 0.068 | 280 | 2.96 |
| 5.6 | 0.000 | 0.045 | 0.002 | 0.374 | 0.002 | 0.008 | 0.136 | 0.003 | 0.003 | 0.006 | 0.051 | 237 | 2.42 |
| 5.8 | 0.000 | 0.049 | 0.002 | 0.333 | 0.002 | 0.009 | 0.113 | 0.003 | 0.002 | 0.007 | 0.046 | 208 | 2.07 |
| 6.0 | 0.000 | 0.044 | 0.002 | 0.322 | 0.002 | 0.012 | 0.126 | 0.003 | 0.002 | 0.007 | 0.034 | 199 | 1.93 |
| 6.2 | 0.000 | 0.040 | 0.001 | 0.367 | 0.002 | 0.022 | 0.181 | 0.003 | 0.001 | 0.007 | 0.024 | 213 | 2 |
| 6.4 | 0.000 | 0.045 | 0.001 | 0.446 | 0.004 | 0.034 | 0.244 | 0.004 | 0.002 | 0.007 | 0.026 | 245 | 2.27 |
| 6.6 | 0.001 | 0.052 | 0.001 | 0.497 | 0.005 | 0.036 | 0.281 | 0.004 | 0.003 | 0.006 | 0.031 | 276 | 2.62 |
| 6.8 | 0.001 | 0.071 | 0.001 | 0.456 | 0.007 | 0.029 | 0.282 | 0.003 | 0.007 | 0.005 | 0.045 | 293 | 2.96 |
| 7.0 | 0.001 | 0.090 | 0.001 | 0.342 | 0.010 | 0.021 | 0.236 | 0.003 | 0.010 | 0.005 | 0.061 | 291 | 3.22 |
| 7.2 | 0.001 | 0.075 | 0.002 | 0.312 | 0.015 | 0.019 | 0.203 | 0.002 | 0.009 | 0.004 | 0.057 | 277 | 3.33 |
| 7.4 | 0.001 | 0.054 | 0.002 | 0.347 | 0.025 | 0.018 | 0.202 | 0.002 | 0.008 | 0.003 | 0.045 | 258 | 3.34 |
| 7.6 | 0.000 | 0.055 | 0.002 | 0.317 | 0.032 | 0.014 | 0.177 | 0.002 | 0.007 | 0.003 | 0.040 | 229 | 3.16 |
| 7.8 | 0.000 | 0.051 | 0.001 | 0.221 | 0.027 | 0.010 | 0.132 | 0.002 | 0.006 | 0.002 | 0.033 | 189 | 2.68 |
| 8.0 | 0.000 | 0.038 | 0.001 | 0.157 | 0.017 | 0.009 | 0.112 | 0.002 | 0.004 | 0.001 | 0.023 | 150 | 2.09 |
| 8.2 | 0.000 | 0.032 | 0.000 | 0.127 | 0.013 | 0.008 | 0.106 | 0.001 | 0.004 | 0.001 | 0.019 | 124 | 1.67 |
| 8.4 | 0.000 | 0.026 | 0.000 | 0.122 | 0.015 | 0.006 | 0.102 | 0.001 | 0.003 | 0.000 | 0.014 | 111 | 1.44 |
| 8.6 | 0.000 | 0.012 | 0.000 | 0.153 | 0.017 | 0.005 | 0.138 | 0.001 | 0.002 | 0.000 | 0.007 | 101 | 1.23 |
| 8.8 | 0.000 | 0.003 | 0.000 | 0.142 | 0.013 | 0.002 | 0.146 | 0.001 | 0.000 | 0.000 | 0.002 | 79.9 | 0.886 |
| 9.0 | 0.000 | 0.000 | 0.000 | 0.059 | 0.005 | 0.001 | 0.066 | 0.000 | 0.000 | 0.000 | 0.000 | 46.4 | 0.472 |
| 9.2 | 0.000 | 0.000 | 0.000 | 0.007 | 0.001 | 0.000 | 0.008 | 0.000 | 0.000 | 0.000 | 0.000 | 17.6 | 0.168 |
| 20.0 | 0.000 | 0.000 | 0.000 | 0.000 | 0.000 | 0.000 | 0.000 | 0.000 | 0.000 | 0.000 | 0.000 | 7.88 | 0.163 |
| 20.2 | 0.010 | 0.000 | 0.000 | 0.000 | 0.000 | 0.000 | 0.000 | 0.000 | 0.000 | 0.001 | 0.000 | 30 | 0.62 |
| 20.4 | 0.054 | 0.000 | 0.000 | 0.000 | 0.001 | 0.001 | 0.001 | 0.000 | 0.000 | 0.003 | 0.001 | 74.1 | 1.53 |
| 20.6 | 0.110 | 0.000 | 0.000 | 0.000 | 0.001 | 0.002 | 0.002 | 0.000 | 0.002 | 0.005 | 0.003 | 128 | 2.62 |
| 20.8 | 0.155 | 0.001 | 0.000 | 0.000 | 0.001 | 0.002 | 0.003 | 0.001 | 0.003 | 0.006 | 0.007 | 162 | 3.31 |
| 21.0 | 0.137 | 0.001 | 0.000 | 0.000 | 0.001 | 0.002 | 0.002 | 0.001 | 0.004 | 0.004 | 0.008 | 152 | 3.09 |
| 21.2 | 0.082 | 0.000 | 0.000 | 0.000 | 0.001 | 0.001 | 0.001 | 0.000 | 0.003 | 0.001 | 0.006 | 105 | 2.12 |
| 21.4 | 0.025 | 0.000 | 0.000 | 0.000 | 0.000 | 0.000 | 0.000 | 0.000 | 0.001 | 0.000 | 0.002 | 51.1 | 1.03 |
| 21.6 | 0.002 | 0.000 | 0.000 | 0.000 | 0.000 | 0.000 | 0.000 | 0.000 | 0.000 | 0.000 | 0.000 | 16.5 | 0.331 |
| 24.2 | 0.000 | 0.000 | 0.005 | 0.000 | 0.000 | 0.000 | 0.000 | 0.000 | 0.000 | 0.000 | 0.000 | 96 | 2.03 |
| 24.4 | 0.000 | 0.000 | 0.104 | 0.000 | 0.000 | 0.002 | 0.002 | 0.001 | 0.000 | 0.000 | 0.000 | 339 | 7.18 |
| 24.6 | 0.000 | 0.000 | 0.501 | 0.000 | 0.001 | 0.008 | 0.009 | 0.003 | 0.000 | 0.000 | 0.000 | 759 | 16.1 |
| 24.8 | 0.000 | 0.000 | 0.816 | 0.001 | 0.003 | 0.012 | 0.013 | 0.004 | 0.000 | 0.001 | 0.001 | 1200 | 25.4 |
| 25.0 | 0.000 | 0.000 | 1.049 | 0.001 | 0.006 | 0.014 | 0.015 | 0.005 | 0.001 | 0.002 | 0.002 | 1460 | 31 |
| 25.2 | 0.000 | 0.000 | 1.067 | 0.001 | 0.009 | 0.014 | 0.015 | 0.005 | 0.001 | 0.001 | 0.002 | 1390 | 29.7 |
| 25.4 | 0.000 | 0.000 | 0.622 | 0.001 | 0.009 | 0.008 | 0.008 | 0.003 | 0.000 | 0.000 | 0.001 | 1010 | 21.6 |
| 25.6 | 0.000 | 0.000 | 0.298 | 0.000 | 0.007 | 0.003 | 0.003 | 0.001 | 0.000 | 0.000 | 0.000 | 573 | 12.3 |
| 25.8 | 0.000 | 0.000 | 0.119 | 0.000 | 0.004 | 0.001 | 0.001 | 0.000 | 0.000 | 0.000 | 0.000 | 261 | 5.61 |
| 26.0 | 0.000 | 0.000 | 0.018 | 0.000 | 0.001 | 0.000 | 0.000 | 0.000 | 0.000 | 0.000 | 0.000 | 90.2 | 1.95 |
| 26.2 | 0.000 | 0.000 | 0.001 | 0.000 | 0.000 | 0.000 | 0.000 | 0.000 | 0.000 | 0.000 | 0.000 | 21.2 | 0.46 |

The peaks at 1.5 keV are below. A peak's place in LAK is the energy that has the same share of the electrons above it.

| Phase | Binding energy (eV) | In LAK (eV) | Height (b/eV per atom) | Made of |
| --- | --- | --- | --- | --- |
| S2 | 1.6 ± 0.1 | 1.7 | 945 | Pd d 96% |
| S2 | 4.2 ± 0.3 | 4.5 | 463 | Pd d 53%, F p 25%, Fe d 17% |
| S2 | 6.9 ± 0.3 | 7.2 | 294 | Fe d 33%, Pd d 31%, F p 20% |
| S2 | 20.9 ± 0.6 | 21.5 | 163 | O s 86% |
| S2 | 25.1 ± 1.0 | 26.1 | 1470 | F s 98% |

### FeF3, a competing phase

In r²SCAN, on a 8×7×6 mesh, the highest filled level is at 0.5903 eV. The settings and the last cycles are below, and then, as a sample of VASP's projections, those of the highest filled band of spin up at the first k-point. The atoms are 6 F, 2 Fe, in that order.

```
ENCUT = 500
ISMEAR = 0
SIGMA = 0.03
ISPIN = 2
METAGGA = R2SCAN
LORBIT = 1
RWIGS = 0.85 1.32

       N       E                     dE             d eps       ncg     rms          rms(c)
DAV:  15    -0.704587177088E+02   -0.23457E-03   -0.29163E-04 59056   0.280E-01    0.193E-02
DAV:  16    -0.704587239265E+02   -0.62177E-05   -0.83982E-06 28352   0.690E-02
   1 F= -.70458724E+02 E0= -.70458724E+02  d E =-.248335E-32  mag=     9.9997

band    42 # energy    0.59030112 # occ.  1.00000000
ion      s     py     pz     px    dxy    dyz    dz2    dxz  x2-y2  fy3x2   fxyz   fyz2    fz3   fxz2   fzx2    fx3    tot
    1  0.000  0.021  0.051  0.058  0.000  0.000  0.000  0.000  0.000  0.000  0.000  0.000  0.000  0.000  0.000  0.000  0.131
    2  0.000  0.062  0.040  0.000  0.000  0.000  0.000  0.000  0.000  0.000  0.000  0.000  0.000  0.000  0.000  0.000  0.102
    3  0.000  0.000  0.001  0.001  0.000  0.000  0.000  0.000  0.000  0.000  0.000  0.000  0.000  0.000  0.000  0.000  0.002
    4  0.000  0.021  0.051  0.058  0.000  0.000  0.000  0.000  0.000  0.000  0.000  0.000  0.000  0.000  0.000  0.000  0.131
    5  0.000  0.062  0.040  0.000  0.000  0.000  0.000  0.000  0.000  0.000  0.000  0.000  0.000  0.000  0.000  0.000  0.102
    6  0.000  0.000  0.001  0.001  0.000  0.000  0.000  0.000  0.000  0.000  0.000  0.000  0.000  0.000  0.000  0.000  0.002
    7  0.000  0.000  0.000  0.000  0.017  0.024  0.000  0.126  0.070  0.000  0.000  0.000  0.000  0.000  0.000  0.000  0.237
    8  0.000  0.000  0.000  0.000  0.085  0.148  0.000  0.002  0.002  0.000  0.000  0.000  0.000  0.000  0.000  0.000  0.237
tot    0.000  0.166  0.184  0.119  0.102  0.172  0.000  0.128  0.072  0.000  0.000  0.000  0.000  0.000  0.000  0.000  0.943
```

In LAK, on a 8×7×6 mesh, the highest filled level is at 0.4717 eV. The settings and the last cycles are below, and then, as a sample of VASP's projections, those of the highest filled band of spin up at the first k-point. The atoms are 6 F, 2 Fe, in that order.

```
ENCUT = 500
ISMEAR = 0
SIGMA = 0.03
ISPIN = 2
METAGGA = LAK
LORBIT = 1
RWIGS = 0.85 1.32

       N       E                     dE             d eps       ncg     rms          rms(c)
DAV:  21    -0.272818473986E+02    0.13255E-04   -0.33411E-06 25504   0.830E-02    0.340E-03
DAV:  22    -0.272818421161E+02    0.52825E-05   -0.31733E-06 25368   0.407E-02
   1 F= -.27281842E+02 E0= -.27281842E+02  d E =-.318850E-87  mag=    10.0000

band    42 # energy    0.47171753 # occ.  1.00000000
ion      s     py     pz     px    dxy    dyz    dz2    dxz  x2-y2  fy3x2   fxyz   fyz2    fz3   fxz2   fzx2    fx3    tot
    1  0.000  0.021  0.050  0.056  0.000  0.000  0.000  0.000  0.000  0.000  0.000  0.000  0.000  0.000  0.000  0.000  0.128
    2  0.000  0.069  0.045  0.000  0.000  0.000  0.000  0.000  0.000  0.000  0.000  0.000  0.000  0.000  0.000  0.000  0.113
    3  0.000  0.000  0.000  0.001  0.000  0.000  0.000  0.000  0.000  0.000  0.000  0.000  0.000  0.000  0.000  0.000  0.001
    4  0.000  0.021  0.050  0.056  0.000  0.000  0.000  0.000  0.000  0.000  0.000  0.000  0.000  0.000  0.000  0.000  0.128
    5  0.000  0.069  0.045  0.000  0.000  0.000  0.000  0.000  0.000  0.000  0.000  0.000  0.000  0.000  0.000  0.000  0.113
    6  0.000  0.000  0.000  0.001  0.000  0.000  0.000  0.000  0.000  0.000  0.000  0.000  0.000  0.000  0.000  0.000  0.001
    7  0.000  0.000  0.000  0.000  0.020  0.029  0.000  0.115  0.064  0.000  0.000  0.000  0.000  0.000  0.000  0.000  0.229
    8  0.000  0.000  0.000  0.000  0.083  0.144  0.000  0.000  0.001  0.000  0.000  0.000  0.000  0.000  0.000  0.000  0.229
tot    0.000  0.180  0.190  0.113  0.104  0.173  0.000  0.116  0.065  0.000  0.000  0.000  0.000  0.000  0.000  0.000  0.941
```

The filled states of r²SCAN, per eV and atom, summed from VASP's projections with a Gaussian of standard deviation 0.15 eV, and the two spectra in barns per eV and atom, are below. Rows with next to no filled states are left out.

| Binding energy (eV) | F s | F p | Fe s | Fe p | Fe d | Fe f | At 1.5 keV | At 6 keV |
| --- | --- | --- | --- | --- | --- | --- | --- | --- |
| -0.4 | 0.000 | 0.000 | 0.000 | 0.000 | 0.000 | 0.000 | 3.04 | 0.0137 |
| -0.2 | 0.000 | 0.009 | 0.000 | 0.000 | 0.009 | 0.000 | 11.4 | 0.0523 |
| 0.0 | 0.000 | 0.048 | 0.000 | 0.000 | 0.048 | 0.000 | 26.7 | 0.126 |
| 0.2 | 0.000 | 0.088 | 0.000 | 0.001 | 0.089 | 0.000 | 42.9 | 0.21 |
| 0.4 | 0.001 | 0.097 | 0.000 | 0.001 | 0.099 | 0.000 | 53.7 | 0.279 |
| 0.6 | 0.001 | 0.107 | 0.001 | 0.002 | 0.108 | 0.001 | 59.2 | 0.327 |
| 0.8 | 0.001 | 0.109 | 0.001 | 0.002 | 0.108 | 0.001 | 61 | 0.35 |
| 1.0 | 0.001 | 0.103 | 0.001 | 0.002 | 0.099 | 0.001 | 62.1 | 0.361 |
| 1.2 | 0.001 | 0.117 | 0.001 | 0.002 | 0.107 | 0.001 | 67.2 | 0.386 |
| 1.4 | 0.002 | 0.155 | 0.001 | 0.002 | 0.130 | 0.001 | 75.8 | 0.422 |
| 1.6 | 0.002 | 0.185 | 0.001 | 0.002 | 0.143 | 0.001 | 84.1 | 0.454 |
| 1.8 | 0.001 | 0.205 | 0.000 | 0.001 | 0.106 | 0.001 | 104 | 0.559 |
| 2.0 | 0.001 | 0.617 | 0.001 | 0.002 | 0.087 | 0.005 | 158 | 0.869 |
| 2.2 | 0.002 | 1.379 | 0.002 | 0.005 | 0.158 | 0.013 | 225 | 1.27 |
| 2.4 | 0.002 | 1.374 | 0.002 | 0.007 | 0.174 | 0.015 | 254 | 1.47 |
| 2.6 | 0.002 | 1.106 | 0.002 | 0.009 | 0.138 | 0.015 | 248 | 1.53 |
| 2.8 | 0.004 | 1.087 | 0.005 | 0.013 | 0.150 | 0.014 | 242 | 1.63 |
| 3.0 | 0.006 | 1.061 | 0.008 | 0.017 | 0.175 | 0.012 | 239 | 1.7 |
| 3.2 | 0.006 | 0.830 | 0.007 | 0.017 | 0.187 | 0.009 | 225 | 1.64 |
| 3.4 | 0.006 | 0.680 | 0.006 | 0.017 | 0.205 | 0.007 | 202 | 1.47 |
| 3.6 | 0.006 | 0.564 | 0.004 | 0.015 | 0.186 | 0.006 | 173 | 1.24 |
| 3.8 | 0.005 | 0.407 | 0.003 | 0.011 | 0.149 | 0.004 | 140 | 0.991 |
| 4.0 | 0.003 | 0.302 | 0.002 | 0.009 | 0.118 | 0.003 | 114 | 0.808 |
| 4.2 | 0.002 | 0.293 | 0.001 | 0.015 | 0.078 | 0.003 | 109 | 0.805 |
| 4.4 | 0.001 | 0.393 | 0.001 | 0.029 | 0.083 | 0.005 | 138 | 1.04 |
| 4.6 | 0.001 | 0.532 | 0.003 | 0.047 | 0.215 | 0.007 | 191 | 1.41 |
| 4.8 | 0.001 | 0.547 | 0.005 | 0.049 | 0.338 | 0.007 | 242 | 1.72 |
| 5.0 | 0.001 | 0.544 | 0.007 | 0.042 | 0.430 | 0.006 | 271 | 1.9 |
| 5.2 | 0.002 | 0.488 | 0.010 | 0.033 | 0.482 | 0.004 | 274 | 2.03 |
| 5.4 | 0.002 | 0.373 | 0.018 | 0.024 | 0.397 | 0.003 | 260 | 2.26 |
| 5.6 | 0.003 | 0.412 | 0.035 | 0.020 | 0.354 | 0.003 | 248 | 2.61 |
| 5.8 | 0.003 | 0.440 | 0.048 | 0.017 | 0.324 | 0.003 | 233 | 2.76 |
| 6.0 | 0.003 | 0.356 | 0.039 | 0.014 | 0.282 | 0.002 | 200 | 2.4 |
| 6.2 | 0.002 | 0.235 | 0.019 | 0.010 | 0.224 | 0.001 | 152 | 1.74 |
| 6.4 | 0.001 | 0.156 | 0.013 | 0.008 | 0.140 | 0.001 | 110 | 1.23 |
| 6.6 | 0.001 | 0.123 | 0.013 | 0.007 | 0.096 | 0.001 | 87.7 | 1.01 |
| 6.8 | 0.001 | 0.128 | 0.014 | 0.006 | 0.114 | 0.001 | 88.2 | 0.991 |
| 7.0 | 0.001 | 0.153 | 0.015 | 0.004 | 0.160 | 0.001 | 101 | 1.03 |
| 7.2 | 0.000 | 0.189 | 0.015 | 0.003 | 0.231 | 0.000 | 106 | 0.956 |
| 7.4 | 0.000 | 0.132 | 0.008 | 0.001 | 0.176 | 0.000 | 80.5 | 0.668 |
| 7.6 | 0.000 | 0.026 | 0.001 | 0.000 | 0.036 | 0.000 | 39.3 | 0.307 |
| 7.8 | 0.000 | 0.001 | 0.000 | 0.000 | 0.002 | 0.000 | 11.4 | 0.0854 |
| 22.4 | 0.005 | 0.000 | 0.000 | 0.000 | 0.000 | 0.000 | 157 | 3.31 |
| 22.6 | 0.160 | 0.000 | 0.000 | 0.003 | 0.003 | 0.001 | 552 | 11.7 |
| 22.8 | 0.899 | 0.001 | 0.001 | 0.016 | 0.018 | 0.006 | 1150 | 24.3 |
| 23.0 | 1.129 | 0.001 | 0.004 | 0.020 | 0.020 | 0.007 | 1590 | 33.8 |
| 23.2 | 1.076 | 0.002 | 0.009 | 0.017 | 0.018 | 0.006 | 1810 | 38.4 |
| 23.4 | 1.482 | 0.002 | 0.011 | 0.023 | 0.026 | 0.009 | 1770 | 37.6 |
| 23.6 | 0.824 | 0.001 | 0.012 | 0.012 | 0.011 | 0.004 | 1330 | 28.4 |
| 23.8 | 0.370 | 0.001 | 0.011 | 0.004 | 0.003 | 0.001 | 754 | 16.2 |
| 24.0 | 0.166 | 0.000 | 0.006 | 0.001 | 0.001 | 0.000 | 349 | 7.54 |
| 24.2 | 0.042 | 0.000 | 0.002 | 0.000 | 0.000 | 0.000 | 133 | 2.89 |
| 24.4 | 0.004 | 0.000 | 0.000 | 0.000 | 0.000 | 0.000 | 37.4 | 0.816 |

The peaks at 1.5 keV are below. A peak's place in LAK is the energy that has the same share of the electrons above it.

| Phase | Binding energy (eV) | In LAK (eV) | Height (b/eV per atom) | Made of |
| --- | --- | --- | --- | --- |
| FeF3 | 2.4 ± 0.2 | 2.2 | 254 | F p 72%, Fe d 24% |
| FeF3 | 5.1 ± 0.1 | 5.0 | 276 | Fe d 60%, F p 27% |
| FeF3 | 7.1 ± 0.1 | 7.0 | 106 | Fe d 65%, F p 22%, Fe s 11% |
| FeF3 | 23.3 ± 0.4 | 23.7 | 1830 | F s 98% |

### PdO, a competing phase

In r²SCAN, on a 12×12×7 mesh, the Fermi level is at 6.6163 eV. The settings and the last cycles are below, and then, as a sample of VASP's projections, those of the highest filled band at the first k-point. The atoms are 2 O, 2 Pd, in that order.

```
ENCUT = 500
ISMEAR = 0
SIGMA = 0.1
METAGGA = R2SCAN
LORBIT = 1
RWIGS = 0.85 1.39

       N       E                     dE             d eps       ncg     rms          rms(c)
DAV:   6    -0.573852996723E+02   -0.66338E-05   -0.12887E-05  6933   0.517E-02    0.128E-02
DAV:   7    -0.573853007205E+02   -0.10481E-05   -0.35439E-06  5530   0.335E-02
   1 F= -.57385301E+02 E0= -.57383668E+02  d E =-.326485E-02

band    24 # energy    5.41247387 # occ.  2.00000000
ion      s     py     pz     px    dxy    dyz    dz2    dxz  x2-y2  fy3x2   fxyz   fyz2    fz3   fxz2   fzx2    fx3    tot
    1  0.000  0.000  0.058  0.000  0.000  0.000  0.000  0.000  0.001  0.000  0.000  0.000  0.000  0.000  0.000  0.000  0.059
    2  0.000  0.000  0.058  0.000  0.000  0.000  0.000  0.000  0.001  0.000  0.000  0.000  0.000  0.000  0.000  0.000  0.059
    3  0.061  0.000  0.000  0.000  0.000  0.000  0.159  0.000  0.168  0.000  0.000  0.000  0.000  0.000  0.000  0.000  0.388
    4  0.061  0.000  0.000  0.000  0.000  0.000  0.159  0.000  0.168  0.000  0.000  0.000  0.000  0.000  0.000  0.000  0.388
tot    0.122  0.000  0.116  0.000  0.000  0.000  0.319  0.000  0.337  0.000  0.000  0.000  0.000  0.000  0.000  0.000  0.894
```

In LAK, on a 12×12×7 mesh, the Fermi level is at 6.9326 eV. The settings and the last cycles are below, and then, as a sample of VASP's projections, those of the highest filled band at the first k-point. The atoms are 2 O, 2 Pd, in that order.

```
ENCUT = 500
ISMEAR = 0
SIGMA = 0.1
METAGGA = LAK
LORBIT = 1
RWIGS = 0.85 1.39

       N       E                     dE             d eps       ncg     rms          rms(c)
DAV:   8     0.393125159839E+02    0.49274E-05   -0.15940E-06  5516   0.340E-02    0.118E-02
DAV:   9     0.393125122706E+02   -0.37133E-05   -0.12649E-06  5320   0.199E-02
   1 F= 0.39312512E+02 E0= 0.39313926E+02  d E =-.282661E-02

band    24 # energy    5.60915828 # occ.  2.00000000
ion      s     py     pz     px    dxy    dyz    dz2    dxz  x2-y2  fy3x2   fxyz   fyz2    fz3   fxz2   fzx2    fx3    tot
    1  0.000  0.000  0.061  0.000  0.000  0.000  0.000  0.000  0.001  0.000  0.000  0.000  0.000  0.000  0.000  0.000  0.062
    2  0.000  0.000  0.061  0.000  0.000  0.000  0.000  0.000  0.001  0.000  0.000  0.000  0.000  0.000  0.000  0.000  0.062
    3  0.061  0.000  0.000  0.000  0.000  0.000  0.149  0.000  0.174  0.000  0.000  0.000  0.000  0.000  0.000  0.000  0.383
    4  0.061  0.000  0.000  0.000  0.000  0.000  0.149  0.000  0.174  0.000  0.000  0.000  0.000  0.000  0.000  0.000  0.383
tot    0.122  0.000  0.123  0.000  0.000  0.000  0.297  0.000  0.349  0.000  0.000  0.000  0.000  0.000  0.000  0.000  0.891
```

The filled states of r²SCAN, per eV and atom, summed from VASP's projections with a Gaussian of standard deviation 0.15 eV, and the two spectra in barns per eV and atom, are below. Rows with next to no filled states are left out.

| Binding energy (eV) | O s | O p | O d | Pd s | Pd p | Pd d | Pd f | At 1.5 keV | At 6 keV |
| --- | --- | --- | --- | --- | --- | --- | --- | --- | --- |
| -0.4 | 0.000 | 0.000 | 0.000 | 0.000 | 0.000 | 0.001 | 0.000 | 20.6 | 0.253 |
| -0.2 | 0.000 | 0.002 | 0.000 | 0.001 | 0.000 | 0.016 | 0.000 | 82.4 | 1.01 |
| 0.0 | 0.002 | 0.013 | 0.000 | 0.004 | 0.001 | 0.093 | 0.000 | 214 | 2.64 |
| 0.2 | 0.004 | 0.031 | 0.000 | 0.011 | 0.002 | 0.226 | 0.001 | 377 | 4.66 |
| 0.4 | 0.003 | 0.038 | 0.000 | 0.014 | 0.003 | 0.300 | 0.001 | 483 | 5.99 |
| 0.6 | 0.003 | 0.029 | 0.000 | 0.011 | 0.003 | 0.263 | 0.001 | 519 | 6.52 |
| 0.8 | 0.002 | 0.034 | 0.000 | 0.017 | 0.005 | 0.254 | 0.001 | 591 | 7.62 |
| 1.0 | 0.001 | 0.073 | 0.000 | 0.031 | 0.010 | 0.383 | 0.003 | 797 | 10.3 |
| 1.2 | 0.001 | 0.145 | 0.001 | 0.035 | 0.015 | 0.568 | 0.006 | 1130 | 14.4 |
| 1.4 | 0.001 | 0.214 | 0.002 | 0.041 | 0.020 | 0.830 | 0.009 | 1510 | 18.8 |
| 1.6 | 0.002 | 0.213 | 0.002 | 0.038 | 0.020 | 0.991 | 0.010 | 1860 | 22.6 |
| 1.8 | 0.002 | 0.193 | 0.002 | 0.026 | 0.020 | 1.124 | 0.010 | 2260 | 26.7 |
| 2.0 | 0.003 | 0.185 | 0.003 | 0.017 | 0.020 | 1.552 | 0.010 | 2720 | 31.4 |
| 2.2 | 0.004 | 0.135 | 0.004 | 0.010 | 0.014 | 1.818 | 0.008 | 2990 | 34 |
| 2.4 | 0.005 | 0.084 | 0.005 | 0.008 | 0.010 | 1.593 | 0.006 | 2920 | 33.1 |
| 2.6 | 0.003 | 0.069 | 0.005 | 0.010 | 0.011 | 1.511 | 0.005 | 2660 | 30.1 |
| 2.8 | 0.002 | 0.053 | 0.005 | 0.011 | 0.010 | 1.296 | 0.004 | 2240 | 25.6 |
| 3.0 | 0.001 | 0.042 | 0.003 | 0.011 | 0.008 | 0.893 | 0.003 | 1730 | 19.9 |
| 3.2 | 0.001 | 0.029 | 0.002 | 0.014 | 0.006 | 0.654 | 0.003 | 1290 | 15.1 |
| 3.4 | 0.000 | 0.021 | 0.002 | 0.016 | 0.004 | 0.507 | 0.002 | 997 | 11.9 |
| 3.6 | 0.000 | 0.026 | 0.001 | 0.022 | 0.003 | 0.453 | 0.002 | 765 | 9.34 |
| 3.8 | 0.000 | 0.033 | 0.001 | 0.016 | 0.003 | 0.271 | 0.003 | 508 | 6.33 |
| 4.0 | 0.000 | 0.038 | 0.000 | 0.006 | 0.003 | 0.090 | 0.003 | 268 | 3.4 |
| 4.2 | 0.000 | 0.053 | 0.000 | 0.001 | 0.004 | 0.031 | 0.003 | 141 | 1.85 |
| 4.4 | 0.000 | 0.120 | 0.000 | 0.001 | 0.010 | 0.047 | 0.007 | 135 | 1.84 |
| 4.6 | 0.001 | 0.207 | 0.000 | 0.001 | 0.018 | 0.087 | 0.012 | 196 | 2.72 |
| 4.8 | 0.002 | 0.289 | 0.000 | 0.003 | 0.026 | 0.121 | 0.015 | 274 | 3.88 |
| 5.0 | 0.003 | 0.400 | 0.001 | 0.006 | 0.040 | 0.163 | 0.020 | 332 | 4.79 |
| 5.2 | 0.003 | 0.381 | 0.001 | 0.006 | 0.041 | 0.156 | 0.019 | 343 | 5.02 |
| 5.4 | 0.003 | 0.289 | 0.001 | 0.006 | 0.031 | 0.131 | 0.014 | 329 | 4.85 |
| 5.6 | 0.003 | 0.291 | 0.001 | 0.011 | 0.030 | 0.147 | 0.013 | 325 | 4.83 |
| 5.8 | 0.002 | 0.278 | 0.001 | 0.011 | 0.030 | 0.144 | 0.011 | 334 | 5.04 |
| 6.0 | 0.002 | 0.299 | 0.000 | 0.008 | 0.041 | 0.143 | 0.009 | 362 | 5.56 |
| 6.2 | 0.002 | 0.386 | 0.000 | 0.013 | 0.053 | 0.182 | 0.011 | 406 | 6.29 |
| 6.4 | 0.003 | 0.381 | 0.000 | 0.021 | 0.042 | 0.203 | 0.010 | 436 | 6.63 |
| 6.6 | 0.002 | 0.296 | 0.000 | 0.017 | 0.027 | 0.183 | 0.007 | 476 | 6.89 |
| 6.8 | 0.002 | 0.330 | 0.001 | 0.019 | 0.022 | 0.247 | 0.006 | 609 | 8.28 |
| 7.0 | 0.002 | 0.517 | 0.001 | 0.028 | 0.023 | 0.445 | 0.007 | 807 | 10.6 |
| 7.2 | 0.001 | 0.603 | 0.001 | 0.034 | 0.024 | 0.534 | 0.007 | 897 | 11.9 |
| 7.4 | 0.001 | 0.520 | 0.001 | 0.050 | 0.022 | 0.411 | 0.005 | 777 | 10.8 |
| 7.6 | 0.001 | 0.310 | 0.000 | 0.039 | 0.016 | 0.223 | 0.003 | 553 | 8.09 |
| 7.8 | 0.001 | 0.198 | 0.000 | 0.025 | 0.012 | 0.149 | 0.002 | 382 | 5.8 |
| 8.0 | 0.001 | 0.184 | 0.000 | 0.024 | 0.011 | 0.146 | 0.002 | 289 | 4.45 |
| 8.2 | 0.001 | 0.129 | 0.000 | 0.019 | 0.007 | 0.101 | 0.001 | 211 | 3.33 |
| 8.4 | 0.000 | 0.071 | 0.000 | 0.013 | 0.004 | 0.052 | 0.001 | 134 | 2.19 |
| 8.6 | 0.000 | 0.040 | 0.000 | 0.009 | 0.002 | 0.028 | 0.000 | 77.9 | 1.34 |
| 8.8 | 0.000 | 0.027 | 0.000 | 0.006 | 0.001 | 0.019 | 0.000 | 45.7 | 0.813 |
| 9.0 | 0.000 | 0.015 | 0.000 | 0.004 | 0.000 | 0.011 | 0.000 | 25.8 | 0.468 |
| 9.2 | 0.000 | 0.004 | 0.000 | 0.001 | 0.000 | 0.003 | 0.000 | 11.7 | 0.214 |
| 20.0 | 0.010 | 0.000 | 0.000 | 0.000 | 0.001 | 0.000 | 0.000 | 120 | 2.41 |
| 20.2 | 0.173 | 0.000 | 0.000 | 0.001 | 0.010 | 0.007 | 0.004 | 394 | 7.92 |
| 20.4 | 0.758 | 0.000 | 0.000 | 0.005 | 0.041 | 0.038 | 0.016 | 783 | 15.7 |
| 20.6 | 0.993 | 0.000 | 0.000 | 0.012 | 0.046 | 0.062 | 0.017 | 996 | 20 |
| 20.8 | 0.711 | 0.000 | 0.000 | 0.022 | 0.026 | 0.046 | 0.009 | 913 | 18.5 |
| 21.0 | 0.568 | 0.000 | 0.000 | 0.030 | 0.016 | 0.034 | 0.005 | 680 | 14 |
| 21.2 | 0.297 | 0.000 | 0.000 | 0.020 | 0.007 | 0.016 | 0.002 | 414 | 8.7 |
| 21.4 | 0.097 | 0.000 | 0.000 | 0.008 | 0.002 | 0.005 | 0.000 | 193 | 4.12 |
| 21.6 | 0.018 | 0.000 | 0.000 | 0.002 | 0.000 | 0.001 | 0.000 | 65.5 | 1.42 |
| 21.8 | 0.001 | 0.000 | 0.000 | 0.000 | 0.000 | 0.000 | 0.000 | 15.6 | 0.341 |

The peaks at 1.5 keV are below. A peak's place in LAK is the energy that has the same share of the electrons above it.

| Phase | Binding energy (eV) | In LAK (eV) | Height (b/eV per atom) | Made of |
| --- | --- | --- | --- | --- |
| PdO | 2.3 ± 0.1 | 2.4 | 2990 | Pd d 99% |
| PdO | 7.2 ± 0.1 | 7.1 | 897 | Pd d 89% |
| PdO | 20.6 ± 0.5 | 21.1 | 996 | O s 87% |

### Pd, a competing phase

In r²SCAN, on a 16×16×16 mesh, the Fermi level is at 8.3093 eV. The settings and the last cycles are below, and then, as a sample of VASP's projections, those of the highest filled band at the first k-point. The atoms are 1 Pd, in that order.

```
ENCUT = 500
ISMEAR = 0
SIGMA = 0.1
METAGGA = R2SCAN
LORBIT = 1
RWIGS = 1.39

       N       E                     dE             d eps       ncg     rms          rms(c)
DAV:   6    -0.214686157992E+02   -0.17427E-05   -0.52097E-06  7040   0.273E-02    0.128E-02
DAV:   7    -0.214686155527E+02    0.24644E-06   -0.62343E-08  3600   0.403E-03
   1 F= -.21468616E+02 E0= -.21463260E+02  d E =-.107110E-01

band    10 # energy    6.99200268 # occ.  2.00000000
ion      s     py     pz     px    dxy    dyz    dz2    dxz  x2-y2  fy3x2   fxyz   fyz2    fz3   fxz2   fzx2    fx3    tot
    1  0.000  0.000  0.000  0.000  0.000  0.000  0.951  0.000  0.007  0.000  0.000  0.000  0.000  0.000  0.000  0.000  0.957
```

In LAK, on a 16×16×16 mesh, the Fermi level is at 8.6556 eV. The settings and the last cycles are below, and then, as a sample of VASP's projections, those of the highest filled band at the first k-point. The atoms are 1 Pd, in that order.

```
ENCUT = 500
ISMEAR = 0
SIGMA = 0.1
METAGGA = LAK
LORBIT = 1
RWIGS = 1.39

       N       E                     dE             d eps       ncg     rms          rms(c)
DAV:   7     0.259297627591E+02   -0.10070E-05   -0.47172E-07  4320   0.119E-02    0.764E-03
DAV:   8     0.259297637295E+02    0.97039E-06   -0.46571E-07  4032   0.107E-02
   1 F= 0.25929764E+02 E0= 0.25934930E+02  d E =-.103324E-01

band    10 # energy    7.32144440 # occ.  2.00000000
ion      s     py     pz     px    dxy    dyz    dz2    dxz  x2-y2  fy3x2   fxyz   fyz2    fz3   fxz2   fzx2    fx3    tot
    1  0.000  0.000  0.000  0.000  0.000  0.000  0.001  0.000  0.957  0.000  0.000  0.000  0.000  0.000  0.000  0.000  0.958
```

The filled states of r²SCAN, per eV and atom, summed from VASP's projections with a Gaussian of standard deviation 0.15 eV, and the two spectra in barns per eV and atom, are below. Rows with next to no filled states are left out.

| Binding energy (eV) | Pd s | Pd p | Pd d | Pd f | At 1.5 keV | At 6 keV |
| --- | --- | --- | --- | --- | --- | --- |
| -0.4 | 0.000 | 0.000 | 0.014 | 0.000 | 260 | 2.93 |
| -0.2 | 0.001 | 0.002 | 0.246 | 0.001 | 899 | 10.1 |
| 0.0 | 0.004 | 0.007 | 1.153 | 0.003 | 1930 | 21.7 |
| 0.2 | 0.005 | 0.012 | 1.835 | 0.006 | 2770 | 31.4 |
| 0.4 | 0.010 | 0.019 | 1.755 | 0.008 | 3010 | 34.4 |
| 0.6 | 0.018 | 0.033 | 1.519 | 0.008 | 2850 | 33.1 |
| 0.8 | 0.019 | 0.037 | 1.367 | 0.009 | 2710 | 31.8 |
| 1.0 | 0.014 | 0.036 | 1.522 | 0.011 | 2730 | 32.1 |
| 1.2 | 0.014 | 0.038 | 1.466 | 0.010 | 2860 | 33.6 |
| 1.4 | 0.018 | 0.050 | 1.739 | 0.013 | 2990 | 35.3 |
| 1.6 | 0.017 | 0.051 | 1.688 | 0.012 | 2960 | 35.2 |
| 1.8 | 0.023 | 0.056 | 1.397 | 0.010 | 2790 | 33.8 |
| 2.0 | 0.030 | 0.077 | 1.436 | 0.011 | 2740 | 33.6 |
| 2.2 | 0.028 | 0.074 | 1.431 | 0.010 | 2920 | 35.9 |
| 2.4 | 0.027 | 0.073 | 1.757 | 0.011 | 3350 | 40.9 |
| 2.6 | 0.041 | 0.093 | 2.276 | 0.012 | 3700 | 45.2 |
| 2.8 | 0.046 | 0.088 | 2.007 | 0.011 | 3570 | 43.8 |
| 3.0 | 0.035 | 0.073 | 1.585 | 0.009 | 3100 | 38.1 |
| 3.2 | 0.027 | 0.057 | 1.362 | 0.008 | 2700 | 33.1 |
| 3.4 | 0.025 | 0.056 | 1.334 | 0.009 | 2500 | 30.6 |
| 3.6 | 0.023 | 0.063 | 1.285 | 0.008 | 2390 | 29.5 |
| 3.8 | 0.025 | 0.068 | 1.225 | 0.007 | 2300 | 28.7 |
| 4.0 | 0.036 | 0.062 | 1.134 | 0.006 | 2270 | 28.8 |
| 4.2 | 0.054 | 0.057 | 1.205 | 0.006 | 2400 | 31.3 |
| 4.4 | 0.097 | 0.062 | 1.423 | 0.007 | 2670 | 36 |
| 4.6 | 0.158 | 0.065 | 1.599 | 0.007 | 2840 | 39.7 |
| 4.8 | 0.193 | 0.058 | 1.492 | 0.006 | 2660 | 39 |
| 5.0 | 0.197 | 0.043 | 1.111 | 0.003 | 2140 | 32.9 |
| 5.2 | 0.164 | 0.027 | 0.707 | 0.002 | 1450 | 23.7 |
| 5.4 | 0.105 | 0.015 | 0.308 | 0.001 | 802 | 14.6 |
| 5.6 | 0.083 | 0.012 | 0.075 | 0.000 | 358 | 8.07 |
| 5.8 | 0.055 | 0.007 | 0.012 | 0.000 | 141 | 4.59 |
| 6.0 | 0.046 | 0.005 | 0.003 | 0.000 | 65.8 | 3.15 |
| 6.2 | 0.049 | 0.004 | 0.002 | 0.000 | 44.8 | 2.59 |
| 6.4 | 0.035 | 0.003 | 0.001 | 0.000 | 34.8 | 2.14 |
| 6.6 | 0.032 | 0.002 | 0.000 | 0.000 | 26.9 | 1.71 |
| 6.8 | 0.025 | 0.001 | 0.000 | 0.000 | 19.7 | 1.27 |
| 7.0 | 0.014 | 0.000 | 0.000 | 0.000 | 12.1 | 0.797 |

The peaks at 1.5 keV are below. A peak's place in LAK is the energy that has the same share of the electrons above it.

| Phase | Binding energy (eV) | In LAK (eV) | Height (b/eV per atom) | Made of |
| --- | --- | --- | --- | --- |
| Pd | 0.4 ± <0.1 | 0.4 | 3010 | Pd d 99% |
| Pd | 1.5 ± <0.1 | 1.5 | 3010 | Pd d 98% |
| Pd | 2.6 ± 0.1 | 2.5 | 3700 | Pd d 97% |
| Pd | 4.6 ± 0.1 | 4.5 | 2840 | Pd d 94% |

### FeOF, a competing phase

In r²SCAN, on a 9×4×4 mesh, the highest filled level is at 3.8605 eV. The settings and the last cycles are below, and then, as a sample of VASP's projections, those of the highest filled band of spin up at the first k-point. The atoms are 4 O, 4 F, 4 Fe, in that order.

```
ENCUT = 500
ISMEAR = 0
SIGMA = 0.03
ISPIN = 2
METAGGA = R2SCAN
LORBIT = 1
RWIGS = 0.85 0.85 1.32

       N       E                     dE             d eps       ncg     rms          rms(c)
DAV:  17    -0.123013857581E+03    0.48306E-04   -0.13091E-04 11488   0.396E-01    0.288E-02
DAV:  18    -0.123013864374E+03   -0.67938E-05   -0.37739E-05  7960   0.221E-01
   1 F= -.12301386E+03 E0= -.12301386E+03  d E =-.505559E-55  mag=    19.9999

band    68 # energy    3.86052632 # occ.  1.00000000
ion      s     py     pz     px    dxy    dyz    dz2    dxz  x2-y2  fy3x2   fxyz   fyz2    fz3   fxz2   fzx2    fx3    tot
    1  0.000  0.002  0.000  0.091  0.000  0.000  0.000  0.000  0.000  0.000  0.000  0.000  0.000  0.000  0.000  0.000  0.093
    2  0.000  0.091  0.000  0.002  0.000  0.000  0.000  0.000  0.000  0.000  0.000  0.000  0.000  0.000  0.000  0.000  0.093
    3  0.000  0.091  0.000  0.002  0.000  0.000  0.000  0.000  0.000  0.000  0.000  0.000  0.000  0.000  0.000  0.000  0.093
    4  0.000  0.002  0.000  0.091  0.000  0.000  0.000  0.000  0.000  0.000  0.000  0.000  0.000  0.000  0.000  0.000  0.093
    5  0.000  0.000  0.000  0.018  0.000  0.000  0.000  0.000  0.000  0.000  0.000  0.000  0.000  0.000  0.000  0.000  0.018
    6  0.000  0.018  0.000  0.000  0.000  0.000  0.000  0.000  0.000  0.000  0.000  0.000  0.000  0.000  0.000  0.000  0.018
    7  0.000  0.018  0.000  0.000  0.000  0.000  0.000  0.000  0.000  0.000  0.000  0.000  0.000  0.000  0.000  0.000  0.018
    8  0.000  0.000  0.000  0.018  0.000  0.000  0.000  0.000  0.000  0.000  0.000  0.000  0.000  0.000  0.000  0.000  0.018
    9  0.001  0.002  0.000  0.005  0.002  0.000  0.080  0.000  0.025  0.001  0.000  0.001  0.000  0.000  0.000  0.000  0.116
   10  0.001  0.002  0.000  0.005  0.002  0.000  0.080  0.000  0.025  0.001  0.000  0.001  0.000  0.000  0.000  0.000  0.116
   11  0.001  0.005  0.000  0.002  0.002  0.000  0.080  0.000  0.025  0.000  0.000  0.000  0.000  0.001  0.000  0.001  0.116
   12  0.001  0.005  0.000  0.002  0.002  0.000  0.080  0.000  0.025  0.000  0.000  0.000  0.000  0.001  0.000  0.001  0.116
tot    0.005  0.235  0.000  0.235  0.009  0.000  0.318  0.000  0.102  0.002  0.000  0.001  0.000  0.001  0.000  0.002  0.911
```

In LAK, on a 9×4×4 mesh, the highest filled level is at 3.8869 eV. The settings and the last cycles are below, and then, as a sample of VASP's projections, those of the highest filled band of spin up at the first k-point. The atoms are 4 O, 4 F, 4 Fe, in that order.

```
ENCUT = 500
ISMEAR = 0
SIGMA = 0.03
ISPIN = 2
METAGGA = LAK
LORBIT = 1
RWIGS = 0.85 0.85 1.32

       N       E                     dE             d eps       ncg     rms          rms(c)
DAV:  22    -0.445154256946E+02    0.25354E-04   -0.29652E-06  6912   0.504E-02    0.306E-03
DAV:  23    -0.445154221462E+02    0.35483E-05   -0.31006E-06  6848   0.643E-02
   1 F= -.44515422E+02 E0= -.44515422E+02  d E =-.142130E-42  mag=    20.0000

band    68 # energy    3.87160972 # occ.  1.00000000
ion      s     py     pz     px    dxy    dyz    dz2    dxz  x2-y2  fy3x2   fxyz   fyz2    fz3   fxz2   fzx2    fx3    tot
    1  0.000  0.002  0.000  0.096  0.000  0.000  0.000  0.000  0.000  0.000  0.000  0.000  0.000  0.000  0.000  0.000  0.098
    2  0.000  0.096  0.000  0.002  0.000  0.000  0.000  0.000  0.000  0.000  0.000  0.000  0.000  0.000  0.000  0.000  0.098
    3  0.000  0.096  0.000  0.002  0.000  0.000  0.000  0.000  0.000  0.000  0.000  0.000  0.000  0.000  0.000  0.000  0.098
    4  0.000  0.002  0.000  0.096  0.000  0.000  0.000  0.000  0.000  0.000  0.000  0.000  0.000  0.000  0.000  0.000  0.098
    5  0.000  0.000  0.000  0.017  0.000  0.000  0.000  0.000  0.000  0.000  0.000  0.000  0.000  0.000  0.000  0.000  0.017
    6  0.000  0.017  0.000  0.000  0.000  0.000  0.000  0.000  0.000  0.000  0.000  0.000  0.000  0.000  0.000  0.000  0.017
    7  0.000  0.017  0.000  0.000  0.000  0.000  0.000  0.000  0.000  0.000  0.000  0.000  0.000  0.000  0.000  0.000  0.017
    8  0.000  0.000  0.000  0.017  0.000  0.000  0.000  0.000  0.000  0.000  0.000  0.000  0.000  0.000  0.000  0.000  0.017
    9  0.001  0.002  0.000  0.005  0.002  0.000  0.076  0.000  0.024  0.001  0.000  0.001  0.000  0.000  0.000  0.000  0.112
   10  0.001  0.002  0.000  0.005  0.002  0.000  0.076  0.000  0.024  0.001  0.000  0.001  0.000  0.000  0.000  0.000  0.112
   11  0.001  0.005  0.000  0.002  0.002  0.000  0.076  0.000  0.024  0.000  0.000  0.000  0.000  0.001  0.000  0.001  0.112
   12  0.001  0.005  0.000  0.002  0.002  0.000  0.076  0.000  0.024  0.000  0.000  0.000  0.000  0.001  0.000  0.001  0.112
tot    0.005  0.243  0.000  0.243  0.009  0.000  0.306  0.000  0.096  0.002  0.000  0.002  0.000  0.002  0.000  0.002  0.907
```

The filled states of r²SCAN, per eV and atom, summed from VASP's projections with a Gaussian of standard deviation 0.15 eV, and the two spectra in barns per eV and atom, are below. Rows with next to no filled states are left out.

| Binding energy (eV) | O s | O p | F s | F p | Fe s | Fe p | Fe d | Fe f | At 1.5 keV | At 6 keV |
| --- | --- | --- | --- | --- | --- | --- | --- | --- | --- | --- |
| -0.4 | 0.000 | 0.000 | 0.000 | 0.000 | 0.000 | 0.000 | 0.000 | 0.000 | 2.51 | 0.0142 |
| -0.2 | 0.000 | 0.008 | 0.000 | 0.001 | 0.000 | 0.000 | 0.007 | 0.000 | 10.1 | 0.0581 |
| 0.0 | 0.000 | 0.042 | 0.000 | 0.006 | 0.000 | 0.003 | 0.038 | 0.001 | 26.8 | 0.157 |
| 0.2 | 0.000 | 0.096 | 0.000 | 0.017 | 0.000 | 0.007 | 0.089 | 0.002 | 51.1 | 0.306 |
| 0.4 | 0.000 | 0.154 | 0.000 | 0.034 | 0.001 | 0.012 | 0.145 | 0.003 | 73.8 | 0.456 |
| 0.6 | 0.000 | 0.165 | 0.001 | 0.039 | 0.001 | 0.013 | 0.155 | 0.003 | 86.2 | 0.558 |
| 0.8 | 0.001 | 0.175 | 0.001 | 0.036 | 0.002 | 0.013 | 0.146 | 0.004 | 89 | 0.613 |
| 1.0 | 0.001 | 0.204 | 0.001 | 0.032 | 0.004 | 0.011 | 0.143 | 0.005 | 86.2 | 0.623 |
| 1.2 | 0.001 | 0.200 | 0.001 | 0.024 | 0.003 | 0.007 | 0.117 | 0.004 | 80.8 | 0.586 |
| 1.4 | 0.001 | 0.224 | 0.001 | 0.021 | 0.003 | 0.006 | 0.114 | 0.005 | 78.5 | 0.553 |
| 1.6 | 0.001 | 0.261 | 0.001 | 0.024 | 0.002 | 0.006 | 0.117 | 0.005 | 81.9 | 0.564 |
| 1.8 | 0.002 | 0.311 | 0.001 | 0.040 | 0.003 | 0.007 | 0.131 | 0.006 | 86 | 0.604 |
| 2.0 | 0.002 | 0.234 | 0.001 | 0.046 | 0.004 | 0.006 | 0.121 | 0.005 | 86.6 | 0.643 |
| 2.2 | 0.004 | 0.158 | 0.000 | 0.046 | 0.005 | 0.006 | 0.136 | 0.003 | 85.7 | 0.67 |
| 2.4 | 0.004 | 0.138 | 0.001 | 0.049 | 0.005 | 0.007 | 0.140 | 0.003 | 84.3 | 0.676 |
| 2.6 | 0.003 | 0.103 | 0.001 | 0.055 | 0.004 | 0.007 | 0.119 | 0.003 | 84.1 | 0.693 |
| 2.8 | 0.004 | 0.103 | 0.001 | 0.089 | 0.005 | 0.009 | 0.133 | 0.004 | 91.1 | 0.8 |
| 3.0 | 0.003 | 0.140 | 0.001 | 0.114 | 0.008 | 0.015 | 0.127 | 0.006 | 108 | 1.05 |
| 3.2 | 0.002 | 0.233 | 0.001 | 0.169 | 0.014 | 0.026 | 0.143 | 0.010 | 136 | 1.39 |
| 3.4 | 0.002 | 0.290 | 0.001 | 0.219 | 0.018 | 0.035 | 0.178 | 0.012 | 171 | 1.7 |
| 3.6 | 0.001 | 0.274 | 0.001 | 0.318 | 0.014 | 0.037 | 0.231 | 0.011 | 215 | 1.96 |
| 3.8 | 0.002 | 0.264 | 0.001 | 0.508 | 0.016 | 0.040 | 0.369 | 0.011 | 257 | 2.17 |
| 4.0 | 0.002 | 0.214 | 0.002 | 0.515 | 0.018 | 0.035 | 0.422 | 0.009 | 268 | 2.18 |
| 4.2 | 0.002 | 0.151 | 0.001 | 0.331 | 0.014 | 0.025 | 0.324 | 0.006 | 252 | 2.02 |
| 4.4 | 0.002 | 0.145 | 0.002 | 0.277 | 0.015 | 0.025 | 0.375 | 0.005 | 251 | 1.94 |
| 4.6 | 0.002 | 0.129 | 0.002 | 0.309 | 0.015 | 0.022 | 0.518 | 0.005 | 266 | 1.95 |
| 4.8 | 0.002 | 0.100 | 0.001 | 0.314 | 0.013 | 0.017 | 0.490 | 0.004 | 266 | 1.86 |
| 5.0 | 0.001 | 0.075 | 0.001 | 0.282 | 0.011 | 0.012 | 0.449 | 0.003 | 254 | 1.72 |
| 5.2 | 0.001 | 0.076 | 0.001 | 0.295 | 0.010 | 0.014 | 0.461 | 0.004 | 244 | 1.63 |
| 5.4 | 0.001 | 0.087 | 0.001 | 0.291 | 0.010 | 0.017 | 0.410 | 0.004 | 232 | 1.59 |
| 5.6 | 0.001 | 0.088 | 0.001 | 0.257 | 0.010 | 0.018 | 0.370 | 0.004 | 218 | 1.57 |
| 5.8 | 0.001 | 0.087 | 0.001 | 0.276 | 0.011 | 0.020 | 0.334 | 0.004 | 205 | 1.58 |
| 6.0 | 0.002 | 0.086 | 0.001 | 0.300 | 0.013 | 0.021 | 0.286 | 0.004 | 196 | 1.7 |
| 6.2 | 0.002 | 0.085 | 0.001 | 0.307 | 0.021 | 0.021 | 0.249 | 0.003 | 192 | 1.95 |
| 6.4 | 0.002 | 0.098 | 0.001 | 0.331 | 0.033 | 0.022 | 0.249 | 0.003 | 190 | 2.14 |
| 6.6 | 0.002 | 0.092 | 0.001 | 0.257 | 0.030 | 0.017 | 0.224 | 0.002 | 185 | 2.04 |
| 6.8 | 0.001 | 0.110 | 0.000 | 0.185 | 0.019 | 0.014 | 0.319 | 0.001 | 180 | 1.76 |
| 7.0 | 0.001 | 0.098 | 0.000 | 0.176 | 0.015 | 0.011 | 0.322 | 0.001 | 165 | 1.47 |
| 7.2 | 0.000 | 0.049 | 0.000 | 0.166 | 0.013 | 0.009 | 0.205 | 0.001 | 140 | 1.28 |
| 7.4 | 0.001 | 0.042 | 0.000 | 0.180 | 0.016 | 0.011 | 0.176 | 0.001 | 116 | 1.18 |
| 7.6 | 0.001 | 0.040 | 0.000 | 0.132 | 0.016 | 0.008 | 0.136 | 0.001 | 91.7 | 1.04 |
| 7.8 | 0.001 | 0.030 | 0.000 | 0.073 | 0.013 | 0.004 | 0.086 | 0.000 | 62.3 | 0.782 |
| 8.0 | 0.000 | 0.015 | 0.000 | 0.033 | 0.008 | 0.001 | 0.038 | 0.000 | 34.1 | 0.474 |
| 8.2 | 0.000 | 0.004 | 0.000 | 0.008 | 0.002 | 0.000 | 0.009 | 0.000 | 14.1 | 0.216 |
| 8.4 | 0.000 | 0.000 | 0.000 | 0.001 | 0.000 | 0.000 | 0.001 | 0.000 | 4.11 | 0.0685 |
| 17.4 | 0.002 | 0.000 | 0.000 | 0.000 | 0.000 | 0.000 | 0.000 | 0.000 | 37.5 | 0.728 |
| 17.6 | 0.054 | 0.000 | 0.000 | 0.000 | 0.000 | 0.003 | 0.003 | 0.001 | 131 | 2.54 |
| 17.8 | 0.268 | 0.000 | 0.000 | 0.000 | 0.003 | 0.014 | 0.016 | 0.003 | 271 | 5.31 |
| 18.0 | 0.403 | 0.000 | 0.001 | 0.000 | 0.009 | 0.019 | 0.021 | 0.005 | 350 | 6.92 |
| 18.2 | 0.272 | 0.000 | 0.001 | 0.000 | 0.011 | 0.012 | 0.011 | 0.004 | 299 | 5.99 |
| 18.4 | 0.123 | 0.000 | 0.001 | 0.000 | 0.008 | 0.005 | 0.003 | 0.002 | 196 | 3.96 |
| 18.6 | 0.067 | 0.000 | 0.000 | 0.000 | 0.005 | 0.002 | 0.001 | 0.001 | 154 | 3.1 |
| 18.8 | 0.128 | 0.000 | 0.000 | 0.000 | 0.002 | 0.006 | 0.008 | 0.001 | 226 | 4.45 |
| 19.0 | 0.384 | 0.000 | 0.000 | 0.000 | 0.006 | 0.017 | 0.024 | 0.004 | 344 | 6.78 |
| 19.2 | 0.401 | 0.000 | 0.001 | 0.000 | 0.011 | 0.017 | 0.021 | 0.005 | 363 | 7.21 |
| 19.4 | 0.197 | 0.000 | 0.001 | 0.000 | 0.009 | 0.007 | 0.007 | 0.003 | 257 | 5.16 |
| 19.6 | 0.080 | 0.000 | 0.001 | 0.000 | 0.006 | 0.003 | 0.001 | 0.001 | 129 | 2.63 |
| 19.8 | 0.016 | 0.000 | 0.000 | 0.000 | 0.001 | 0.001 | 0.000 | 0.000 | 47.5 | 0.984 |
| 20.0 | 0.001 | 0.000 | 0.000 | 0.000 | 0.000 | 0.000 | 0.000 | 0.000 | 12.1 | 0.253 |
| 23.8 | 0.000 | 0.000 | 0.006 | 0.000 | 0.000 | 0.000 | 0.000 | 0.000 | 84 | 1.78 |
| 24.0 | 0.000 | 0.000 | 0.098 | 0.000 | 0.000 | 0.001 | 0.001 | 0.000 | 281 | 5.97 |
| 24.2 | 0.000 | 0.000 | 0.408 | 0.000 | 0.001 | 0.004 | 0.004 | 0.001 | 600 | 12.7 |
| 24.4 | 0.000 | 0.000 | 0.651 | 0.000 | 0.003 | 0.006 | 0.006 | 0.002 | 878 | 18.7 |
| 24.6 | 0.001 | 0.000 | 0.712 | 0.000 | 0.004 | 0.007 | 0.007 | 0.002 | 948 | 20.2 |
| 24.8 | 0.001 | 0.000 | 0.563 | 0.000 | 0.004 | 0.005 | 0.005 | 0.001 | 762 | 16.2 |
| 25.0 | 0.000 | 0.000 | 0.220 | 0.000 | 0.003 | 0.002 | 0.001 | 0.000 | 442 | 9.44 |
| 25.2 | 0.000 | 0.000 | 0.065 | 0.000 | 0.001 | 0.001 | 0.000 | 0.000 | 184 | 3.93 |
| 25.4 | 0.000 | 0.000 | 0.007 | 0.000 | 0.000 | 0.000 | 0.000 | 0.000 | 54.4 | 1.16 |

The peaks at 1.5 keV are below. A peak's place in LAK is the energy that has the same share of the electrons above it.

| Phase | Binding energy (eV) | In LAK (eV) | Height (b/eV per atom) | Made of |
| --- | --- | --- | --- | --- |
| FeOF | 4.0 ± <0.1 | 4.0 | 268 | Fe d 54%, F p 24% |
| FeOF | 4.7 ± <0.1 | 4.7 | 269 | Fe d 69%, F p 17% |
| FeOF | 18.0 ± 0.3 | 18.3 | 350 | O s 93% |
| FeOF | 19.1 ± 0.3 | 19.4 | 373 | O s 94% |
| FeOF | 24.6 ± 0.6 | 25.2 | 948 | F s 99% |

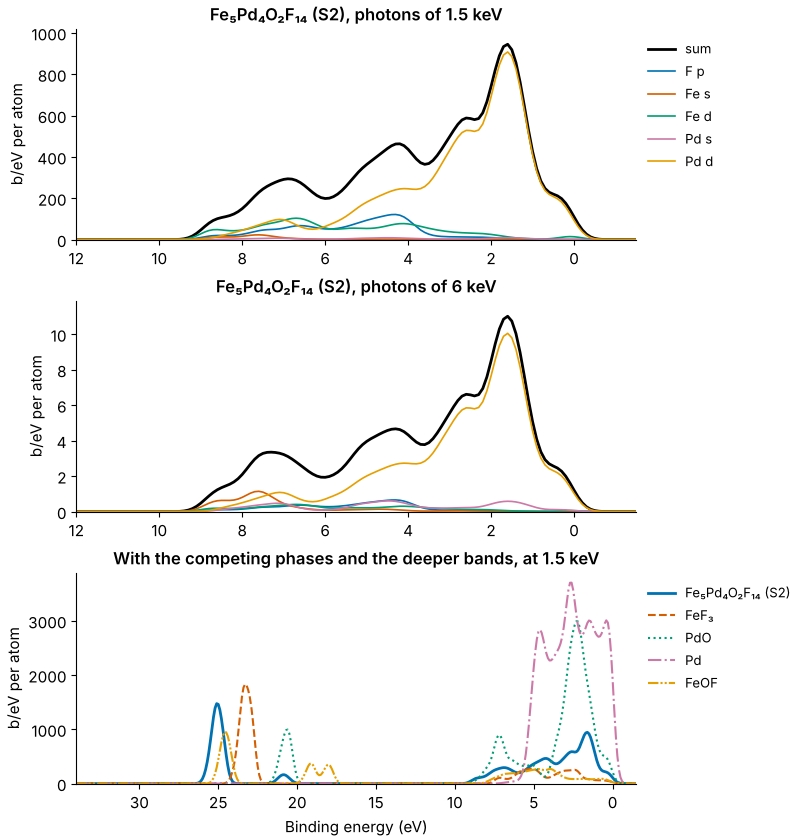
The valence photoemission of Fe5Pd4O2F14 (S2) in r²SCAN without spin–orbit coupling, by orbital at two photon energies, and beside its competing phases. Each crystal's energies are counted from its own valence top, or Fermi level if it has no gap, and lines are drawn 0.6 eV wide. The first two panels are scaled to the upper band, so a deeper peak may run off them.


Each is the whole time from the start to the converged result. Like runs can differ several times over from one machine to another.

```
```

## Adsorption of small molecules on Fe₅Pd₄O₂F₁₄, polymorph S2

### Set-up

The slabs are cut from polymorph S2, as DFT relaxed it. Its indices are those of the surface energies.

The adsorption energy is E = E_both − E_slab − E_molecule, which is negative where the molecule binds. It bears on how the crystal takes to air, and on its use as a sensor or a catalyst.

The face is (001), on its best cut. It is the upper side of the (001) slab, whose other side differs and isn't searched. It is in a slab of 200 atoms whose surface cell is 10.74 by 10.80 Å at 62.1°, with one molecule in it. The sites are searched in PET-MAD, an open machine-learned potential trained on r²SCAN, with the D3 dispersion correction added. D3 alone treats Fe as Cu and Pd as Ag. In each try the molecule is turned at random, lowered at a random place until it touches, and relaxed together with 0 of the slab's atoms. Those over 4 Å under the top are held. So are the magnetic atoms and their nearest neighbours, out to 1.15 times each one's shortest distance, where PET-OMat had relaxed them, since PET-MAD has no spin. Any binding to them is therefore unsure, in either direction. Water is also started split, as OH and H. A molecule counts as split if its own bonds have changed. After each try the molecule is taken away and the face relaxed again. If that lies over 0.05 eV under the clean face, the molecule has also set off a change of the face, and E_slab is the changed face's energy. A try doesn't count if it gains over 6 eV, if it only swaps an H with the slab, or if the molecule or a piece of it ends over 4.5 Å from the slab.

### The search

PET-MAD returned −1096.9169 eV for the clean slab, and the following for the molecules alone.

| Molecule | Energy (eV) | Bonds (Å) |
| --- | --- | --- |
| H₂O | −15.3019 | O–H 0.96, O–H 0.96 |
| CO₂ | −24.7570 | C–O 1.16, C–O 1.16 |
| CO | −16.0395 | O–C 1.13 |
| NH₃ | −20.7768 | N–H 1.01, N–H 1.01, N–H 1.01 |

#### H₂O

The contacts are the shortest distance from each of the molecule's elements to the slab, and name the molecule's atom first. The height is its mean above the face's outermost atom.

| Started | Ended | Energy (eV) | E_slab (eV) | Adsorption energy (eV) | Its bonds (Å) | Closest contacts (Å) | Height (Å) | Face's largest move (Å) | Counts |
| --- | --- | --- | --- | --- | --- | --- | --- | --- | --- |
| whole | whole | −1112.8566 | −1096.9169 | −0.638 | O–H 0.96, O–H 0.96 | H–F 2.19, O–Fe 2.25 | −0.04 | 0.00 | yes |
| whole | whole | −1112.8559 | −1096.9169 | −0.637 | O–H 0.96, O–H 0.96 | H–F 2.14, O–Fe 2.27 | −0.04 | 0.00 | yes |
| split | whole | −1112.8539 | −1096.9169 | −0.635 | O–H 0.96, O–H 0.96 | H–F 2.09, O–Fe 2.25 | −0.14 | 0.00 | yes |
| whole | whole | −1112.7497 | −1096.9169 | −0.531 | O–H 0.96, O–H 0.96 | H–F 2.36, O–F 2.65 | −0.20 | 0.00 | yes |
| whole | whole | −1112.6846 | −1096.9169 | −0.466 | O–H 0.96, O–H 0.96 | H–F 2.10, O–F 2.52 | 0.21 | 0.00 | yes, though still falling |
| whole | whole | −1112.5365 | −1096.9169 | −0.318 | O–H 0.96, O–H 0.96 | H–F 2.27, O–F 3.10 | 0.88 | 0.00 | yes |
| split | whole | −1112.5281 | −1096.9169 | −0.309 | O–H 0.96, O–H 0.97 | H–F 2.92, O–F 3.79 | 3.42 | 0.00 | yes, though still falling |
| whole | whole | −1112.5125 | −1096.9169 | −0.294 | O–H 0.96, O–H 0.96 | H–F 2.28, O–F 3.12 | 1.36 | 0.00 | yes |
| whole | whole | −1112.4742 | −1096.9169 | −0.255 | O–H 0.96, O–H 0.96 | H–F 2.93, O–F 3.52 | 1.71 | 0.00 | yes |
| split | whole | −1112.4152 | −1096.9169 | −0.196 | O–H 0.96, O–H 0.97 | H–F 2.21, O–F 2.64 | −1.11 | 0.00 | yes, though still falling |
| split | split | −1109.7398 | −1096.9169 | 2.479 | O–H 0.97 | H–F 0.97, O–Fe 1.95 | −1.39 | 0.00 | yes |
| split | split | −1109.7320 | −1096.9169 | 2.487 | O–H 0.97 | H–F 0.97, O–Fe 1.95 | −1.41 | 0.00 | yes |
| split | split | −1109.2226 | −1096.9169 | 2.996 | O–H 0.96 | H–F 0.96, O–Fe 1.87 | −1.85 | 0.00 | yes |
| split | split | −1108.4384 | −1096.9169 | 3.780 | O–H 0.97 | H–Fe 1.46, O–Fe 1.93 | −1.59 | 0.00 | yes |

#### CO₂

| Started | Ended | Energy (eV) | E_slab (eV) | Adsorption energy (eV) | Its bonds (Å) | Closest contacts (Å) | Height (Å) | Face's largest move (Å) | Counts |
| --- | --- | --- | --- | --- | --- | --- | --- | --- | --- |
| whole | whole | −1122.1346 | −1096.9169 | −0.461 | C–O 1.16, C–O 1.16 | O–F 2.73, C–F 2.85 | 0.85 | 0.00 | yes |
| whole | whole | −1122.1339 | −1096.9169 | −0.460 | C–O 1.16, C–O 1.16 | O–F 2.73, C–F 2.86 | 0.88 | 0.00 | yes |
| whole | whole | −1121.9545 | −1096.9169 | −0.281 | C–O 1.16, C–O 1.16 | O–F 2.83, C–F 3.00 | 1.68 | 0.00 | yes |
| whole | whole | −1121.9443 | −1096.9169 | −0.270 | C–O 1.16, C–O 1.16 | C–F 2.78, O–F 2.93 | 1.97 | 0.00 | yes |
| whole | whole | −1121.9371 | −1096.9169 | −0.263 | C–O 1.16, C–O 1.16 | C–F 2.88, O–F 3.01 | 1.21 | 0.00 | yes |
| whole | whole | −1121.9363 | −1096.9169 | −0.262 | C–O 1.16, C–O 1.16 | C–F 2.87, O–F 3.04 | 1.25 | 0.00 | yes |
| whole | whole | −1121.9144 | −1096.9169 | −0.241 | C–O 1.16, C–O 1.16 | C–F 2.78, O–F 2.85 | 1.99 | 0.00 | yes |

#### CO

| Started | Ended | Energy (eV) | E_slab (eV) | Adsorption energy (eV) | Its bonds (Å) | Closest contacts (Å) | Height (Å) | Face's largest move (Å) | Counts |
| --- | --- | --- | --- | --- | --- | --- | --- | --- | --- |
| whole | whole | −1113.1782 | −1096.9169 | −0.222 | O–C 1.12 | C–F 3.02, O–F 3.14 | 0.99 | 0.00 | yes |
| whole | whole | −1113.1392 | −1096.9169 | −0.183 | O–C 1.13 | O–F 3.02, C–F 3.05 | 0.68 | 0.00 | yes |
| whole | whole | −1113.1122 | −1096.9169 | −0.156 | O–C 1.12 | C–F 2.84, O–F 3.13 | 1.65 | 0.00 | yes |
| whole | whole | −1113.0885 | −1096.9169 | −0.132 | O–C 1.12 | O–F 3.04, C–F 3.18 | 1.59 | 0.00 | yes |
| whole | whole | −1113.0821 | −1096.9169 | −0.126 | O–C 1.12 | C–F 2.98, O–F 3.00 | 1.78 | 0.00 | yes |
| whole | whole | −1113.0534 | −1096.9169 | −0.097 | O–C 1.12 | C–F 2.91, O–F 3.07 | 2.05 | 0.00 | yes |
| whole | whole | −1113.0312 | −1096.9169 | −0.075 | O–C 1.12 | C–F 2.92, O–F 3.30 | 2.07 | 0.00 | yes |

#### NH₃

| Started | Ended | Energy (eV) | E_slab (eV) | Adsorption energy (eV) | Its bonds (Å) | Closest contacts (Å) | Height (Å) | Face's largest move (Å) | Counts |
| --- | --- | --- | --- | --- | --- | --- | --- | --- | --- |
| whole | whole | −1118.8854 | −1096.9169 | −1.192 | N–H 1.01, N–H 1.01, N–H 1.01 | N–Fe 2.04, H–F 2.12 | −0.99 | 0.00 | yes |
| whole | whole | −1118.1653 | −1096.9169 | −0.472 | N–H 1.01, N–H 1.01, N–H 1.01 | H–F 2.59, N–F 2.90 | 1.11 | 0.00 | yes |
| whole | whole | −1118.0845 | −1096.9169 | −0.391 | N–H 1.01, N–H 1.01, N–H 1.01 | H–F 2.77, N–F 3.30 | 1.36 | 0.00 | yes |
| whole | whole | −1118.0807 | −1096.9169 | −0.387 | N–H 1.01, N–H 1.01, N–H 1.01 | H–F 2.43, N–F 3.06 | 1.23 | 0.00 | yes |
| whole | whole | −1117.9667 | −1096.9169 | −0.273 | N–H 1.01, N–H 1.01, N–H 1.01 | H–F 2.64, N–F 3.17 | 2.11 | 0.00 | yes |
| whole | whole | −1117.9465 | −1096.9169 | −0.253 | N–H 1.01, N–H 1.01, N–H 1.01 | H–F 2.39, N–F 3.37 | 2.81 | 0.00 | yes |
| whole | whole | −1117.9450 | −1096.9169 | −0.251 | N–H 1.01, N–H 1.01, N–H 1.01 | H–F 2.85, N–F 3.58 | 2.85 | 0.00 | yes |

For the most strongly bound try, NH₃, E = −1118.8854 − (−1096.9169) − (−20.7768) = −1.192 eV.

### Result

| Molecule | PET-MAD (eV) | Closest contacts (Å) |
| --- | --- | --- |
| NH₃ | −1.19 | N–Fe 2.04, H–F 2.12 |
| H₂O | −0.64 | H–F 2.19, O–Fe 2.25 |
| CO₂ | −0.46 | O–F 2.73, C–F 2.85 |
| CO | −0.22 | C–F 3.02, O–F 3.14 |
| H₂O, split | 2.48 | H–F 0.97, O–Fe 1.95 |

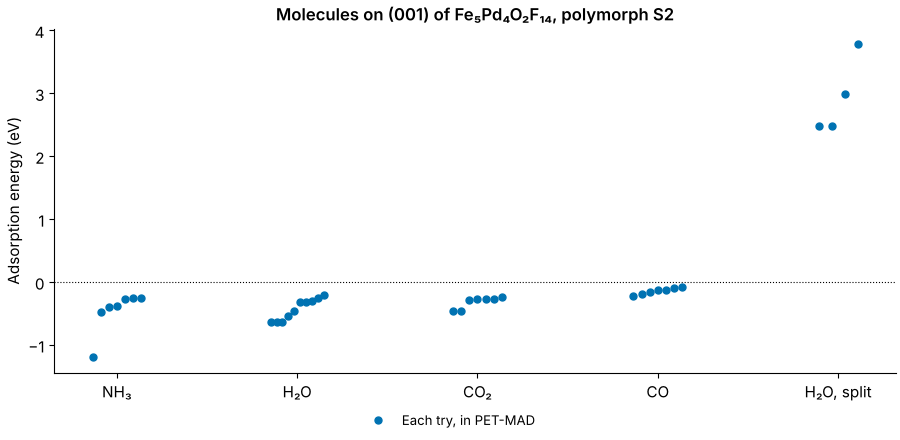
The adsorption energy at the end of each try that counts. Below zero the molecule is bound.

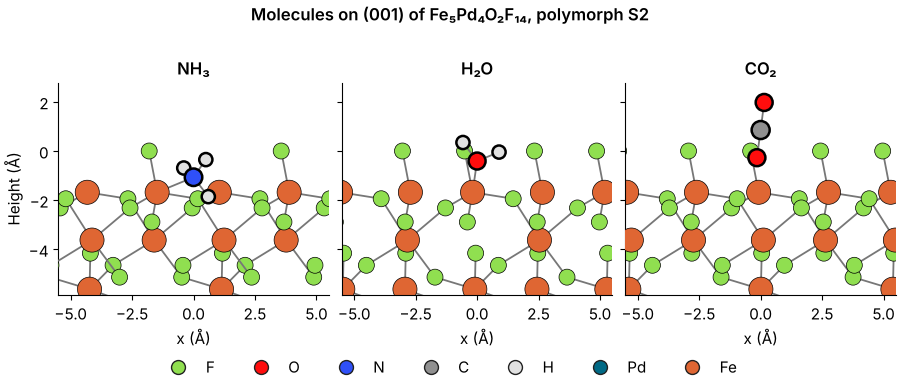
The geometries of the most strongly bound molecules in PET-MAD, seen along y, with a slice of the slab 7.2 Å deep. The molecule's atoms have heavy outlines and are drawn in front, and heights are from the face's outermost atom, which can lie outside the slice.

### Limits

These are static energies at 0 K for one molecule in each cell, with no zero-point energy or entropy. No barrier to splitting was calculated, and a search from random starts can miss the lowest site. Molecules with a spin, such as O₂, were left out, as PET-MAD has none. CO₂ was only started straight, and its lowest try stayed nearly so. Bent and bonded to the face, it might bind far more strongly. No try has a value in DFT, so these have no error bar.
